# Simulated properties of Mg5Zn8Sn5O4F28, polymorph F1 (part 3 of 4)

The nominal charges in Mg5Zn8Sn5O4F28 are Mg +2, Zn +2, Sn +2, O -2 and F -1. A structure search gave the polymorphs and their orderings their names. “The learned potential” is the interatomic potential of that search. PET-MAD and PET-OMat are open learned potentials, and are named wherever they're used. Our DFT code, like VASP, is a plane-wave DFT code. These logs supplement a report on the compound, whose other calculations supply the inputs that aren't derived here.

F1-1, one ordering of polymorph F1, as relaxed in r²SCAN+rVV10 with no U, in fractional coordinates:
P1; a 6.460, b 9.990, c 10.483, α 70.9, β 89.7, γ 84.8
Mg 0.406 0.332 0.203
Mg 0.893 0.339 0.046
Mg 0.447 0.999 0.168
Mg 0.450 0.957 0.889
Mg 0.950 0.001 0.016
Zn 0.935 0.017 0.320
Zn 0.408 0.328 0.883
Zn 0.660 0.649 0.764
Zn 0.670 0.668 0.126
Zn 0.429 0.969 0.473
Zn 0.900 0.355 0.737
Zn 0.877 0.388 0.333
Zn 0.608 0.638 0.441
Sn 0.838 0.025 0.669
Sn 0.226 0.631 0.946
Sn 0.326 0.318 0.559
Sn 0.092 0.681 0.284
Sn 0.197 0.609 0.645
O 0.796 0.596 0.314
O 0.413 0.541 0.823
O 0.362 0.539 0.501
O 0.193 0.372 0.728
F 0.855 0.503 0.110
F 0.869 0.486 0.866
F 0.600 0.331 0.344
F 0.200 0.372 0.044
F 0.398 0.127 0.274
F 0.406 0.117 0.972
F 0.746 0.020 0.160
F 0.934 0.224 0.239
F 0.847 0.804 0.732
F 0.436 0.544 0.121
F 0.595 0.314 0.055
F 0.155 0.960 0.889
F 0.478 0.845 0.090
F 0.473 0.771 0.603
F 0.945 0.207 0.946
F 0.528 0.749 0.904
F 0.184 0.392 0.310
F 0.767 0.562 0.616
F 0.739 0.995 0.885
F 0.715 0.017 0.466
F 0.501 0.004 0.690
F 0.627 0.293 0.748
F 0.912 0.795 0.090
F 0.937 0.807 0.389
F 0.962 0.338 0.532
F 0.483 0.845 0.347
F 0.135 0.004 0.474
F 0.142 0.981 0.171
Mg has 6 F at 1.91–2.05 Å; Zn has 4 to 6 O/F at 1.90–2.28 Å (uncounted ones from 2.21); Sn has 3 or 4 O/F at 2.09–2.35 Å.
By those neighbours, the Mg polyhedra share corners and edges with one another and form chains; the Zn polyhedra share corners and edges with one another and form sheets; the Sn polyhedra share corners and edges with one another and form isolated groups. All the bonds between cations and anions together form a three-dimensional network.

A calculation below may use another cell or other axes, or relax the structure again.

## Optical properties of Mg5Zn8Sn5O4F28 in polymorph F1

Values are for ordering F1-1 (P1) alone. It stands for 100% of this polymorph's weight at 300 K, which includes any orderings that have no DFT of their own.

#### Set-up

The cell has 50 atoms, and these vectors in Å, which fix the axes x, y and z and all fractional coordinates: a₁ = (6.4601, -0.0168, -0.0113); a₂ = (0.9391, 9.9458, -0.0155); a₃ = (0.0792, 3.4514, 9.8983). The ground state is that of r²SCAN+rVV10 in VASP, at 600 eV on a 3×2×2 mesh, with 396 valence electrons.

```
       N       E                     dE             d eps       ncg     rms          rms(c)
DAV:   1    -0.448101397092E+03   -0.44810E+03   -0.79223E+00  6816   0.377E+01    0.275E+00
DAV:   2    -0.448039956015E+03    0.61441E-01   -0.19693E+00  5712   0.338E+01    0.134E+00
DAV:   3    -0.448088082382E+03   -0.48126E-01   -0.92259E-01  6144   0.169E+01    0.880E-01
DAV:   4    -0.448179306271E+03   -0.91224E-01   -0.97642E-01  7168   0.861E+00    0.759E-01
DAV:   5    -0.448190408753E+03   -0.11102E-01   -0.11701E-01  7800   0.265E+00    0.698E-01
DAV:   6    -0.448192439599E+03   -0.20308E-02   -0.14055E-02  7776   0.110E+00    0.500E-01
DAV:   7    -0.448191124476E+03    0.13151E-02   -0.11853E-02  7616   0.837E-01    0.177E-01
DAV:   8    -0.448190598028E+03    0.52645E-03   -0.11721E-03  5832   0.744E-01    0.136E-01
DAV:   9    -0.448190769211E+03   -0.17118E-03   -0.15220E-03  6992   0.431E-01    0.713E-02
DAV:  10    -0.448190774408E+03   -0.51963E-05   -0.26480E-04  6520   0.179E-01    0.501E-02
DAV:  11    -0.448190844726E+03   -0.70318E-04   -0.27563E-05  3112   0.158E-01    0.294E-02
DAV:  12    -0.448190832463E+03    0.12262E-04   -0.42257E-05  3192   0.888E-02
   1 F= -.44819083E+03 E0= -.44819083E+03  d E =-.169779E-18
```

Its density was then held while many empty bands were found on other meshes. ε₂ is the sum of the squared dipoles of all the vertical transitions at each energy, integrated by tetrahedra, and ε₁ follows from it by the Kramers–Kronig relation. This treats electrons and holes as independent, so it has no excitons, no local fields and no transitions that need a phonon. These are the optical run's main settings.

```
ENCUT = 600
NBANDS = 383
ISMEAR = -5
SIGMA = 0.03
METAGGA = R2SCAN
LUSE_VDW = True
BPARAM = 11.95
CPARAM = 0.0093
ICHARG = 11
LOPTICS = True
OMEGAMAX = 120
NEDOS = 12001
CSHIFT = 1e-06
```

#### Convergence

On the 3×2×2 mesh VASP's real part begins with the static tensor:

```
  frequency dependent      REAL DIELECTRIC FUNCTION (independent particle, no local field effects) density-density
     E(ev)        X           Y           Z          XY          YZ          ZX
    0.000000    2.854751    2.884005    3.012504    0.023627    0.090501    0.010288
```

On the 4×3×2 mesh VASP's real part begins with the static tensor:

```
  frequency dependent      REAL DIELECTRIC FUNCTION (independent particle, no local field effects) density-density
     E(ev)        X           Y           Z          XY          YZ          ZX
    0.000000    2.855313    2.883196    3.010195    0.023383    0.089153    0.009499
```

| Mesh | Distinct points | Bands | Complete to (eV) | Least direct gap (eV) | ε₁(0) along x | Along y | Along z | Mean |
| --- | --- | --- | --- | --- | --- | --- | --- | --- |
| 3×2×2 | 8 | 384 | 25.57 | 3.257 | 2.855 | 2.884 | 3.013 | 2.917 |
| 4×3×2 | 14 | 384 | 25.61 | 3.219 | 2.855 | 2.883 | 3.010 | 2.916 |

A run is complete up to its top band's lowest level, measured from the valence top. VASP rounds the number of bands up to suit its processors, so two meshes can have unlike numbers. The finer mesh is the one used from here on. As a check, the static limit was also summed directly from the dipoles at the mesh's points, as ε = 1 + (8π e²/V) Σ w r²/ΔE, where r² is the squared dipole as a mean over x, y and z, with e² = 14.400 eV Å, V = 636.45 Å³ and w each point's weight with its spins. That gives 2.918, against 2.916 from VASP. Up to 23 eV, where both runs are complete, this sum is 2.814 on the coarser mesh and 2.814 on the finer. The table shows how this sum and the oscillator strengths build up with the transitions' energy.

| Up to (eV) | ε₁(0) so far | Electrons' worth of strength |
| --- | --- | --- |
| 4 | 1.124 | 0.74 |
| 5 | 1.331 | 2.76 |
| 6 | 1.553 | 5.84 |
| 7 | 1.719 | 9.08 |
| 8 | 1.889 | 13.50 |
| 9 | 2.021 | 17.88 |
| 10 | 2.122 | 22.08 |
| 11 | 2.215 | 26.78 |
| 12 | 2.299 | 31.92 |
| 14 | 2.443 | 43.09 |
| 16 | 2.555 | 54.72 |
| 18 | 2.651 | 67.46 |
| 20 | 2.732 | 80.91 |
| 22 | 2.792 | 93.23 |
| 24 | 2.832 | 102.84 |
| 26 | 2.863 | 111.63 |
| 28 | 2.885 | 119.27 |
| 30 | 2.898 | 124.21 |
| all | 2.918 | 137.60 |

A complete set of bands would give about the cell's 396 electrons, so 258 are missing, all in transitions above 25.61 eV. One electron's strength at the energy ΔE adds (4π e² ħ²/mV)/ΔE² = 2.17 eV²/ΔE² to the static permittivity. So the permittivity here is too low, by at most 258 × 2.17/25.61² = 0.85, and by less as far as those transitions lie higher.

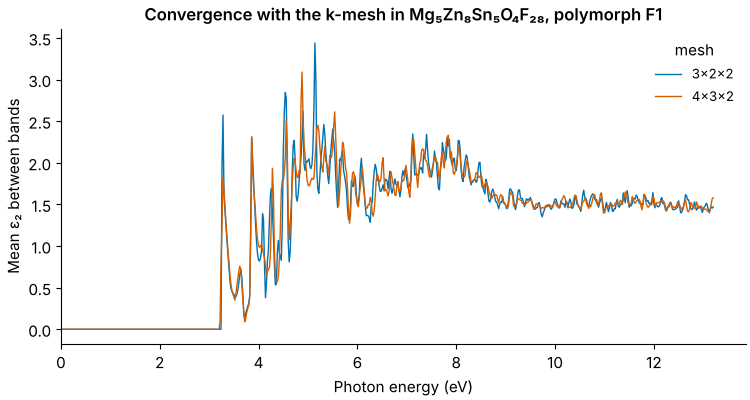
The mean ε₂ of transitions between bands on each k-mesh, as calculated, with no shift and no further smoothing.

#### The gap

The band edges were sought on the finer mesh and in a further run at the held density, at Γ and at the band edges' own points. These are VASP's levels in eV round the gap, where the edges and the least direct gap lie.

```
 k-point     2 :       0.5000    0.0000    0.0000
  band No.  band energies     occupation
    197       1.9603      2.00000
    198       2.6270      2.00000
    199       5.9925      0.00000
    200       6.2148      0.00000
 k-point     1 :       0.5000    0.3333    0.0000
  band No.  band energies     occupation
    197       1.9623      2.00000
    198       2.6203      2.00000
    199       5.8392      0.00000
    200       6.2552      0.00000
```

So r²SCAN+rVV10 has the valence top at (0.5, 0, 0) and the conduction bottom at (0.5, 0.333, 0), and its gap is 5.8392 − 2.6270 = 3.212 eV. The least direct gap is 3.219 eV, at (0.5, 0.333, 0).

A semilocal functional tends to make gaps too narrow, so the levels were calculated again in the hybrid HSE06. A gap needs fewer k-points than a spectrum does. It was run at 500 eV on a 2×2×2 mesh, with the band edges' own points added at no weight where the mesh lacks them. r²SCAN was run first with the same settings and no rVV10, to give the starting orbitals and a gap to compare with.

```
 k-point     2 :       0.5000    0.0000    0.0000
  band No.  band energies     occupation
    197       1.9801      2.00000
    198       2.6505      2.00000
    199       6.0548      0.00000
    200       6.2761      0.00000
 k-point     4 :       0.5000    0.5000    0.0000
  band No.  band energies     occupation
    197       1.9826      2.00000
    198       2.6420      2.00000
    199       5.8610      0.00000
    200       6.3490      0.00000
```

Its gap is 5.8610 − 2.6505 = 3.210 eV, and its least direct gap among these few points 3.219 eV. The hybrid then took these settings and cycles.

```
ENCUT = 500
NBANDS = 216
GGA = PE
LHFCALC = True
HFSCREEN = 0.20787
PRECFOCK = Fast
```

```
       N       E                     dE             d eps       ncg     rms          rms(c)
DAV:   1    -0.289301407528E+03   -0.28930E+03   -0.62572E+00  7776   0.622E+01    0.116E+00
DAV:   2    -0.289463907332E+03   -0.16250E+00   -0.13633E+00  7776   0.891E+00    0.102E+00
DAV:   3    -0.289471268708E+03   -0.73614E-02   -0.52652E-02  5464   0.419E+00    0.766E-01
DAV:   4    -0.289478781802E+03   -0.75131E-02   -0.58326E-02  6416   0.154E+00    0.658E-01
DAV:   5    -0.289480552028E+03   -0.17702E-02   -0.49669E-03  4104   0.109E+00    0.485E-01
DAV:   6    -0.289481482913E+03   -0.93089E-03   -0.24521E-03  3024   0.495E-01    0.365E-01
DAV:   7    -0.289482029848E+03   -0.54693E-03   -0.11051E-03  2608   0.491E-01    0.273E-01
DAV:   8    -0.289482359124E+03   -0.32928E-03   -0.91978E-04  2592   0.420E-01
   1 F= -.28948236E+03 E0= -.28948236E+03  d E =-.364121E-29
```

These are its levels at every point that was run.

```
 k-point     1 :       0.0000    0.0000    0.0000
  band No.  band energies     occupation
    197       1.5138      2.00000
    198       2.2198      2.00000
    199       6.5489      0.00000
    200       6.7008      0.00000
 k-point     2 :       0.5000    0.0000    0.0000
  band No.  band energies     occupation
    197       1.5039      2.00000
    198       2.2509      2.00000
    199       6.3915      0.00000
    200       6.5470      0.00000
 k-point     3 :       0.0000    0.5000    0.0000
  band No.  band energies     occupation
    197       1.5119      2.00000
    198       2.2177      2.00000
    199       6.5159      0.00000
    200       6.6836      0.00000
 k-point     4 :       0.5000    0.5000    0.0000
  band No.  band energies     occupation
    197       1.5071      2.00000
    198       2.2418      2.00000
    199       6.1740      0.00000
    200       6.6310      0.00000
 k-point     5 :       0.0000    0.0000    0.5000
  band No.  band energies     occupation
    197       1.6222      2.00000
    198       2.2462      2.00000
    199       6.1810      0.00000
    200       6.4514      0.00000
 k-point     6 :       0.5000    0.0000    0.5000
  band No.  band energies     occupation
    197       1.5682      2.00000
    198       2.2496      2.00000
    199       6.1711      0.00000
    200       6.5526      0.00000
 k-point     7 :       0.0000    0.5000    0.5000
  band No.  band energies     occupation
    197       1.6115      2.00000
    198       2.2432      2.00000
    199       6.1542      0.00000
    200       6.4538      0.00000
 k-point     8 :       0.5000    0.5000    0.5000
  band No.  band energies     occupation
    197       1.5634      2.00000
    198       2.2415      2.00000
    199       6.1436      0.00000
    200       6.5337      0.00000
 k-point     9 :       0.5000    0.3333    0.0000
  band No.  band energies     occupation
    197       1.5062      2.00000
    198       2.2440      2.00000
    199       6.2188      0.00000
    200       6.5976      0.00000
```

The valence top lies at (0.5, 0, 0) and the conduction bottom at (0.5, 0.5, 0.5), so the gap is 6.1436 − 2.2509 = 3.893 eV. Among these points the least direct gap is 3.902 eV, at (0.5, 0.5, 0.5). At the same settings the hybrid thus changes the gap by +0.682 eV. Those settings, with no rVV10, a lower cutoff and fewer points, take the gap from r²SCAN+rVV10's 3.212 to 3.211 eV, which no error bar here covers. Against the gap of the spectrum's own bands, HSE06's lies 3.8927 − 3.2122 = 0.6805 eV higher. Moving all their empty levels up by that puts their least direct gap at 3.219 + 0.680 = 3.90 eV.

For an error bar both were run again on a 2×1×1 mesh. First r²SCAN, then HSE06:

```
 k-point     2 :       0.5000    0.0000    0.0000
  band No.  band energies     occupation
    197       1.9785      2.00000
    198       2.6489      2.00000
    199       6.0550      0.00000
    200       6.2737      0.00000
 k-point     3 :       0.5000    0.3333    0.0000
  band No.  band energies     occupation
    197       1.9803      2.00000
    198       2.6425      2.00000
    199       5.9014      0.00000
    200       6.3176      0.00000
```

```
 k-point     2 :       0.5000    0.0000    0.0000
  band No.  band energies     occupation
    197       1.4993      2.00000
    198       2.2403      2.00000
    199       6.3924      0.00000
    200       6.5492      0.00000
 k-point     3 :       0.5000    0.3333    0.0000
  band No.  band energies     occupation
    197       1.5045      2.00000
    198       2.2396      2.00000
    199       6.2161      0.00000
    200       6.5947      0.00000
```

Here the gaps are 5.9014 − 2.6489 = 3.252 eV and 6.2161 − 2.2403 = 3.976 eV, so the hybrid's change is +0.723 eV. HSE06's gaps on the two meshes differ by |3.8927 − 3.9758| = 0.0831 eV.

Heavy atoms' orbitals make up part of the band edges, so r²SCAN was also run with spinors and spin–orbit coupling, self-consistently on a 2×2×2 mesh with the band edges' own points added. Without the coupling it gave edges that are already printed above. These are the edges with it, where each level holds one electron.

```
 k-point     2 :       0.5000    0.0000    0.0000
  band No.  band energies     occupation
    393       1.9783      1.00000
    394       1.9783      1.00000
    395       2.6470      1.00000
    396       2.6470      1.00000
    397       6.0415      0.00000
    398       6.0415      0.00000
    399       6.2501      0.00000
    400       6.2501      0.00000
 k-point     4 :       0.5000    0.5000    0.0000
  band No.  band energies     occupation
    393       1.9809      1.00000
    394       1.9809      1.00000
    395       2.6386      1.00000
    396       2.6386      1.00000
    397       5.8491      0.00000
    398       5.8491      0.00000
    399       6.3243      0.00000
    400       6.3243      0.00000
```

The gap goes from 5.8610 − 2.6505 = 3.210 eV to 5.8491 − 2.6470 = 3.202 eV, a change of -0.008 eV. Added to HSE06's gap, that gives 3.88 eV. The spectrum below leaves the coupling out.

#### Which transitions are allowed

A transition's oscillator strength along an axis is f = ΔE |r|² / (ħ²/2m), with r the dipole between its two states, read from VASP's file WAVEDER. It is added up over degenerate levels, for one spin. ħ²/2m is 3.810 eV Å². Here and below, physical constants are CODATA's. V1 is the highest filled band and C1 the lowest empty one. Here a transition counts as allowed if f reaches 0.05 along some axis, as forbidden if it stays under 0.001, and as weak in between. These are the lowest at the points of the further run, among those from at most the 11 highest filled bands to at most the 7 lowest empty ones, with r²SCAN+rVV10's own energies.

At (0.5, 0.333, 0):

| ΔE (eV) | From | To | r² along x, y, z (Å²) | f along x | f along y | f along z | Kind |
| --- | --- | --- | --- | --- | --- | --- | --- |
| 3.219 | V1 (O p 38%, Sn s 24%, Sn p 18% and F p 16%) | C1 (Sn p 27%, Zn s 23% and F p 15%) | 0.0848, 0.0458, 0.0102 | 0.0716 | 0.0387 | 0.0087 | allowed |
| 3.635 | V1 (O p 38%, Sn s 24%, Sn p 18% and F p 16%) | C2 (Sn p 51% and F p 18%) | 0.0423, 0.1256, 0.0544 | 0.0404 | 0.1198 | 0.0519 | allowed |
| 3.877 | V2 (O p 33%, Sn s 27%, F p 22% and Sn p 12%) | C1 (Sn p 27%, Zn s 23% and F p 15%) | 0.0730, 0.0055, 0.0280 | 0.0743 | 0.0056 | 0.0285 | allowed |
| 3.943 | V1 (O p 38%, Sn s 24%, Sn p 18% and F p 16%) | C3 (Sn p 51% and F p 16%) | 0.0181, 0.0195, 0.1018 | 0.0187 | 0.0202 | 0.1054 | allowed |
| 4.060 | V3 (O p 28%, F p 25%, Sn s 25% and Sn p 13%) | C1 (Sn p 27%, Zn s 23% and F p 15%) | 0.2914, 0.0528, 0.0196 | 0.3105 | 0.0563 | 0.0209 | allowed |
| 4.111 | V1 (O p 38%, Sn s 24%, Sn p 18% and F p 16%) | C4 (Sn p 50% and F p 16%) | 0.0257, 0.0353, 0.0991 | 0.0277 | 0.0381 | 0.1070 | allowed |
| 4.293 | V2 (O p 33%, Sn s 27%, F p 22% and Sn p 12%) | C2 (Sn p 51% and F p 18%) | 0.0128, 0.0191, 0.0486 | 0.0145 | 0.0215 | 0.0548 | allowed |
| 4.313 | V1 (O p 38%, Sn s 24%, Sn p 18% and F p 16%) | C5 (Sn p 48%, F p 17% and Zn s 10%) | 0.0377, 0.0169, 0.0005 | 0.0427 | 0.0191 | 0.0006 | weak |
| 4.386 | V1 (O p 38%, Sn s 24%, Sn p 18% and F p 16%) | C6 (Sn p 44%, F p 17% and Zn s 15%) | 0.0825, 0.0002, 0.0934 | 0.0950 | 0.0003 | 0.1076 | allowed |
| 4.445 | V4 (F p 33%, O p 24%, Sn s 22% and Sn p 11%) | C1 (Sn p 27%, Zn s 23% and F p 15%) | 0.2737, 0.0193, 0.0034 | 0.3193 | 0.0225 | 0.0040 | allowed |
| 4.476 | V3 (O p 28%, F p 25%, Sn s 25% and Sn p 13%) | C2 (Sn p 51% and F p 18%) | 0.0424, 0.0779, 0.0527 | 0.0498 | 0.0916 | 0.0619 | allowed |
| 4.556 | V1 (O p 38%, Sn s 24%, Sn p 18% and F p 16%) | C7 (Sn p 43%, F p 19% and Zn s 12%) | 0.0062, 0.0033, 0.0275 | 0.0074 | 0.0039 | 0.0329 | weak |

At (0.5, 0, 0):

| ΔE (eV) | From | To | r² along x, y, z (Å²) | f along x | f along y | f along z | Kind |
| --- | --- | --- | --- | --- | --- | --- | --- |
| 3.365 | V1 (O p 38%, Sn s 24%, Sn p 18% and F p 15%) | C1 (Sn p 26%, Zn s 25% and F p 16%) | 0.0516, 0.0089, 0.0042 | 0.0456 | 0.0078 | 0.0037 | weak |
| 3.588 | V1 (O p 38%, Sn s 24%, Sn p 18% and F p 15%) | C2 (Sn p 49% and F p 18%) | 0.0812, 0.2497, 0.0600 | 0.0765 | 0.2351 | 0.0565 | allowed |
| 3.920 | V1 (O p 38%, Sn s 24%, Sn p 18% and F p 15%) | C3 (Sn p 44% and F p 18%) | 0.0113, 0.0445, 0.0000 | 0.0116 | 0.0458 | 0.0000 | weak |
| 4.031 | V1 (O p 38%, Sn s 24%, Sn p 18% and F p 15%) | C4 (Sn p 53% and F p 16%) | 0.1495, 0.0048, 0.1426 | 0.1582 | 0.0051 | 0.1509 | allowed |
| 4.032 | V2 (O p 33%, Sn s 27%, F p 22% and Sn p 12%) | C1 (Sn p 26%, Zn s 25% and F p 16%) | 0.1066, 0.0066, 0.0087 | 0.1128 | 0.0070 | 0.0092 | allowed |
| 4.222 | V3 (O p 28%, Sn s 26%, F p 25% and Sn p 13%) | C1 (Sn p 26%, Zn s 25% and F p 16%) | 0.2631, 0.0006, 0.0000 | 0.2915 | 0.0006 | 0.0000 | allowed |
| 4.255 | V2 (O p 33%, Sn s 27%, F p 22% and Sn p 12%) | C2 (Sn p 49% and F p 18%) | 0.0627, 0.0049, 0.0008 | 0.0700 | 0.0054 | 0.0009 | allowed |
| 4.290 | V1 (O p 38%, Sn s 24%, Sn p 18% and F p 15%) | C5 (Sn p 50%, F p 15% and O p 10%) | 0.0012, 0.0133, 0.1510 | 0.0013 | 0.0149 | 0.1700 | allowed |
| 4.445 | V3 (O p 28%, Sn s 26%, F p 25% and Sn p 13%) | C2 (Sn p 49% and F p 18%) | 0.0095, 0.0314, 0.1177 | 0.0111 | 0.0367 | 0.1373 | allowed |
| 4.519 | V1 (O p 38%, Sn s 24%, Sn p 18% and F p 15%) | C6 (Sn p 44%, F p 19% and Zn s 17%) | 0.0378, 0.1175, 0.0001 | 0.0449 | 0.1394 | 0.0001 | allowed |
| 4.538 | V1 (O p 38%, Sn s 24%, Sn p 18% and F p 15%) | C7 (Sn p 50% and F p 16%) | 0.0139, 0.0659, 0.1179 | 0.0166 | 0.0785 | 0.1405 | allowed |
| 4.586 | V2 (O p 33%, Sn s 27%, F p 22% and Sn p 12%) | C3 (Sn p 44% and F p 18%) | 0.0081, 0.0005, 0.1739 | 0.0097 | 0.0006 | 0.2093 | allowed |

At Γ:

| ΔE (eV) | From | To | r² along x, y, z (Å²) | f along x | f along y | f along z | Kind |
| --- | --- | --- | --- | --- | --- | --- | --- |
| 3.598 | V1 (O p 38%, Sn s 24%, Sn p 18% and F p 15%) | C1 (Sn p 41%, F p 17% and Zn s 14%) | 0.0044, 0.4021, 0.0771 | 0.0041 | 0.3797 | 0.0728 | allowed |
| 3.700 | V1 (O p 38%, Sn s 24%, Sn p 18% and F p 15%) | C2 (Zn s 31%, Sn p 29% and F p 18%) | 0.0008, 0.0668, 0.0308 | 0.0008 | 0.0649 | 0.0299 | allowed |
| 3.951 | V1 (O p 38%, Sn s 24%, Sn p 18% and F p 15%) | C3 (Sn p 40%, Zn s 21% and F p 15%) | 0.0001, 0.0003, 0.0911 | 0.0001 | 0.0003 | 0.0944 | allowed |
| 4.137 | V1 (O p 38%, Sn s 24%, Sn p 18% and F p 15%) | C4 (Sn p 47%, F p 17% and Zn s 14%) | 0.0444, 0.0002, 0.0070 | 0.0482 | 0.0003 | 0.0076 | weak |
| 4.224 | V2 (O p 35%, Sn s 25%, F p 20% and Sn p 13%) | C1 (Sn p 41%, F p 17% and Zn s 14%) | 0.0113, 0.0143, 0.0148 | 0.0125 | 0.0158 | 0.0164 | weak |
| 4.280 | V1 (O p 38%, Sn s 24%, Sn p 18% and F p 15%) | C5 (Sn p 42%, F p 17% and Zn s 13%) | 0.0163, 0.0003, 0.0438 | 0.0183 | 0.0003 | 0.0492 | weak |
| 4.305 | V1 (O p 38%, Sn s 24%, Sn p 18% and F p 15%) | C6 (Sn p 54% and F p 19%) | 0.0034, 0.1099, 0.0492 | 0.0038 | 0.1242 | 0.0556 | allowed |
| 4.326 | V2 (O p 35%, Sn s 25%, F p 20% and Sn p 13%) | C2 (Zn s 31%, Sn p 29% and F p 18%) | 0.0029, 0.0045, 0.1194 | 0.0033 | 0.0052 | 0.1356 | allowed |
| 4.491 | V3 (Sn s 28%, O p 27%, F p 25% and Sn p 12%) | C1 (Sn p 41%, F p 17% and Zn s 14%) | 0.0000, 0.0261, 0.0311 | 0.0000 | 0.0307 | 0.0366 | weak |
| 4.577 | V2 (O p 35%, Sn s 25%, F p 20% and Sn p 13%) | C3 (Sn p 40%, Zn s 21% and F p 15%) | 0.0101, 0.0191, 0.0982 | 0.0121 | 0.0230 | 0.1179 | allowed |
| 4.593 | V3 (Sn s 28%, O p 27%, F p 25% and Sn p 12%) | C2 (Zn s 31%, Sn p 29% and F p 18%) | 0.0000, 0.0057, 0.1212 | 0.0001 | 0.0069 | 0.1461 | allowed |
| 4.740 | V1 (O p 38%, Sn s 24%, Sn p 18% and F p 15%) | C7 (Sn p 55% and F p 16%) | 0.0065, 0.0060, 0.1576 | 0.0081 | 0.0074 | 0.1961 | allowed |

The lowest transition, at (0.5, 0.333, 0), goes from O p 38%, Sn s 24%, Sn p 18% and F p 16% to Sn p 27%, Zn s 23% and F p 15%. It is allowed, with f = 0.072 along x.

#### The spectrum

These are rows of VASP's imaginary part, every 0.1 eV and then every 0.5, on the 4×3×2 mesh, from just under the gap, before any shift.

```
  frequency dependent IMAGINARY DIELECTRIC FUNCTION (independent particle, no local field effects) density-density
     E(ev)      X         Y         Z        XY        YZ        ZX
    3.000000    0.000000    0.000000    0.000000    0.000000    0.000000    0.000000
    3.100000    0.000000    0.000000    0.000000    0.000000    0.000000    0.000000
    3.200000    0.000000    0.000000    0.000000    0.000000    0.000000    0.000000
    3.300000    0.153555    1.608248    3.268935   -0.067345    2.060218   -0.000370
    3.400000    0.055541    0.927776    1.439413   -0.009120    0.947418    0.038053
    3.500000    0.022010    0.610997    0.524054    0.012714    0.396809    0.029273
    3.600000    0.282794    1.301727    0.519520   -0.132071    0.464207    0.015003
    3.700000    0.080948    0.445554    0.205860   -0.037312    0.118969   -0.010131
    3.800000    0.173650    0.171709    0.507653   -0.037372    0.024696    0.110845
    3.900000    0.390531    0.365487    4.326711   -0.016737    0.547522    0.129347
    4.000000    0.513846    0.227070    2.268718   -0.012153    0.292648    0.152136
    4.100000    0.857211    0.497255    1.379940   -0.054834    0.176871    0.039280
    4.200000    1.111969    0.308670    0.739154    0.208560   -0.023141   -0.117880
    4.300000    1.785807    1.300129    1.736998   -0.032662    0.152353    0.437923
    4.400000    0.528411    0.493798    0.863152    0.036010    0.094984    0.114849
    4.500000    2.587875    0.965146    1.780639    0.050594   -0.072822   -0.013318
    4.600000    1.338813    1.050752    1.645460    0.106894    0.025765    0.014490
    4.700000    2.034063    1.537144    2.270274    0.292929    0.167970    0.012398
    4.800000    1.395583    1.987704    1.792876    0.168658    0.242870    0.228731
    4.900000    1.616304    2.745082    3.196181    0.191323   -0.526235    0.337944
    5.000000    1.337324    2.141816    1.723346    0.153997    0.009346    0.093518
    5.100000    1.598334    2.147798    1.649508    0.049478   -0.039075   -0.076648
    5.200000    2.567983    2.788277    2.009247    0.191260    0.376321   -0.048718
    5.300000    2.194018    2.020478    1.416298    0.270122   -0.017833   -0.178985
    5.400000    1.860449    2.334472    1.623936    0.659198   -0.236051    0.137966
    5.500000    2.405507    2.623881    1.579573    0.671900   -0.070947    0.117934
    5.600000    1.680945    1.971277    1.386544    0.217769    0.000409   -0.147547
    5.700000    2.009270    2.685814    2.066925    0.305997   -0.225008    0.008580
    5.800000    1.713345    1.992736    1.388871    0.252380   -0.121246   -0.136455
    5.900000    2.019434    1.830577    1.665031    0.273557   -0.316714   -0.180396
    6.000000    1.934016    1.509448    1.070244    0.089116    0.013505    0.157417
    6.100000    2.210559    2.028552    1.713024    0.237982   -0.242614   -0.048249
    6.200000    1.416652    1.617099    1.289002    0.128831   -0.084044    0.133455
    6.300000    1.319600    1.658092    1.201385    0.099041    0.025039   -0.116632
    6.400000    1.753921    1.946559    1.918370    0.100151    0.108630   -0.229673
    6.500000    1.827184    2.026305    2.104620    0.112968   -0.100899   -0.117691
    6.600000    1.586501    1.595126    1.811124   -0.123026    0.103300   -0.027631
    6.700000    2.041135    1.699919    1.626230   -0.120950    0.110041   -0.040925
    6.800000    1.871333    1.661918    1.643388   -0.157252    0.167484    0.087919
    6.900000    1.875592    1.808892    1.747460   -0.268663   -0.034158   -0.034362
    7.000000    1.922018    1.775942    1.984313   -0.114898    0.075886   -0.035664
    7.100000    2.170586    1.921841    2.044402   -0.257759   -0.011352    0.119191
    7.200000    2.048926    1.651416    1.793684   -0.127464   -0.018739    0.144324
    7.300000    2.425549    2.125081    1.904519   -0.480587   -0.012958    0.071729
    7.400000    2.353573    1.861876    1.902446   -0.414095    0.017803   -0.056372
    7.500000    2.238846    1.771756    1.632506   -0.347540   -0.185510    0.152047
    7.600000    2.427946    1.793275    1.749441   -0.166605   -0.217333   -0.083970
    7.700000    2.500922    1.923591    1.805353   -0.262037   -0.075336   -0.176010
    7.800000    2.480480    1.898811    2.374638   -0.004622   -0.392686   -0.507514
    7.900000    2.268473    1.974591    2.100089   -0.340375   -0.066827   -0.251842
    8.000000    2.240193    1.893515    1.748958   -0.234182   -0.110990   -0.236483
    8.100000    2.197005    1.889098    1.811129   -0.302003   -0.020735   -0.252758
    8.200000    2.095310    2.138513    1.711235   -0.445954    0.134820   -0.024347
    8.300000    1.641789    1.909639    1.734518   -0.081886    0.069528   -0.034453
    8.400000    1.869126    2.081222    1.711977   -0.218288    0.206195   -0.070839
    8.500000    1.959693    2.017888    1.706450   -0.302453    0.194636   -0.138087
    8.600000    1.914959    1.798013    1.620309    0.065291    0.246810    0.002641
    8.700000    1.647377    1.603138    1.424064    0.062134    0.097799   -0.006817
    8.800000    1.796812    1.550583    1.456865    0.192011    0.016820   -0.068745
    8.900000    1.713615    1.600528    1.539489    0.162363    0.092877   -0.002492
    9.000000    1.419828    1.505483    1.527178    0.173099    0.105935    0.025186
    9.100000    1.700817    1.604934    1.622161    0.150055    0.000413    0.001937
    9.200000    1.560321    1.454500    1.447238    0.175176   -0.060227    0.017894
    9.300000    1.593065    1.554537    1.514542    0.153912   -0.059739   -0.054790
    9.400000    1.533306    1.477590    1.483306    0.042892   -0.060234   -0.059979
    9.500000    1.641654    1.478751    1.537033    0.134099   -0.048034   -0.009837
    9.600000    1.506219    1.490311    1.461215    0.090995    0.051799    0.053446
    9.700000    1.468898    1.437758    1.480690    0.091668    0.062370    0.049841
    9.800000    1.450727    1.475988    1.514581    0.085128    0.025618    0.097243
    9.900000    1.483184    1.406152    1.558762    0.031280   -0.047546    0.101549
   10.000000    1.552467    1.510814    1.543786    0.061284   -0.072843    0.119119
   10.100000    1.434984    1.432954    1.518261   -0.006962   -0.100103    0.049628
   10.200000    1.575331    1.528382    1.601230    0.011633   -0.055682    0.024178
   10.300000    1.390207    1.478749    1.536331   -0.050598   -0.084526    0.020466
   10.400000    1.497410    1.592029    1.726013   -0.056338   -0.066426    0.011222
   10.500000    1.374963    1.406501    1.584139   -0.022279   -0.057007    0.080453
   10.600000    1.530738    1.488046    1.708657   -0.070296    0.033545    0.074118
   10.700000    1.614890    1.371342    1.537975   -0.056287   -0.022008    0.102310
   10.800000    1.603351    1.458464    1.827532   -0.125700   -0.123680    0.177809
   10.900000    1.633349    1.387917    1.661654   -0.146118   -0.095376    0.174442
   11.000000    1.341495    1.293775    1.553037   -0.022845   -0.067310    0.107669
   11.100000    1.463620    1.352226    1.634166   -0.109438   -0.005097    0.087534
   11.200000    1.510871    1.271493    1.628187   -0.107824   -0.020261    0.116365
   11.300000    1.463926    1.353330    1.611798   -0.035196   -0.013263   -0.012876
   11.400000    1.523480    1.553597    1.693900   -0.078655    0.013667    0.017800
   11.500000    1.467341    1.489868    1.547489   -0.084524   -0.010686   -0.014821
   11.600000    1.432200    1.486897    1.623036   -0.060197    0.021721    0.041324
   11.700000    1.510608    1.593004    1.596931   -0.101665    0.010552   -0.005364
   11.800000    1.640554    1.653629    1.618409   -0.138862    0.054373   -0.034103
   11.900000    1.478494    1.436347    1.498790   -0.027264    0.060516    0.093994
   12.000000    1.522721    1.591207    1.614013   -0.134139    0.032864    0.100172
   12.100000    1.560734    1.451554    1.538458   -0.105260   -0.014984   -0.014530
   12.200000    1.504402    1.538358    1.566973   -0.057433    0.004989   -0.103753
   12.300000    1.518272    1.380051    1.526963    0.000254    0.008741   -0.007111
   12.400000    1.431816    1.439830    1.573537    0.042111    0.048735   -0.073260
   12.500000    1.469286    1.434841    1.633367    0.031744    0.098881   -0.054441
   12.600000    1.432325    1.444716    1.520039    0.033327    0.039492   -0.055216
   12.700000    1.330292    1.421349    1.484146   -0.017828   -0.015593   -0.008198
   12.800000    1.405049    1.487881    1.552924   -0.010064    0.060144   -0.061855
   12.900000    1.416762    1.449645    1.460104   -0.001625    0.080651   -0.098873
   13.000000    1.375411    1.385550    1.519513    0.100541    0.011992   -0.095541
   13.100000    1.437626    1.390170    1.452867    0.063131    0.064462   -0.073760
   13.200000    1.515351    1.538636    1.704573    0.043189    0.093698   -0.080349
   13.500000    1.395691    1.449886    1.558115    0.055930    0.157680   -0.061512
   14.000000    1.259793    1.410557    1.426332   -0.032360    0.057767    0.013721
   14.500000    1.242041    1.407393    1.477224    0.023428    0.048508   -0.020969
   15.000000    1.192676    1.364750    1.262661   -0.001105    0.004835    0.003719
   15.500000    1.221497    1.359719    1.240980    0.011198   -0.013986    0.003977
   16.000000    1.257915    1.308412    1.269381    0.000364    0.019955    0.013058
   16.500000    1.219686    1.245718    1.202495    0.095199   -0.025090   -0.017918
   17.000000    1.295543    1.349763    1.216251    0.059196   -0.053948    0.032056
   17.500000    1.303934    1.298584    1.268763   -0.008184   -0.088320   -0.000240
   18.000000    1.285062    1.257860    1.257814    0.020340   -0.035144    0.013211
   18.500000    1.199681    1.249062    1.186839    0.027269   -0.025647   -0.039968
   19.000000    1.281415    1.251968    1.215571    0.040026   -0.068177   -0.009368
   19.500000    1.135275    1.184923    1.160768    0.015127   -0.032358    0.014056
   20.000000    1.148745    1.069256    1.157460    0.001639    0.028664    0.020466
   20.500000    1.016928    1.051884    1.091992   -0.043243   -0.006706   -0.004830
   21.000000    0.950420    1.084166    1.037708   -0.004275   -0.013303    0.026955
   21.500000    0.947385    0.936512    0.951477   -0.017372   -0.011525    0.005949
   22.000000    0.865765    0.849054    0.882784   -0.025616   -0.015253    0.005773
   22.500000    0.774397    0.774447    0.794254   -0.023569   -0.012411    0.012042
   23.000000    0.737832    0.682188    0.687242   -0.019449   -0.011110   -0.027268
   23.500000    0.676969    0.622039    0.621256   -0.021654   -0.000556   -0.002198
   24.000000    0.629667    0.611552    0.586680   -0.000668    0.008933    0.007752
```

Every transition under 30 eV was moved up by the 0.680 eV that brings the gap to HSE06's, with its dipole kept, and ε₁ was found again. That takes the mean static permittivity from 2.92 to 2.77, with principal values from 2.69 to 2.88.

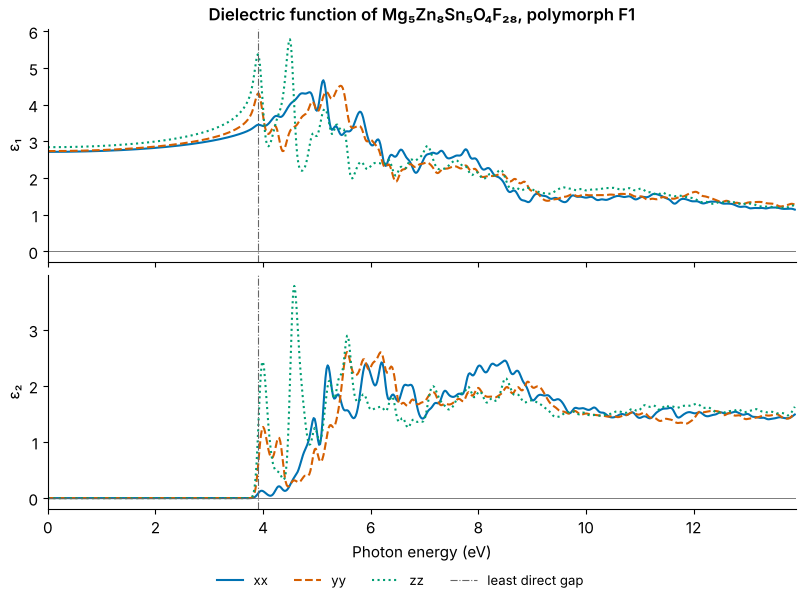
The real (top) and imaginary (bottom) diagonal parts of the dielectric tensor from independent transitions in r²SCAN+rVV10, moved up by 0.68 eV to HSE06's gap, smoothed by 0.05 eV.

The table gives the tensor that results, in the axes above, each value as a mean over 0.02 eV. The complex index is n + ik = √ε, the absorption coefficient is α = 4πk/λ, and the reflectance face on is |(√ε − 1)/(√ε + 1)|². In the table n, k and α are those of the mean of the tensor's diagonal, and R is the mean over its three principal polarisations.

| Energy (eV) | ε₁ xx | ε₁ yy | ε₁ zz | ε₁ xy | ε₁ xz | ε₁ yz | ε₂ xx | ε₂ yy | ε₂ zz | ε₂ xy | ε₂ xz | ε₂ yz | n | k | α (1/µm) | R (%) |
| --- | --- | --- | --- | --- | --- | --- | --- | --- | --- | --- | --- | --- | --- | --- | --- | --- |
| 0.0 | 2.72 | 2.74 | 2.84 | 0.02 | 0.01 | 0.07 | 0.00 | 0.00 | 0.00 | 0.00 | 0.00 | 0.00 | 1.663 | 0.000 | 0.00 | 6.2 |
| 0.5 | 2.72 | 2.74 | 2.85 | 0.02 | 0.01 | 0.08 | 0.00 | 0.00 | 0.00 | 0.00 | 0.00 | 0.00 | 1.665 | 0.000 | 0.00 | 6.2 |
| 1.0 | 2.74 | 2.76 | 2.88 | 0.02 | 0.01 | 0.08 | 0.00 | 0.00 | 0.00 | 0.00 | 0.00 | 0.00 | 1.672 | 0.000 | 0.00 | 6.3 |
| 1.5 | 2.77 | 2.80 | 2.92 | 0.02 | 0.01 | 0.09 | 0.00 | 0.00 | 0.00 | 0.00 | 0.00 | 0.00 | 1.683 | 0.000 | 0.00 | 6.5 |
| 2.0 | 2.82 | 2.86 | 3.00 | 0.02 | 0.01 | 0.10 | 0.00 | 0.00 | 0.00 | 0.00 | 0.00 | 0.00 | 1.701 | 0.000 | 0.00 | 6.7 |
| 2.5 | 2.90 | 2.95 | 3.11 | 0.03 | 0.01 | 0.12 | 0.00 | 0.00 | 0.00 | 0.00 | 0.00 | 0.00 | 1.728 | 0.000 | 0.00 | 7.1 |
| 2.9 | 2.98 | 3.05 | 3.25 | 0.03 | 0.02 | 0.15 | 0.00 | 0.00 | 0.00 | 0.00 | 0.00 | 0.00 | 1.759 | 0.000 | 0.00 | 7.6 |
| 3.0 | 3.01 | 3.08 | 3.30 | 0.03 | 0.02 | 0.16 | 0.00 | 0.00 | 0.00 | 0.00 | 0.00 | 0.00 | 1.769 | 0.000 | 0.00 | 7.7 |
| 3.1 | 3.03 | 3.12 | 3.35 | 0.03 | 0.02 | 0.18 | 0.00 | 0.00 | 0.00 | 0.00 | 0.00 | 0.00 | 1.780 | 0.000 | 0.00 | 7.9 |
| 3.2 | 3.06 | 3.16 | 3.41 | 0.03 | 0.02 | 0.19 | 0.00 | 0.00 | 0.00 | 0.00 | 0.00 | 0.00 | 1.792 | 0.000 | 0.00 | 8.0 |
| 3.3 | 3.10 | 3.21 | 3.48 | 0.03 | 0.02 | 0.22 | 0.00 | 0.00 | 0.00 | 0.00 | 0.00 | 0.00 | 1.806 | 0.000 | 0.00 | 8.2 |
| 3.4 | 3.13 | 3.27 | 3.57 | 0.03 | 0.02 | 0.24 | 0.00 | 0.00 | 0.00 | 0.00 | 0.00 | 0.00 | 1.823 | 0.000 | 0.00 | 8.5 |
| 3.5 | 3.17 | 3.34 | 3.68 | 0.03 | 0.02 | 0.28 | 0.00 | 0.00 | 0.00 | 0.00 | 0.00 | 0.00 | 1.843 | 0.000 | 0.00 | 8.8 |
| 3.6 | 3.22 | 3.43 | 3.82 | 0.03 | 0.02 | 0.34 | 0.00 | 0.00 | 0.00 | 0.00 | 0.00 | 0.00 | 1.868 | 0.000 | 0.00 | 9.1 |
| 3.7 | 3.27 | 3.55 | 4.03 | 0.03 | 0.03 | 0.44 | 0.00 | 0.00 | 0.00 | 0.00 | 0.00 | 0.00 | 1.903 | 0.000 | 0.00 | 9.6 |
| 3.8 | 3.35 | 3.77 | 4.41 | 0.02 | 0.03 | 0.64 | 0.00 | 0.00 | 0.00 | 0.00 | 0.00 | 0.00 | 1.960 | 0.000 | 0.00 | 10.4 |
| 3.9 | 3.53 | 4.60 | 6.02 | -0.07 | -0.02 | 1.63 | 0.03 | 0.08 | 0.16 | -0.02 | -0.01 | 0.11 | 2.172 | 0.020 | 0.81 | 13.1 |
| 4.0 | 3.39 | 3.48 | 3.35 | 0.09 | 0.10 | -0.13 | 0.13 | 1.46 | 2.83 | -0.06 | 0.01 | 1.79 | 1.887 | 0.391 | 15.84 | 12.9 |
| 4.1 | 3.46 | 3.09 | 2.70 | 0.08 | 0.07 | -0.63 | 0.04 | 0.79 | 1.16 | 0.00 | 0.04 | 0.77 | 1.767 | 0.188 | 7.83 | 9.3 |
| 4.2 | 3.69 | 3.49 | 3.31 | 0.00 | 0.05 | -0.37 | 0.03 | 0.60 | 0.43 | 0.01 | 0.02 | 0.34 | 1.871 | 0.094 | 3.98 | 9.5 |
| 4.3 | 3.66 | 3.11 | 3.79 | 0.10 | 0.04 | -0.31 | 0.30 | 1.41 | 0.56 | -0.13 | 0.01 | 0.51 | 1.887 | 0.201 | 8.74 | 10.4 |
| 4.4 | 3.77 | 2.67 | 4.45 | 0.11 | 0.14 | -0.37 | 0.07 | 0.07 | 0.14 | -0.03 | 0.03 | 0.00 | 1.906 | 0.024 | 1.07 | 9.6 |
| 4.5 | 4.02 | 3.35 | 6.97 | 0.12 | 0.09 | 0.21 | 0.18 | 0.19 | 0.74 | -0.04 | 0.11 | 0.06 | 2.189 | 0.085 | 3.88 | 13.4 |
| 4.6 | 4.10 | 3.37 | 2.69 | 0.13 | 0.04 | -0.35 | 0.40 | 0.35 | 3.91 | -0.02 | 0.13 | 0.48 | 1.885 | 0.411 | 19.18 | 13.5 |
| 4.7 | 4.39 | 3.66 | 2.19 | 0.14 | 0.08 | -0.37 | 0.62 | 0.26 | 2.07 | -0.02 | 0.20 | 0.28 | 1.866 | 0.263 | 12.55 | 11.3 |
| 4.8 | 4.27 | 3.67 | 2.26 | 0.29 | -0.21 | -0.45 | 0.92 | 0.50 | 1.17 | -0.03 | -0.08 | 0.11 | 1.859 | 0.231 | 11.26 | 9.9 |
| 4.9 | 4.43 | 4.21 | 3.29 | 0.04 | 0.23 | -0.24 | 1.15 | 0.35 | 0.74 | 0.18 | -0.09 | -0.03 | 2.003 | 0.186 | 9.21 | 11.5 |
| 5.0 | 3.17 | 3.41 | 2.56 | 0.20 | -0.27 | -0.24 | 1.03 | 0.83 | 1.08 | 0.03 | 0.10 | 0.08 | 1.768 | 0.277 | 14.03 | 8.7 |
| 5.1 | 5.16 | 4.22 | 3.93 | 0.20 | -0.08 | -0.31 | 0.85 | 0.58 | 1.06 | 0.05 | 0.17 | 0.07 | 2.116 | 0.196 | 10.14 | 13.2 |
| 5.2 | 3.85 | 4.53 | 3.94 | 0.24 | -0.07 | -0.17 | 2.55 | 1.13 | 1.94 | 0.05 | -0.03 | -0.07 | 2.076 | 0.451 | 23.77 | 14.3 |
| 5.3 | 3.34 | 4.08 | 2.85 | 0.30 | 0.04 | -0.06 | 1.24 | 0.89 | 1.12 | 0.15 | 0.03 | 0.08 | 1.873 | 0.289 | 15.55 | 10.2 |
| 5.4 | 3.29 | 4.43 | 3.49 | 0.08 | 0.17 | -0.04 | 2.07 | 1.57 | 2.51 | 0.26 | 0.03 | 0.30 | 2.000 | 0.513 | 28.06 | 13.9 |
| 5.5 | 3.21 | 4.50 | 3.47 | -0.01 | 0.11 | -0.72 | 1.38 | 2.54 | 1.80 | 0.29 | 0.33 | 0.24 | 1.989 | 0.479 | 26.73 | 13.2 |
| 5.6 | 3.19 | 3.25 | 1.78 | 0.19 | -0.37 | 0.11 | 1.47 | 2.43 | 2.78 | 0.29 | 0.21 | -0.36 | 1.770 | 0.628 | 35.67 | 13.2 |
| 5.7 | 3.49 | 3.41 | 2.17 | -0.04 | -0.29 | -0.03 | 1.34 | 2.16 | 1.67 | 0.08 | 0.06 | 0.01 | 1.803 | 0.478 | 27.59 | 11.0 |
| 5.8 | 3.97 | 3.48 | 2.49 | 0.16 | -0.19 | 0.14 | 1.70 | 2.14 | 1.60 | 0.04 | -0.09 | 0.03 | 1.883 | 0.481 | 28.27 | 11.9 |
| 5.9 | 3.31 | 2.80 | 2.18 | 0.21 | -0.15 | -0.31 | 2.57 | 2.66 | 1.92 | 0.18 | -0.04 | 0.33 | 1.790 | 0.666 | 39.84 | 13.0 |
| 6.0 | 2.94 | 3.36 | 2.42 | 0.55 | 0.04 | -0.46 | 2.28 | 2.37 | 1.50 | 0.50 | -0.18 | -0.10 | 1.798 | 0.570 | 34.68 | 11.6 |
| 6.1 | 3.09 | 2.95 | 2.42 | 0.18 | 0.01 | -0.11 | 1.80 | 2.22 | 1.60 | 0.72 | 0.16 | -0.19 | 1.762 | 0.531 | 32.85 | 10.9 |
| 6.2 | 3.13 | 2.68 | 2.47 | -0.58 | -0.18 | -0.04 | 2.79 | 2.80 | 1.70 | 0.50 | 0.15 | -0.04 | 1.794 | 0.678 | 42.58 | 13.5 |
| 6.3 | 2.27 | 2.40 | 2.49 | -0.22 | -0.16 | -0.24 | 1.35 | 1.80 | 1.31 | 0.32 | -0.12 | -0.07 | 1.612 | 0.461 | 29.47 | 8.4 |
| 6.4 | 2.63 | 2.02 | 2.23 | -0.34 | -0.15 | 0.00 | 2.04 | 2.53 | 2.07 | 0.22 | -0.02 | -0.12 | 1.655 | 0.668 | 43.30 | 12.0 |
| 6.5 | 2.53 | 1.67 | 1.99 | -0.24 | 0.01 | -0.08 | 1.56 | 1.52 | 1.15 | 0.23 | -0.10 | -0.11 | 1.510 | 0.467 | 30.77 | 7.5 |
| 6.6 | 2.77 | 2.24 | 2.24 | -0.29 | 0.07 | 0.10 | 2.12 | 1.86 | 1.69 | 0.26 | -0.17 | -0.22 | 1.656 | 0.571 | 38.20 | 10.4 |
| 6.7 | 2.53 | 2.43 | 2.49 | -0.18 | -0.03 | -0.04 | 1.85 | 1.51 | 1.06 | 0.10 | 0.15 | -0.02 | 1.639 | 0.449 | 30.51 | 8.6 |
| 6.8 | 2.08 | 2.17 | 2.34 | -0.31 | 0.02 | 0.11 | 2.08 | 1.83 | 1.51 | 0.19 | 0.07 | -0.16 | 1.587 | 0.569 | 39.24 | 9.8 |
| 6.9 | 2.28 | 2.42 | 2.62 | -0.26 | -0.30 | 0.07 | 1.42 | 1.64 | 1.43 | 0.13 | 0.09 | -0.07 | 1.627 | 0.461 | 32.21 | 8.7 |
| 7.0 | 2.60 | 2.36 | 2.75 | -0.35 | -0.14 | 0.21 | 1.30 | 1.59 | 1.18 | 0.08 | -0.11 | 0.10 | 1.655 | 0.411 | 29.16 | 8.4 |
| 7.1 | 2.52 | 2.31 | 2.81 | -0.29 | 0.02 | -0.07 | 1.55 | 1.89 | 2.07 | 0.14 | -0.29 | -0.06 | 1.686 | 0.544 | 39.15 | 10.3 |
| 7.2 | 2.61 | 2.11 | 2.23 | -0.45 | 0.10 | 0.15 | 2.03 | 2.12 | 2.03 | 0.11 | 0.02 | 0.02 | 1.646 | 0.626 | 45.66 | 11.2 |
| 7.3 | 2.84 | 2.23 | 2.19 | -0.46 | 0.05 | 0.07 | 1.62 | 1.55 | 1.64 | -0.17 | 0.03 | 0.17 | 1.631 | 0.491 | 36.36 | 9.0 |
| 7.4 | 2.45 | 2.22 | 2.18 | -0.32 | 0.02 | -0.09 | 1.94 | 1.70 | 1.62 | -0.12 | -0.08 | 0.04 | 1.607 | 0.546 | 40.98 | 9.4 |
| 7.5 | 2.52 | 2.29 | 2.38 | -0.32 | -0.04 | -0.11 | 1.91 | 1.75 | 1.67 | -0.16 | 0.06 | 0.17 | 1.640 | 0.541 | 41.12 | 9.7 |
| 7.6 | 2.62 | 2.30 | 2.52 | -0.17 | 0.00 | -0.11 | 1.84 | 1.73 | 1.77 | -0.21 | -0.03 | -0.05 | 1.663 | 0.535 | 41.23 | 9.8 |
| 7.7 | 2.49 | 2.13 | 2.20 | -0.21 | 0.11 | -0.08 | 1.81 | 1.71 | 1.89 | -0.10 | 0.01 | 0.07 | 1.608 | 0.560 | 43.70 | 9.6 |
| 7.8 | 2.91 | 2.42 | 2.35 | -0.29 | 0.03 | -0.14 | 2.46 | 2.12 | 2.22 | -0.34 | 0.11 | -0.07 | 1.729 | 0.656 | 51.89 | 12.2 |
| 7.9 | 2.53 | 2.29 | 2.04 | -0.38 | -0.09 | -0.07 | 1.95 | 1.51 | 1.67 | -0.11 | 0.16 | -0.02 | 1.604 | 0.533 | 42.64 | 9.2 |
| 8.0 | 2.44 | 2.05 | 2.21 | -0.09 | -0.24 | -0.07 | 2.45 | 2.05 | 2.01 | -0.40 | -0.01 | -0.01 | 1.635 | 0.663 | 53.76 | 11.4 |
| 8.1 | 2.13 | 2.04 | 1.86 | -0.01 | 0.06 | -0.18 | 2.25 | 1.82 | 1.82 | -0.36 | 0.02 | -0.02 | 1.553 | 0.631 | 51.84 | 10.2 |
| 8.2 | 2.35 | 2.08 | 2.21 | 0.07 | -0.26 | -0.12 | 2.31 | 1.80 | 1.72 | -0.33 | 0.13 | -0.20 | 1.606 | 0.605 | 50.30 | 10.3 |
| 8.3 | 1.97 | 2.01 | 1.97 | 0.12 | -0.25 | 0.00 | 2.46 | 1.79 | 1.76 | -0.09 | -0.14 | -0.21 | 1.550 | 0.648 | 54.48 | 10.4 |
| 8.4 | 1.96 | 2.03 | 2.22 | 0.01 | -0.31 | 0.00 | 2.56 | 1.88 | 1.91 | -0.27 | -0.25 | -0.06 | 1.586 | 0.668 | 56.87 | 11.0 |
| 8.5 | 1.89 | 2.16 | 1.93 | -0.17 | -0.01 | 0.32 | 2.63 | 1.98 | 2.33 | -0.09 | -0.46 | -0.25 | 1.588 | 0.728 | 62.74 | 12.2 |
| 8.6 | 1.55 | 1.78 | 1.60 | 0.10 | 0.07 | 0.09 | 2.20 | 1.85 | 2.05 | -0.26 | -0.24 | -0.11 | 1.459 | 0.698 | 60.83 | 10.8 |
| 8.7 | 1.73 | 2.11 | 1.86 | -0.06 | 0.05 | 0.20 | 2.30 | 2.00 | 1.84 | -0.25 | -0.27 | -0.08 | 1.531 | 0.668 | 58.86 | 10.7 |
| 8.8 | 1.35 | 1.79 | 1.60 | 0.10 | 0.22 | 0.22 | 2.06 | 1.77 | 1.73 | -0.28 | -0.23 | -0.02 | 1.416 | 0.654 | 58.35 | 9.9 |
| 8.9 | 1.34 | 1.89 | 1.76 | 0.24 | 0.13 | 0.09 | 2.10 | 2.22 | 1.75 | -0.41 | -0.01 | 0.11 | 1.464 | 0.692 | 62.41 | 10.8 |
| 9.0 | 1.46 | 1.63 | 1.72 | 0.21 | 0.05 | 0.15 | 1.64 | 1.87 | 1.79 | -0.07 | -0.06 | 0.07 | 1.412 | 0.626 | 57.09 | 9.1 |
| 9.1 | 1.56 | 1.58 | 1.63 | 0.16 | 0.05 | 0.06 | 1.88 | 2.05 | 1.71 | -0.22 | -0.07 | 0.18 | 1.424 | 0.660 | 60.83 | 9.8 |
| 9.2 | 1.46 | 1.38 | 1.55 | 0.44 | 0.11 | 0.05 | 1.83 | 1.97 | 1.65 | -0.22 | -0.13 | 0.21 | 1.378 | 0.659 | 61.49 | 9.9 |
| 9.3 | 1.48 | 1.36 | 1.57 | 0.30 | 0.14 | -0.08 | 1.92 | 1.73 | 1.56 | 0.04 | 0.04 | 0.24 | 1.368 | 0.635 | 59.84 | 9.2 |
| 9.4 | 1.50 | 1.45 | 1.60 | 0.32 | 0.04 | -0.14 | 1.66 | 1.65 | 1.41 | 0.10 | -0.03 | 0.08 | 1.361 | 0.578 | 55.11 | 8.1 |
| 9.5 | 1.40 | 1.42 | 1.68 | 0.20 | 0.09 | -0.06 | 1.83 | 1.55 | 1.46 | 0.20 | -0.09 | 0.02 | 1.360 | 0.593 | 57.10 | 8.2 |
| 9.6 | 1.32 | 1.47 | 1.74 | 0.11 | 0.12 | -0.08 | 1.69 | 1.58 | 1.55 | 0.16 | 0.01 | 0.08 | 1.363 | 0.589 | 57.34 | 8.2 |
| 9.7 | 1.47 | 1.52 | 1.69 | 0.08 | 0.06 | -0.16 | 1.42 | 1.49 | 1.52 | 0.17 | 0.03 | 0.06 | 1.362 | 0.543 | 53.36 | 7.3 |
| 9.8 | 1.47 | 1.53 | 1.63 | 0.03 | 0.03 | -0.10 | 1.69 | 1.60 | 1.60 | 0.14 | 0.01 | 0.03 | 1.376 | 0.593 | 58.86 | 8.2 |
| 9.9 | 1.54 | 1.54 | 1.77 | 0.00 | -0.03 | -0.10 | 1.62 | 1.44 | 1.46 | 0.17 | -0.04 | -0.08 | 1.383 | 0.546 | 54.75 | 7.5 |
| 10.0 | 1.45 | 1.54 | 1.63 | -0.06 | 0.08 | -0.07 | 1.61 | 1.53 | 1.50 | 0.08 | -0.05 | -0.07 | 1.364 | 0.567 | 57.44 | 7.7 |
| 10.1 | 1.54 | 1.55 | 1.68 | 0.10 | 0.13 | -0.04 | 1.56 | 1.50 | 1.50 | 0.12 | -0.05 | -0.07 | 1.376 | 0.552 | 56.51 | 7.5 |
| 10.2 | 1.35 | 1.53 | 1.66 | -0.07 | 0.12 | 0.07 | 1.62 | 1.48 | 1.53 | 0.13 | -0.04 | -0.01 | 1.356 | 0.570 | 58.93 | 7.8 |
| 10.3 | 1.47 | 1.54 | 1.73 | -0.05 | 0.15 | -0.01 | 1.57 | 1.49 | 1.47 | 0.12 | 0.06 | 0.04 | 1.372 | 0.550 | 57.47 | 7.5 |
| 10.4 | 1.39 | 1.54 | 1.73 | -0.08 | 0.13 | -0.08 | 1.45 | 1.42 | 1.49 | 0.06 | 0.09 | 0.04 | 1.357 | 0.535 | 56.42 | 7.1 |
| 10.5 | 1.46 | 1.55 | 1.74 | -0.11 | 0.05 | -0.11 | 1.43 | 1.49 | 1.51 | 0.07 | 0.09 | -0.01 | 1.369 | 0.539 | 57.34 | 7.3 |
| 10.6 | 1.50 | 1.56 | 1.68 | -0.09 | 0.05 | -0.07 | 1.47 | 1.42 | 1.56 | 0.03 | 0.09 | -0.04 | 1.370 | 0.541 | 58.14 | 7.3 |
| 10.7 | 1.44 | 1.54 | 1.67 | -0.14 | -0.02 | -0.08 | 1.49 | 1.49 | 1.52 | 0.02 | 0.10 | -0.07 | 1.362 | 0.550 | 59.66 | 7.4 |
| 10.8 | 1.55 | 1.63 | 1.77 | -0.10 | -0.02 | -0.02 | 1.49 | 1.49 | 1.55 | -0.03 | 0.04 | -0.09 | 1.393 | 0.542 | 59.29 | 7.5 |
| 10.9 | 1.37 | 1.48 | 1.62 | -0.11 | 0.01 | -0.03 | 1.54 | 1.52 | 1.58 | 0.02 | 0.03 | -0.06 | 1.349 | 0.572 | 63.22 | 7.7 |
| 11.0 | 1.49 | 1.51 | 1.72 | -0.08 | 0.02 | 0.00 | 1.41 | 1.47 | 1.54 | -0.05 | 0.00 | -0.07 | 1.365 | 0.539 | 60.06 | 7.2 |
| 11.1 | 1.47 | 1.41 | 1.61 | -0.03 | 0.10 | 0.04 | 1.52 | 1.56 | 1.72 | -0.03 | 0.04 | -0.05 | 1.358 | 0.589 | 66.27 | 8.1 |
| 11.2 | 1.53 | 1.45 | 1.66 | -0.13 | 0.08 | 0.04 | 1.38 | 1.37 | 1.58 | -0.04 | 0.11 | -0.04 | 1.352 | 0.534 | 60.58 | 7.1 |
| 11.3 | 1.56 | 1.39 | 1.49 | -0.06 | 0.02 | 0.00 | 1.58 | 1.46 | 1.67 | -0.07 | 0.03 | 0.02 | 1.349 | 0.582 | 66.61 | 7.9 |
| 11.4 | 1.52 | 1.49 | 1.63 | -0.11 | 0.08 | -0.06 | 1.58 | 1.33 | 1.51 | -0.06 | 0.11 | -0.04 | 1.356 | 0.543 | 62.70 | 7.2 |
| 11.5 | 1.44 | 1.43 | 1.43 | -0.07 | -0.02 | 0.02 | 1.57 | 1.43 | 1.67 | -0.13 | 0.13 | -0.08 | 1.332 | 0.584 | 68.10 | 7.8 |
| 11.6 | 1.39 | 1.47 | 1.57 | 0.05 | -0.03 | 0.03 | 1.72 | 1.44 | 1.73 | -0.13 | 0.19 | -0.09 | 1.355 | 0.601 | 70.69 | 8.3 |
| 11.7 | 1.40 | 1.50 | 1.56 | -0.03 | -0.07 | 0.06 | 1.40 | 1.32 | 1.63 | -0.02 | 0.11 | -0.09 | 1.333 | 0.543 | 64.35 | 7.1 |
| 11.8 | 1.45 | 1.48 | 1.51 | 0.01 | -0.03 | 0.08 | 1.50 | 1.36 | 1.66 | -0.09 | 0.11 | -0.02 | 1.341 | 0.562 | 67.23 | 7.5 |
| 11.9 | 1.41 | 1.61 | 1.47 | 0.03 | -0.17 | 0.07 | 1.55 | 1.34 | 1.66 | -0.10 | 0.08 | -0.03 | 1.346 | 0.563 | 67.91 | 7.6 |
| 12.0 | 1.36 | 1.62 | 1.48 | -0.03 | -0.07 | 0.06 | 1.52 | 1.42 | 1.70 | -0.06 | 0.00 | -0.02 | 1.348 | 0.575 | 69.88 | 7.8 |
| 12.1 | 1.39 | 1.61 | 1.36 | 0.00 | -0.05 | 0.06 | 1.59 | 1.64 | 1.71 | -0.10 | 0.03 | 0.03 | 1.352 | 0.610 | 74.76 | 8.4 |
| 12.2 | 1.30 | 1.52 | 1.39 | 0.07 | -0.03 | 0.08 | 1.46 | 1.50 | 1.56 | -0.06 | -0.01 | 0.00 | 1.316 | 0.572 | 70.71 | 7.5 |
| 12.3 | 1.37 | 1.48 | 1.29 | -0.02 | -0.07 | 0.04 | 1.45 | 1.50 | 1.59 | -0.08 | 0.03 | 0.01 | 1.309 | 0.577 | 71.96 | 7.6 |
| 12.4 | 1.31 | 1.38 | 1.24 | 0.05 | -0.04 | 0.04 | 1.51 | 1.56 | 1.55 | -0.06 | -0.02 | 0.02 | 1.291 | 0.596 | 74.95 | 7.9 |
| 12.5 | 1.29 | 1.28 | 1.35 | 0.09 | 0.03 | 0.06 | 1.60 | 1.58 | 1.63 | -0.07 | 0.04 | 0.05 | 1.298 | 0.618 | 78.24 | 8.3 |
| 12.6 | 1.32 | 1.43 | 1.36 | -0.01 | -0.06 | 0.03 | 1.51 | 1.48 | 1.52 | -0.04 | 0.10 | 0.08 | 1.303 | 0.577 | 73.66 | 7.6 |
| 12.7 | 1.29 | 1.26 | 1.29 | 0.06 | -0.16 | 0.00 | 1.48 | 1.49 | 1.54 | -0.11 | 0.07 | 0.03 | 1.276 | 0.588 | 75.71 | 7.7 |
| 12.8 | 1.22 | 1.35 | 1.38 | 0.09 | -0.17 | 0.02 | 1.54 | 1.47 | 1.59 | -0.12 | -0.06 | 0.00 | 1.291 | 0.593 | 76.89 | 7.9 |
| 12.9 | 1.18 | 1.23 | 1.24 | 0.14 | -0.03 | 0.06 | 1.50 | 1.48 | 1.54 | -0.06 | -0.10 | 0.03 | 1.256 | 0.599 | 78.37 | 7.8 |
| 13.0 | 1.23 | 1.36 | 1.33 | 0.10 | -0.08 | 0.05 | 1.58 | 1.42 | 1.56 | -0.01 | -0.01 | 0.01 | 1.286 | 0.591 | 77.81 | 7.8 |
| 13.1 | 1.20 | 1.34 | 1.30 | 0.09 | -0.03 | 0.05 | 1.43 | 1.42 | 1.54 | 0.04 | -0.05 | 0.04 | 1.269 | 0.576 | 76.54 | 7.4 |
| 13.2 | 1.16 | 1.35 | 1.18 | 0.08 | -0.04 | -0.03 | 1.44 | 1.45 | 1.58 | 0.05 | -0.07 | 0.07 | 1.257 | 0.592 | 79.21 | 7.7 |
| 13.3 | 1.22 | 1.38 | 1.26 | 0.00 | 0.01 | -0.02 | 1.49 | 1.49 | 1.59 | 0.02 | 0.00 | -0.01 | 1.281 | 0.595 | 80.26 | 7.8 |
| 13.4 | 1.25 | 1.35 | 1.28 | 0.05 | -0.08 | 0.09 | 1.37 | 1.45 | 1.50 | -0.02 | -0.01 | 0.02 | 1.271 | 0.566 | 76.88 | 7.2 |
| 13.5 | 1.20 | 1.31 | 1.17 | 0.08 | -0.08 | 0.06 | 1.38 | 1.47 | 1.51 | -0.02 | -0.08 | 0.08 | 1.251 | 0.581 | 79.48 | 7.4 |
| 13.6 | 1.19 | 1.22 | 1.23 | 0.11 | -0.03 | 0.01 | 1.43 | 1.47 | 1.51 | -0.01 | -0.11 | 0.08 | 1.249 | 0.589 | 81.15 | 7.6 |
| 13.7 | 1.18 | 1.27 | 1.14 | 0.08 | -0.01 | 0.06 | 1.40 | 1.42 | 1.51 | 0.10 | -0.12 | 0.04 | 1.240 | 0.582 | 80.81 | 7.4 |
| 13.8 | 1.16 | 1.32 | 1.26 | 0.02 | 0.04 | 0.05 | 1.40 | 1.38 | 1.45 | 0.05 | -0.06 | 0.10 | 1.250 | 0.563 | 78.74 | 7.1 |
| 14.0 | 1.14 | 1.22 | 1.16 | 0.00 | -0.02 | 0.03 | 1.50 | 1.51 | 1.60 | 0.04 | -0.04 | 0.07 | 1.248 | 0.616 | 87.45 | 8.1 |
| 14.5 | 1.07 | 1.14 | 1.10 | 0.00 | 0.06 | -0.01 | 1.30 | 1.36 | 1.45 | 0.03 | -0.04 | 0.08 | 1.196 | 0.572 | 84.12 | 7.1 |
| 15.0 | 0.95 | 1.05 | 0.92 | 0.05 | -0.01 | -0.06 | 1.31 | 1.37 | 1.60 | 0.02 | 0.06 | 0.05 | 1.163 | 0.614 | 93.33 | 8.0 |
| 15.5 | 1.03 | 1.03 | 0.91 | 0.00 | 0.01 | -0.06 | 1.22 | 1.32 | 1.39 | -0.02 | -0.01 | 0.04 | 1.148 | 0.571 | 89.75 | 7.1 |
| 16.0 | 1.14 | 1.08 | 0.88 | 0.05 | -0.01 | -0.07 | 1.24 | 1.39 | 1.31 | 0.04 | 0.03 | -0.02 | 1.162 | 0.566 | 91.74 | 7.0 |
| 16.5 | 1.01 | 0.93 | 0.98 | 0.05 | -0.02 | -0.01 | 1.20 | 1.26 | 1.23 | 0.00 | 0.01 | 0.04 | 1.126 | 0.546 | 91.29 | 6.5 |
| 17.0 | 0.95 | 0.91 | 0.84 | 0.08 | -0.03 | -0.03 | 1.26 | 1.34 | 1.29 | 0.02 | 0.00 | 0.01 | 1.113 | 0.582 | 100.33 | 7.4 |
| 17.5 | 0.94 | 0.89 | 0.94 | 0.00 | 0.01 | -0.10 | 1.29 | 1.29 | 1.23 | 0.03 | 0.02 | 0.01 | 1.116 | 0.569 | 100.85 | 7.1 |
| 18.0 | 0.96 | 0.79 | 0.89 | 0.03 | 0.00 | -0.05 | 1.29 | 1.27 | 1.23 | 0.01 | 0.01 | -0.04 | 1.101 | 0.575 | 104.85 | 7.2 |
| 18.5 | 0.87 | 0.75 | 0.82 | -0.02 | 0.01 | 0.00 | 1.37 | 1.28 | 1.22 | 0.01 | -0.02 | -0.05 | 1.081 | 0.597 | 111.90 | 7.7 |
| 19.0 | 0.69 | 0.73 | 0.72 | 0.01 | 0.02 | 0.02 | 1.31 | 1.22 | 1.20 | 0.04 | -0.01 | -0.01 | 1.036 | 0.601 | 115.72 | 8.0 |
| 19.5 | 0.64 | 0.61 | 0.63 | -0.04 | 0.02 | 0.00 | 1.31 | 1.25 | 1.21 | 0.02 | -0.02 | -0.01 | 1.008 | 0.624 | 123.31 | 8.8 |
| 20.0 | 0.55 | 0.54 | 0.65 | -0.05 | 0.01 | 0.03 | 1.26 | 1.21 | 1.16 | 0.00 | 0.01 | -0.04 | 0.980 | 0.618 | 125.20 | 8.9 |
| 20.5 | 0.53 | 0.49 | 0.58 | -0.02 | 0.00 | 0.06 | 1.15 | 1.10 | 1.14 | 0.03 | 0.00 | 0.00 | 0.945 | 0.599 | 124.56 | 8.8 |
| 21.0 | 0.44 | 0.52 | 0.46 | -0.02 | 0.01 | 0.03 | 1.09 | 1.11 | 1.10 | 0.00 | -0.01 | 0.00 | 0.914 | 0.601 | 127.95 | 9.2 |
| 21.5 | 0.46 | 0.46 | 0.45 | 0.00 | 0.02 | -0.01 | 1.02 | 1.03 | 1.06 | -0.02 | 0.01 | 0.02 | 0.891 | 0.581 | 126.69 | 8.9 |
| 22.0 | 0.38 | 0.36 | 0.37 | -0.04 | -0.01 | 0.00 | 0.89 | 0.98 | 0.95 | -0.02 | 0.00 | 0.02 | 0.829 | 0.567 | 126.41 | 9.6 |
| 22.5 | 0.38 | 0.31 | 0.33 | -0.01 | 0.00 | -0.01 | 0.85 | 0.83 | 0.85 | -0.02 | 0.00 | -0.01 | 0.791 | 0.533 | 121.58 | 9.4 |
| 23.0 | 0.37 | 0.32 | 0.33 | -0.01 | -0.02 | 0.00 | 0.79 | 0.77 | 0.84 | 0.00 | 0.01 | 0.00 | 0.777 | 0.513 | 119.67 | 9.2 |
| 23.5 | 0.37 | 0.33 | 0.32 | 0.01 | -0.02 | 0.00 | 0.75 | 0.69 | 0.71 | -0.01 | -0.01 | 0.01 | 0.753 | 0.475 | 113.08 | 8.7 |
| 24.0 | 0.36 | 0.37 | 0.35 | 0.00 | 0.02 | 0.01 | 0.70 | 0.67 | 0.66 | -0.03 | 0.00 | -0.02 | 0.751 | 0.453 | 110.26 | 8.2 |
| 24.5 | 0.38 | 0.42 | 0.39 | 0.02 | 0.00 | 0.02 | 0.62 | 0.60 | 0.62 | 0.00 | 0.03 | 0.01 | 0.752 | 0.410 | 101.69 | 7.1 |
| 25.0 | 0.46 | 0.44 | 0.45 | 0.02 | -0.02 | -0.01 | 0.63 | 0.62 | 0.59 | 0.00 | 0.01 | 0.00 | 0.777 | 0.396 | 100.38 | 6.2 |

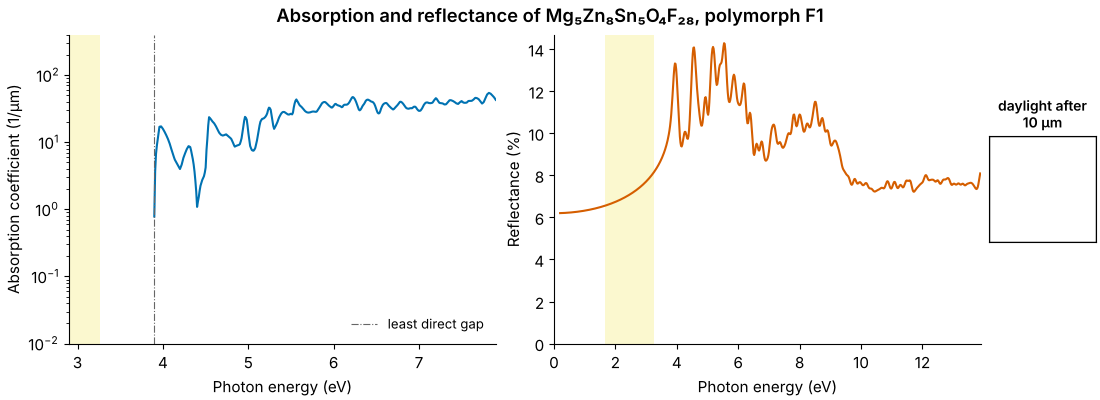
The absorption coefficient of the mean permittivity (left), and the reflectance face on as a mean over polarisations, smoothed by 0.05 eV (middle), moved up by 0.68 eV to HSE06's gap. Yellow marks the visible range. The square is the colour of daylight after 10 µm of the crystal, with no loss to reflection.

Daylight that has passed 10 µm of the crystal has the CIELAB coordinates L* 100, a* 0, b* 0, which is colourless. With no shift it has L* 100, a* 0, b* 0, which is colourless. Daylight and the eye are the CIE's standards, D65 and the observer of 1931. Excitons, which are left out, absorb below the gap, and so could colour it.

These are the most prominent peaks of the mean ε₂ between bands below 14 eV, after smoothing by 0.1 eV. The shares are those of the transitions within 0.25 eV of each, by the shells on which they start and end.

| Energy (eV) | ε₂ | Largest shares |
| --- | --- | --- |
| 4.02 | 0.91 | O p → Sn p 17%, Sn s → Sn p 11% and Sn p → Sn p 9% |
| 4.62 | 1.17 | O p → Sn p 15%, Sn s → Sn p 12% and F p → Sn p 9% |
| 5.56 | 2.12 | O p → Sn p 12%, F p → Sn p 11% and Sn s → Sn p 10% |
| 8.50 | 2.10 | F p → Sn p 19%, F p → F p 9% and F p → Zn s 8% |

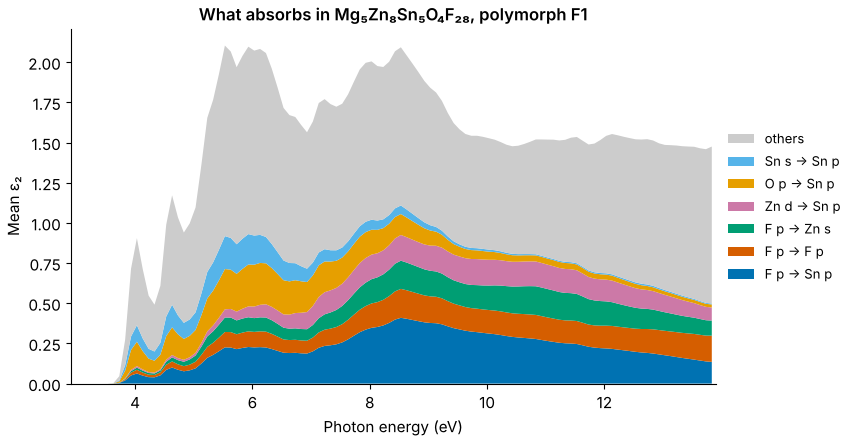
The mean ε₂, moved up by 0.68 eV to HSE06's gap, smoothed by 0.1 eV and split by the shells on which its transitions start and end. The shares are those at the coarser mesh's points, by the states' weights in the atoms' spheres.

#### Energy loss and films

A fast electron loses energy in proportion to −Im(1/ε), which peaks at a plasmon, where ε₁ passes through zero. A peak at which ε₁ stays far from zero comes from transitions between bands, and the main plasmon can lie above the range shown. Local fields, which are left out, move such peaks, and transitions above 30 eV count here only by their static part. The curve is highest near the end of its range, and isn't reliable there, since local fields can damp such a rise strongly and the calculated bands are running out.

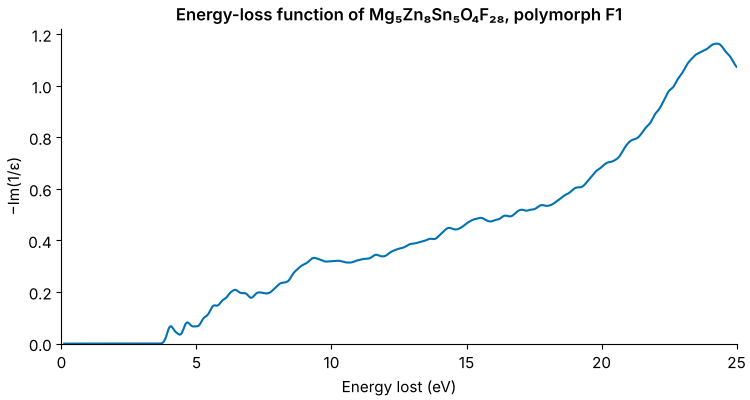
The loss function of the mean permittivity, as fast electrons would see it at small angles, moved up by 0.68 eV to HSE06's gap, smoothed by 0.1 eV.

A free-standing film of thickness d passes the share |(1 − r²) e^(iδ) / (1 − r² e^(2iδ))|² of the light, with r = (√ε − 1)/(√ε + 1) and δ = 2π √ε d/λ. The table gives it in %, for the mean permittivity.

| Wavelength (nm) | 50 nm | 200 nm | 1000 nm |
| --- | --- | --- | --- |
| 193 | 11.8 | 0.0 | 0.0 |
| 248 | 42.7 | 4.9 | 0.0 |
| 355 | 70.4 | 97.8 | 73.7 |
| 405 | 73.9 | 84.8 | 85.8 |
| 486 | 78.8 | 76.1 | 95.4 |
| 589 | 83.7 | 93.3 | 89.7 |
| 656 | 86.1 | 99.6 | 92.5 |
| 1064 | 93.9 | 80.3 | 94.5 |
| 1550 | 97.0 | 78.6 | 94.3 |
| 2500 | 98.8 | 86.5 | 82.5 |

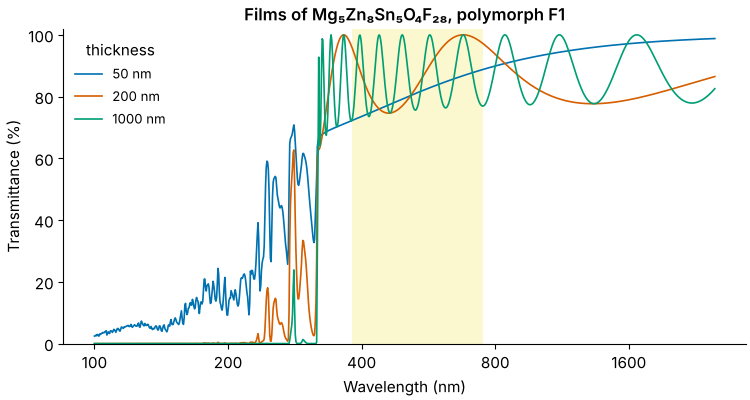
The transmittance of free-standing films of fine grains, with their interference fringes, moved up by 0.68 eV to HSE06's gap. Yellow marks the visible range.

#### Refractive index

Under the gap the principal indices are the roots of the tensor's eigenvalues, and the birefringence is the greatest less the least. The lattice's part, which lowers the index in the infrared, is left out.

| Wavelength (nm) | Least | Middle | Greatest | Mean | Birefringence |
| --- | --- | --- | --- | --- | --- |
| 355 | 1.776 | 1.784 | 1.957 | 1.839 | 0.181 |
| 405 | 1.731 | 1.742 | 1.850 | 1.774 | 0.118 |
| 486 | 1.697 | 1.708 | 1.786 | 1.731 | 0.089 |
| 589 | 1.677 | 1.687 | 1.753 | 1.706 | 0.076 |
| 656 | 1.669 | 1.679 | 1.740 | 1.696 | 0.071 |
| 1064 | 1.651 | 1.661 | 1.713 | 1.675 | 0.062 |
| 1550 | 1.645 | 1.655 | 1.705 | 1.668 | 0.060 |
| 2500 | 1.642 | 1.652 | 1.700 | 1.665 | 0.058 |
| 5000 | 1.641 | 1.651 | 1.699 | 1.663 | 0.058 |

The Abbe number is (n₅₈₉ − 1)/(n₄₈₆ − n₆₅₆) = 0.7055/0.03435 = 21. Infrared phonons and excitons, which are missing, would both lower it.

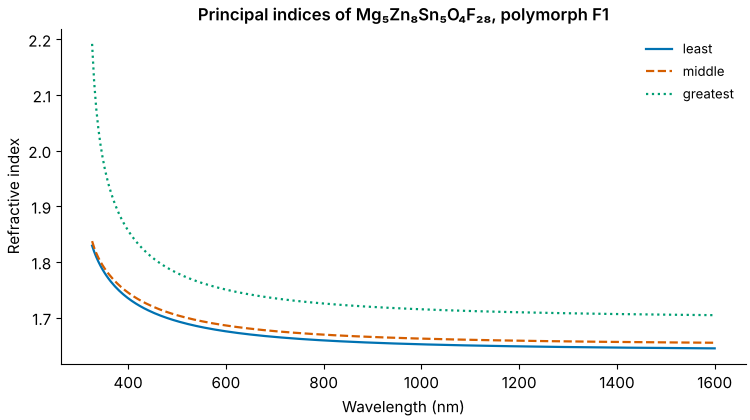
The three principal refractive indices where the crystal doesn't absorb by direct transitions, moved up by 0.68 eV to HSE06's gap. The lattice's part is left out.

Up to 2.92 eV the mean permittivity fits Sellmeier's form n² = 1.9636 + 0.8021 λ²/(λ² − 0.05289), with λ in µm, and misses by 3.2e-04 as a root mean square. From it come the group index, n − λ dn/dλ, and the dispersion of the group velocity, λ³/(2πc²) d²n/dλ². The lattice's part, which turns the dispersion negative in the infrared, is left out.

| Wavelength (nm) | Index | Group index | Dispersion (fs²/mm) |
| --- | --- | --- | --- |
| 486 | 1.731 | 1.903 | 601 |
| 589 | 1.706 | 1.806 | 381 |
| 656 | 1.696 | 1.772 | 309 |
| 1064 | 1.675 | 1.699 | 148 |
| 1550 | 1.668 | 1.680 | 94 |
| 2500 | 1.665 | 1.669 | 56 |

#### Excitons

The gap is indirect, so this is the exciton between the two band edges, and not the one that light makes directly. The band structure's run gave the edges' curvatures along x, y and z, as inverse masses in units of the free electron's: 0.115, 0.052, 0.031 for holes and 1.024, 0.672, 0.761 for electrons. Their means are 0.066 and 0.819, so the reduced mass is μ = 1/(0.066 + 0.819) = 1.130. With the electronic permittivity ε = 2.77, the hydrogen model binds an exciton by 13.606 eV × μ/ε² = 2010 meV, at a radius of 0.529 Å × ε/μ = 1.3 Å. That radius is under 8 Å, the least at which the model is trusted here, so the number only says that the exciton is tightly bound.

#### As a solar absorber

A film of thickness d with a mirror behind it absorbs the share 1 − exp(−2αd) of each energy in the standard spectrum AM1.5G (ASTM G173, 1000 W/m²), which gives its short-circuit current J. Its dark current is taken as the emission of a perfect absorber with its gap of 3.8927 eV, without spin–orbit coupling, at 300 K: J₀ = 2πq (kT)³ (x² + 2x + 2) exp(−x)/(h³c²) = 2.53e-59 mA/cm², with q the electron's charge and x the gap over kT. So a weak edge lowers the current, and isn't allowed to raise the open-circuit voltage, V = kT ln(J/J₀ + 1)/q. The efficiency is the greatest power on the diode's curve, J × V × the fill factor, over the sunlight's. All the sunlight above the gap would give 0.0 mA/cm² and 0.1%, which is Shockley and Queisser's limit. Defects, reflection and transport are left out.

| Thickness (nm) | J (mA/cm²) | Share of the light above the gap (%) | V (V) | Fill factor | Efficiency (%) |
| --- | --- | --- | --- | --- | --- |
| 50 | 0.02 | 56 | 3.384 | 0.955 | 0.1 |
| 100 | 0.02 | 74 | 3.391 | 0.955 | 0.1 |
| 200 | 0.03 | 84 | 3.394 | 0.956 | 0.1 |
| 500 | 0.03 | 89 | 3.395 | 0.956 | 0.1 |
| 1000 | 0.03 | 90 | 3.396 | 0.956 | 0.1 |
| 2000 | 0.03 | 91 | 3.396 | 0.956 | 0.1 |
| 5000 | 0.03 | 91 | 3.396 | 0.956 | 0.1 |

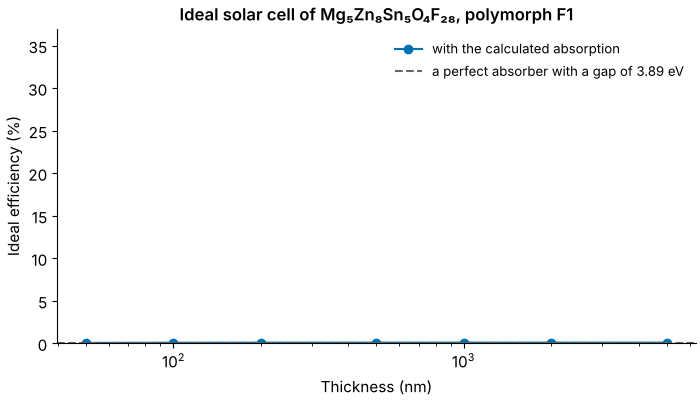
An ideal solar cell's efficiency against the film's thickness, with two passes of the light and a perfect absorber's dark current.

#### Error bars

Each value was found again from the coarser mesh's spectrum, and with the gap raised by its own error bar. Its error bar is the root of the sum of the two changes' squares. That covers the sampling of the Brillouin zone alone, and not along a₃, where both meshes have the same count. The last column has each value with r²SCAN+rVV10's own gap, and so shows how much it hangs on the functional. Neither covers excitons, local fields or the lattice's motion.

|  | Finer mesh | Coarser mesh | Gap raised by its error bar | ± | With no shift |
| --- | --- | --- | --- | --- | --- |
| Mean electronic permittivity after the shift | 2.765 | 2.766 | 2.749 | 0.016 | 2.916 |
| Least principal permittivity | 2.690 | 2.690 | 2.675 | 0.015 | 2.827 |
| Greatest principal permittivity | 2.883 | 2.885 | 2.864 | 0.019 | 3.058 |
| Mean index at 589 nm | 1.7055 | 1.7058 | 1.6988 | 0.0068 | 1.7718 |
| Birefringence at 589 nm without local fields | 0.0758 | 0.0768 | 0.0736 | 0.0024 | 0.1024 |
| Abbe number | 20.5 | 20.5 | 21.5 | 0.9 | 13.0 |
| Energy at which absorption first reaches 1 per µm (eV) | 3.901 | 3.921 | 3.983 | 0.085 | 3.221 |
| Absorption 0.5 eV above the least direct gap (1/µm) | 1.12 | 1.33 | 1.36 | 0.32 | 0.94 |
| Absorption 1 eV above the least direct gap (1/µm) | 9.21 | 15.72 | 9.55 | 6.52 | 7.87 |
| Ideal solar efficiency of a 500 nm film (%) | 0.09 | 0.07 | 0.02 | 0.07 | 2.62 |
| Ideal solar efficiency of a 2 µm film (%) | 0.09 | 0.07 | 0.02 | 0.07 | 2.71 |
| Solar limit of a perfect absorber with the same gap (%) | 0.10 | 0.10 | 0.03 | 0.07 | 2.75 |
| Reflectance at 589 nm (%) | 6.80 | 6.81 | 6.71 | 0.10 | 7.76 |

The error bar of HSE06's gaps is the 0.0831 eV between its two meshes, and covers the mesh alone.

#### Limits

The shift rests on HSE06. Another hybrid can give another gap, which the error bars don't cover.

The exciton's radius is too small for the hydrogen model, so its binding is only a rough size.

Local fields differ between the axes, so they can change the birefringence by far more than its error bar here. A self-consistent response to a field includes them, and this spectrum doesn't.



Further known sources of error: the limited number of empty bands.

## Carrier masses, polarons and mobility of Mg5Zn8Sn5O4F28 (F1)

The bands are VASP's, in r²SCAN, with a Hubbard U where the polymorph has one.

The values are those of state F1-1, which stands for the polymorph.

### The bands

The cell, in Å, is the one relaxed in r²SCAN+rVV10, with 50 atoms. Tensors below are in its Cartesian frame, directions in square brackets are the nearest short multiples of its vectors, within 8°, and k-points are fractions of its reciprocal vectors.

```
    6.4601    -0.0168    -0.0113
    0.9391     9.9458    -0.0155
    0.0792     3.4514     9.8983
```

The density was found in r²SCAN without spin–orbit coupling, in VASP, with plane waves to 500 eV on a 4×3×3 mesh. rVV10, which serves the forces, is left out.

VASP printed these iterations, with the energy, its change and the residuals:

```
       N       E                     dE             d eps       ncg     rms          rms(c)
DAV:   1    -0.461917104833E+03   -0.46192E+03   -0.70552E+00 15968   0.313E+01    0.234E+00
DAV:   2    -0.461926793133E+03   -0.96883E-02   -0.19283E+00 13536   0.280E+01    0.130E+00
DAV:   3    -0.462031747526E+03   -0.10495E+00   -0.14988E+00 15392   0.144E+01    0.943E-01
DAV:   4    -0.462082508899E+03   -0.50761E-01   -0.56771E-01 16960   0.668E+00    0.657E-01
DAV:   5    -0.462091225272E+03   -0.87164E-02   -0.11570E-01 18048   0.342E+00    0.481E-01
DAV:   6    -0.462089346036E+03    0.18792E-02   -0.28862E-02 13456   0.258E+00    0.178E-01
DAV:   7    -0.462090050120E+03   -0.70408E-03   -0.96633E-03 12912   0.159E+00    0.825E-02
DAV:   8    -0.462091054596E+03   -0.10045E-02   -0.12050E-02 15824   0.593E-01    0.108E-01
DAV:   9    -0.462090995841E+03    0.58755E-04   -0.14552E-03 13560   0.437E-01    0.451E-02
DAV:  10    -0.462090764981E+03    0.23086E-03   -0.31928E-04  8640   0.200E-01    0.192E-02
DAV:  11    -0.462090598608E+03    0.16637E-03   -0.15313E-04  7072   0.240E-01    0.839E-03
DAV:  12    -0.462090555279E+03    0.43329E-04   -0.90513E-05  6696   0.126E-01    0.104E-02
DAV:  13    -0.462090588440E+03   -0.33161E-04   -0.89013E-05  6664   0.149E-01    0.743E-03
DAV:  14    -0.462090598265E+03   -0.98254E-05   -0.54297E-05  6376   0.101E-01
   1 F= -.46209060E+03 E0= -.46209060E+03  d E =-.613213E-22
```

Transport needs the bands' slopes within a few kT of each edge, which a uniform mesh smooths over where a valley is narrow. So the levels were found on a 6×6×4 mesh, and its spacing was then halved, up to three times, wherever a band bends sharply near an edge. That gave 167 distinct k-points, 76 of them on the uniform mesh. 3 valence and 6 conduction bands come within 1.2 eV of the edges, and BoltzTraP2 fitted each by a Fourier series that reaches 104 Å in real space. The density, the levels and the fit took 16407 s on 16 CPUs (Intel Xeon @ 2.80GHz).

These are the levels in eV that VASP returned at the 160 k-points that come nearest to either edge, with the nearest first. V1 is the highest valence level and C1 the lowest conduction level.

| k | V3 | V2 | V1 | C1 | C2 | C3 |
| --- | --- | --- | --- | --- | --- | --- |
| (0.5, 0.5, 0) | 1.8027 | 1.9812 | 2.6417 | 5.8609 | 6.3490 | 6.6077 |
| (0.5, 0, 0) | 1.7907 | 1.9786 | 2.6502 | 6.0545 | 6.2759 | 6.6120 |
| (0.5, 0.167, 0) | 1.7936 | 1.9793 | 2.6481 | 5.9967 | 6.2861 | 6.6111 |
| (0.5, 0, 0.25) | 1.7639 | 2.0052 | 2.6478 | 6.0868 | 6.1245 | 6.5103 |
| (0.5, 0, 0.375) | 1.7471 | 2.0213 | 2.6461 | 5.9838 | 6.1817 | 6.4821 |
| (0.5, 0.167, −0.25) | 1.7664 | 2.0061 | 2.6459 | 6.0230 | 6.1113 | 6.5282 |
| (0.5, 0.167, 0.25) | 1.7692 | 2.0033 | 2.6458 | 6.0777 | 6.1346 | 6.5067 |
| (0.5, 0.083, −0.375) | 1.7477 | 2.0215 | 2.6456 | 5.9817 | 6.1510 | 6.4984 |
| (0.5, 0, 0.5) | 1.7404 | 2.0275 | 2.6453 | 5.9445 | 6.2166 | 6.4586 |
| (0.417, 0, −0.375) | 1.7297 | 2.0275 | 2.6449 | 5.9746 | 6.2232 | 6.4326 |
| (0.5, 0.083, 0.5) | 1.7417 | 2.0272 | 2.6448 | 5.9441 | 6.2137 | 6.4490 |
| (0.417, 0, 0.5) | 1.7297 | 2.0317 | 2.6440 | 5.9385 | 6.2465 | 6.4501 |
| (0.5, 0.333, 0) | 1.7996 | 1.9805 | 2.6438 | 5.9017 | 6.3210 | 6.6156 |
| (0.5, 0.167, 0.5) | 1.7451 | 2.0263 | 2.6435 | 5.9415 | 6.2076 | 6.4237 |
| (0.333, 0.167, −0.25) | 1.7197 | 2.0222 | 2.6434 | 6.0131 | 6.2441 | 6.4425 |
| (0.417, −0.083, 0.375) | 1.7434 | 2.0230 | 2.6425 | 5.9791 | 6.1732 | 6.5325 |
| (0.333, 0.167, 0.5) | 1.7047 | 2.0404 | 2.6423 | 5.9244 | 6.3015 | 6.4395 |
| (0.417, −0.083, 0.5) | 1.7286 | 2.0316 | 2.6423 | 5.9426 | 6.2312 | 6.4456 |
| (0.333, 0, −0.25) | 1.7157 | 2.0223 | 2.6418 | 6.0515 | 6.2598 | 6.4290 |
| (0.5, 0.333, −0.25) | 1.7742 | 2.0053 | 2.6418 | 5.9353 | 6.1637 | 6.4695 |
| (0.333, 0.167, 0) | 1.7695 | 1.9860 | 2.6417 | 6.0726 | 6.2926 | 6.6314 |
| (0.5, 0.333, 0.25) | 1.7771 | 2.0024 | 2.6417 | 5.9743 | 6.1857 | 6.4273 |
| (0.333, 0, 0.5) | 1.6997 | 2.0425 | 2.6411 | 5.9324 | 6.3167 | 6.4069 |
| (0.333, 0, 0) | 1.7729 | 1.9833 | 2.6407 | 6.1095 | 6.3034 | 6.6367 |
| (0.333, 0.167, 0.25) | 1.7509 | 2.0086 | 2.6406 | 6.0471 | 6.2678 | 6.4366 |
| (0.333, 0, 0.25) | 1.7523 | 2.0088 | 2.6401 | 6.0435 | 6.2728 | 6.4987 |
| (0.25, 0.167, 0.5) | 1.6581 | 2.0538 | 2.6401 | 5.9321 | 6.2956 | 6.4216 |
| (0.5, 0.333, 0.5) | 1.7546 | 2.0237 | 2.6397 | 5.9224 | 6.2054 | 6.3569 |
| (0.5, 0.5, 0.25) | 1.7797 | 2.0034 | 2.6397 | 5.9128 | 6.2197 | 6.3897 |
| (0.333, 0.333, −0.25) | 1.7254 | 2.0192 | 2.6395 | 5.9651 | 6.2507 | 6.4618 |
| (0.167, 0.083, 0.5) | 1.6155 | 2.0675 | 2.6391 | 5.9455 | 6.2073 | 6.5047 |
| (0.25, 0.25, −0.375) | 1.6566 | 2.0483 | 2.6391 | 5.9574 | 6.2820 | 6.4036 |
| (0, 0, 0.5) | 1.5732 | 2.0795 | 2.6386 | 5.9540 | 6.1068 | 6.7081 |
| (0.167, 0.167, 0.5) | 1.6091 | 2.0660 | 2.6386 | 5.9415 | 6.2101 | 6.4842 |
| (0.083, 0.083, 0.5) | 1.5820 | 2.0759 | 2.6386 | 5.9509 | 6.1348 | 6.6068 |
| (0.083, 0, 0.5) | 1.5846 | 2.0766 | 2.6383 | 5.9522 | 6.1319 | 6.6436 |
| (0.25, 0.25, 0.5) | 1.6530 | 2.0522 | 2.6383 | 5.9280 | 6.2842 | 6.4154 |
| (0.167, 0.167, −0.375) | 1.6167 | 2.0609 | 2.6381 | 5.9804 | 6.2159 | 6.4821 |
| (0.167, 0, 0.5) | 1.6157 | 2.0684 | 2.6380 | 5.9456 | 6.2046 | 6.5244 |
| (0.333, 0.333, 0.5) | 1.7037 | 2.0378 | 2.6380 | 5.9157 | 6.2642 | 6.4109 |
| (0, 0.083, 0.5) | 1.5686 | 2.0788 | 2.6379 | 5.9508 | 6.1087 | 6.6848 |
| (0.25, 0.167, 0.375) | 1.6824 | 2.0416 | 2.6378 | 5.9688 | 6.3005 | 6.4406 |
| (0.5, 0.5, 0.5) | 1.7596 | 2.0224 | 2.6377 | 5.9073 | 6.2142 | 6.3197 |
| (0.083, 0.167, 0.5) | 1.5715 | 2.0742 | 2.6375 | 5.9445 | 6.1401 | 6.5715 |
| (0.333, 0.333, 0) | 1.7711 | 1.9867 | 2.6373 | 5.9944 | 6.3310 | 6.5949 |
| (0.083, 0.083, −0.375) | 1.5955 | 2.0685 | 2.6367 | 5.9920 | 6.1467 | 6.6280 |
| (0.083, −0.083, 0.5) | 1.5788 | 2.0762 | 2.6367 | 5.9481 | 6.1321 | 6.6693 |
| (0.167, 0.25, 0.5) | 1.5980 | 2.0641 | 2.6366 | 5.9355 | 6.2132 | 6.4553 |
| (0.167, 0.25, −0.375) | 1.6098 | 2.0591 | 2.6365 | 5.9740 | 6.2178 | 6.4509 |
| (0.333, −0.167, −0.25) | 1.7173 | 2.0196 | 2.6362 | 6.0732 | 6.1843 | 6.5226 |
| (0.167, 0.083, 0.375) | 1.6434 | 2.0548 | 2.6362 | 5.9800 | 6.2325 | 6.4921 |
| (0, 0.167, 0.5) | 1.5558 | 2.0772 | 2.6360 | 5.9429 | 6.1137 | 6.6381 |
| (0.083, 0.167, −0.375) | 1.5890 | 2.0678 | 2.6360 | 5.9872 | 6.1446 | 6.5921 |
| (0, 0, 0.375) | 1.5936 | 2.0693 | 2.6357 | 5.9925 | 6.1291 | 6.6788 |
| (0.333, 0.333, 0.25) | 1.7464 | 2.0098 | 2.6356 | 6.0257 | 6.2329 | 6.3624 |
| (0.333, −0.167, 0.5) | 1.6936 | 2.0418 | 2.6356 | 5.9395 | 6.2373 | 6.4668 |
| (0.333, −0.167, 0) | 1.7777 | 1.9812 | 2.6354 | 6.0663 | 6.3241 | 6.6650 |
| (0, 0.083, −0.375) | 1.5915 | 2.0699 | 2.6354 | 5.9920 | 6.1203 | 6.7034 |
| (0.25, 0.333, 0.5) | 1.6457 | 2.0508 | 2.6354 | 5.9250 | 6.2763 | 6.3744 |
| (0.083, 0, 0.375) | 1.6117 | 2.0651 | 2.6353 | 5.9892 | 6.1533 | 6.6067 |
| (0.083, 0.083, 0.375) | 1.6077 | 2.0636 | 2.6352 | 5.9859 | 6.1659 | 6.5708 |
| (0.083, 0.25, 0.5) | 1.5557 | 2.0720 | 2.6352 | 5.9362 | 6.1457 | 6.5363 |
| (0.167, 0.167, 0.375) | 1.6360 | 2.0534 | 2.6352 | 5.9763 | 6.2375 | 6.4776 |
| (0.333, −0.167, 0.25) | 1.7494 | 2.0100 | 2.6346 | 6.0374 | 6.2006 | 6.5703 |
| (0, 0.083, 0.375) | 1.5882 | 2.0677 | 2.6346 | 5.9854 | 6.1441 | 6.6272 |
| (0.167, 0.167, −0.25) | 1.6546 | 2.0400 | 2.6342 | 6.0802 | 6.2510 | 6.4755 |
| (0.333, 0.5, −0.25) | 1.7268 | 2.0164 | 2.6341 | 5.9632 | 6.2215 | 6.5351 |
| (0.083, 0.25, −0.375) | 1.5784 | 2.0660 | 2.6341 | 5.9790 | 6.1464 | 6.5503 |
| (0.083, −0.167, 0.5) | 1.5662 | 2.0747 | 2.6341 | 5.9406 | 6.1351 | 6.6222 |
| (0.083, −0.083, −0.375) | 1.5902 | 2.0668 | 2.6341 | 5.9846 | 6.1627 | 6.6137 |
| (0, 0.167, −0.375) | 1.5829 | 2.0693 | 2.6338 | 5.9844 | 6.1181 | 6.6816 |
| (0.167, 0.333, 0.5) | 1.5850 | 2.0624 | 2.6337 | 5.9303 | 6.2159 | 6.4138 |
| (0.167, 0.333, −0.375) | 1.6013 | 2.0570 | 2.6337 | 5.9679 | 6.2227 | 6.4096 |
| (0.083, 0.167, 0.375) | 1.5973 | 2.0618 | 2.6336 | 5.9768 | 6.1821 | 6.5348 |
| (0, 0.25, 0.5) | 1.5383 | 2.0749 | 2.6335 | 5.9338 | 6.1195 | 6.5878 |
| (0.25, 0.417, −0.375) | 1.6478 | 2.0448 | 2.6331 | 5.9514 | 6.2522 | 6.3766 |
| (0.167, 0.25, 0.375) | 1.6251 | 2.0522 | 2.6329 | 5.9706 | 6.2408 | 6.4512 |
| (0.25, 0.333, 0.375) | 1.6686 | 2.0406 | 2.6326 | 5.9660 | 6.2648 | 6.3728 |
| (0.167, 0, −0.25) | 1.6556 | 2.0393 | 2.6325 | 6.0838 | 6.2482 | 6.5310 |
| (0.167, −0.167, 0.5) | 1.5991 | 2.0670 | 2.6325 | 5.9375 | 6.1965 | 6.5244 |
| (0.083, 0.333, 0.5) | 1.5392 | 2.0699 | 2.6325 | 5.9291 | 6.1495 | 6.5002 |
| (0.333, 0.5, 0.5) | 1.6970 | 2.0373 | 2.6324 | 5.9213 | 6.2074 | 6.3693 |
| (0.333, −0.333, −0.25) | 1.7227 | 2.0167 | 2.6324 | 6.0252 | 6.1658 | 6.5956 |
| (0, 0.167, 0.375) | 1.5767 | 2.0656 | 2.6324 | 5.9742 | 6.1616 | 6.5676 |
| (0.25, 0.417, 0.5) | 1.6382 | 2.0500 | 2.6321 | 5.9249 | 6.2693 | 6.3298 |
| (0.333, 0.5, 0) | 1.7758 | 1.9845 | 2.6320 | 5.9602 | 6.3787 | 6.5758 |
| (0.083, −0.167, 0.375) | 1.5994 | 2.0655 | 2.6317 | 5.9758 | 6.1455 | 6.6650 |
| (0, 0.25, −0.375) | 1.5705 | 2.0679 | 2.6314 | 5.9740 | 6.1209 | 6.6350 |
| (0.083, 0.333, −0.375) | 1.5670 | 2.0638 | 2.6314 | 5.9705 | 6.1525 | 6.5030 |
| (0.083, −0.25, 0.5) | 1.5499 | 2.0726 | 2.6313 | 5.9327 | 6.1401 | 6.5516 |
| (0.333, −0.333, 0.5) | 1.6919 | 2.0393 | 2.6312 | 5.9382 | 6.1802 | 6.4381 |
| (0.083, 0.25, 0.375) | 1.5835 | 2.0600 | 2.6311 | 5.9668 | 6.1947 | 6.5012 |
| (0, 0.333, 0.5) | 1.5212 | 2.0726 | 2.6310 | 5.9265 | 6.1241 | 6.5448 |
| (0.333, −0.333, 0) | 1.7790 | 1.9817 | 2.6310 | 5.9944 | 6.3596 | 6.6173 |
| (0.167, 0, 0.25) | 1.6911 | 2.0285 | 2.6309 | 6.0667 | 6.2896 | 6.4958 |
| (0.167, 0.417, 0.5) | 1.5738 | 2.0612 | 2.6306 | 5.9275 | 6.2185 | 6.3724 |
| (0.167, 0.417, −0.375) | 1.5935 | 2.0552 | 2.6306 | 5.9644 | 6.2334 | 6.3621 |
| (0.167, 0.167, 0.25) | 1.6815 | 2.0272 | 2.6302 | 6.0714 | 6.2904 | 6.4778 |
| (0.167, 0.333, −0.25) | 1.6485 | 2.0371 | 2.6301 | 6.0649 | 6.2495 | 6.4204 |
| (0.333, 0.5, 0.25) | 1.7431 | 2.0111 | 2.6301 | 6.0070 | 6.1792 | 6.4056 |
| (0.083, 0.417, 0.5) | 1.5267 | 2.0685 | 2.6299 | 5.9248 | 6.1513 | 6.4685 |
| (0.167, 0.333, 0.375) | 1.6135 | 2.0515 | 2.6298 | 5.9659 | 6.2385 | 6.4140 |
| (0.25, −0.25, 0.5) | 1.6385 | 2.0538 | 2.6298 | 5.9356 | 6.2261 | 6.4523 |
| (0, 0.25, 0.375) | 1.5624 | 2.0635 | 2.6297 | 5.9635 | 6.1758 | 6.5137 |
| (0.333, −0.333, 0.25) | 1.7448 | 2.0112 | 2.6296 | 6.0269 | 6.1439 | 6.5412 |
| (0.167, −0.25, 0.5) | 1.5865 | 2.0652 | 2.6296 | 5.9330 | 6.1953 | 6.4722 |
| (0.25, −0.25, −0.375) | 1.6431 | 2.0473 | 2.6296 | 5.9760 | 6.2165 | 6.4599 |
| (0.25, 0.5, 0.5) | 1.6326 | 2.0501 | 2.6294 | 5.9276 | 6.2475 | 6.3243 |
| (0, 0.417, 0.5) | 1.5094 | 2.0710 | 2.6291 | 5.9224 | 6.1264 | 6.5168 |
| (0.083, −0.333, 0.5) | 1.5346 | 2.0704 | 2.6291 | 5.9267 | 6.1459 | 6.4935 |
| (0, 0, 0.25) | 1.6435 | 2.0416 | 2.6289 | 6.0974 | 6.1892 | 6.6346 |
| (0, 0.333, −0.375) | 1.5577 | 2.0658 | 2.6288 | 5.9645 | 6.1279 | 6.5817 |
| (0.083, 0.417, −0.375) | 1.5576 | 2.0618 | 2.6286 | 5.9640 | 6.1638 | 6.4551 |
| (0.083, −0.25, −0.375) | 1.5672 | 2.0624 | 2.6286 | 5.9666 | 6.1896 | 6.4708 |
| (0, 0.5, 0.5) | 1.5052 | 2.0704 | 2.6285 | 5.9211 | 6.1270 | 6.5072 |
| (0.083, 0.333, 0.375) | 1.5703 | 2.0590 | 2.6284 | 5.9594 | 6.1971 | 6.4760 |
| (0.25, −0.417, −0.375) | 1.6410 | 2.0444 | 2.6284 | 5.9642 | 6.2157 | 6.3800 |
| (0.083, 0.5, 0.5) | 1.5215 | 2.0681 | 2.6283 | 5.9231 | 6.1517 | 6.4516 |
| (0.167, 0.5, 0.5) | 1.5677 | 2.0610 | 2.6282 | 5.9268 | 6.2184 | 6.3513 |
| (0.167, −0.25, −0.375) | 1.5966 | 2.0569 | 2.6282 | 5.9720 | 6.2215 | 6.4270 |
| (0.083, −0.417, 0.5) | 1.5244 | 2.0688 | 2.6280 | 5.9236 | 6.1501 | 6.4587 |
| (0.25, −0.333, 0.5) | 1.6329 | 2.0522 | 2.6280 | 5.9343 | 6.2153 | 6.4045 |
| (0.167, 0.5, −0.375) | 1.5883 | 2.0541 | 2.6279 | 5.9635 | 6.2528 | 6.3189 |
| (0.25, −0.417, 0.5) | 1.6306 | 2.0509 | 2.6278 | 5.9312 | 6.2235 | 6.3554 |
| (0.167, −0.333, 0.5) | 1.5752 | 2.0633 | 2.6276 | 5.9296 | 6.2003 | 6.4115 |
| (0, 0.167, −0.25) | 1.6383 | 2.0438 | 2.6274 | 6.0812 | 6.1802 | 6.6410 |
| (0, 0.333, 0.375) | 1.5501 | 2.0620 | 2.6274 | 5.9562 | 6.1801 | 6.4793 |
| (0.167, −0.417, 0.5) | 1.5683 | 2.0618 | 2.6271 | 5.9276 | 6.2106 | 6.3659 |
| (0.167, 0.417, 0.375) | 1.6048 | 2.0516 | 2.6268 | 5.9633 | 6.2297 | 6.3876 |
| (0.167, −0.167, −0.25) | 1.6502 | 2.0357 | 2.6267 | 6.0784 | 6.2344 | 6.5066 |
| (0, 0.417, −0.375) | 1.5477 | 2.0638 | 2.6267 | 5.9578 | 6.1395 | 6.5318 |
| (0.25, 0.5, 0.375) | 1.6580 | 2.0414 | 2.6267 | 5.9676 | 6.2128 | 6.3587 |
| (0.083, 0.5, −0.375) | 1.5523 | 2.0604 | 2.6266 | 5.9600 | 6.1802 | 6.4161 |
| (0.083, −0.333, −0.375) | 1.5573 | 2.0608 | 2.6266 | 5.9607 | 6.1994 | 6.4179 |
| (0.167, −0.333, −0.375) | 1.5900 | 2.0551 | 2.6265 | 5.9677 | 6.2381 | 6.3605 |
| (0.083, −0.333, 0.375) | 1.5741 | 2.0627 | 2.6264 | 5.9594 | 6.1518 | 6.5629 |
| (0.167, −0.417, −0.375) | 1.5871 | 2.0540 | 2.6264 | 5.9648 | 6.2602 | 6.3114 |
| (0.167, 0.167, 0) | 1.7312 | 1.9917 | 2.6262 | 6.2161 | 6.3646 | 6.5327 |
| (0.167, −0.167, 0.25) | 1.6853 | 2.0303 | 2.6260 | 6.0450 | 6.2858 | 6.5123 |
| (0.083, 0.417, 0.375) | 1.5618 | 2.0588 | 2.6260 | 5.9556 | 6.1884 | 6.4665 |
| (0.25, −0.333, 0.375) | 1.6622 | 2.0431 | 2.6260 | 5.9674 | 6.2005 | 6.4448 |
| (0.083, −0.417, −0.375) | 1.5521 | 2.0600 | 2.6259 | 5.9586 | 6.1960 | 6.3992 |
| (0, 0.417, 0.375) | 1.5431 | 2.0616 | 2.6258 | 5.9532 | 6.1714 | 6.4730 |
| (0.167, 0, 0) | 1.7381 | 1.9887 | 2.6257 | 6.1935 | 6.3845 | 6.6156 |
| (0, 0.5, 0.375) | 1.5425 | 2.0622 | 2.6256 | 5.9541 | 6.1552 | 6.4931 |
| (0, 0.167, 0.25) | 1.6329 | 2.0382 | 2.6253 | 6.0701 | 6.2450 | 6.5188 |
| (0.167, −0.333, 0.375) | 1.6119 | 2.0547 | 2.6250 | 5.9606 | 6.2009 | 6.4674 |
| (0.083, −0.417, 0.375) | 1.5644 | 2.0608 | 2.6249 | 5.9557 | 6.1610 | 6.5102 |
| (0.167, 0.333, 0.25) | 1.6660 | 2.0279 | 2.6247 | 6.0637 | 6.2783 | 6.4136 |
| (0.083, 0.5, 0.375) | 1.5598 | 2.0594 | 2.6247 | 5.9545 | 6.1742 | 6.4774 |
| (0.167, 0.5, 0.375) | 1.6015 | 2.0522 | 2.6247 | 5.9617 | 6.2161 | 6.3890 |
| (0.167, 0.5, −0.25) | 1.6436 | 2.0336 | 2.6243 | 6.0590 | 6.2600 | 6.3619 |
| (0.167, −0.417, 0.375) | 1.6042 | 2.0533 | 2.6240 | 5.9607 | 6.2045 | 6.4189 |
| (0, 0.333, −0.25) | 1.6243 | 2.0426 | 2.6225 | 6.0521 | 6.1958 | 6.5600 |
| (0.167, −0.333, −0.25) | 1.6444 | 2.0329 | 2.6225 | 6.0673 | 6.2473 | 6.3943 |
| (0.167, 0.333, 0) | 1.7271 | 1.9930 | 2.6217 | 6.2149 | 6.3069 | 6.4979 |
| (0.167, −0.333, 0.25) | 1.6704 | 2.0309 | 2.6205 | 6.0381 | 6.2537 | 6.5080 |
| (0.167, −0.167, 0) | 1.7407 | 1.9870 | 2.6205 | 6.1724 | 6.3516 | 6.6581 |
| (0, 0.333, 0.25) | 1.6186 | 2.0371 | 2.6204 | 6.0469 | 6.2888 | 6.4095 |
| (0.167, 0.5, 0.25) | 1.6608 | 2.0296 | 2.6199 | 6.0516 | 6.2459 | 6.4261 |

BoltzTraP2 returned 2.6502 eV for the valence band's top and 5.8612 eV for the conduction band's bottom. Their difference is a gap of 3.211 eV, against 3.212 eV in the run that relaxed the cell, which had rVV10 and other settings. A semilocal gap is too narrow, and a hybrid functional widens it by mixing in exact exchange. In separate runs in our DFT code, the dielectric-dependent hybrid of r²SCAN made this state's gap 2.173 eV wider than r²SCAN did, so for transport the two sides were moved that much further apart. That matters only for carriers that heat excites across it, and leaves the masses as they are.

A series can swing between its points, so 40 further k-points beside the edges were calculated and kept out of the fit:

| k | V1 calculated | V1 fitted | C1 calculated | C1 fitted |
| --- | --- | --- | --- | --- |
| (0.329, 0.341, −0.482) | 2.6378 | 2.6378 | 5.9148 | 5.9140 |
| (0.359, 0.315, −0.487) | 2.6395 | 2.6396 | 5.9132 | 5.9133 |
| (0.349, 0.381, 0.452) | 2.6363 | 2.6363 | 5.9232 | 5.9263 |
| (0.401, 0.295, 0.412) | 2.6405 | 2.6406 | 5.9402 | 5.9503 |
| (0.495, 0.007, 0.018) | 2.6502 | 2.6502 | 6.0550 | 6.0555 |
| (−0.474, −0.019, 0.013) | 2.6500 | 2.6500 | 6.0555 | 6.0566 |
| (−0.484, 0.047, −0.048) | 2.6496 | 2.6496 | 6.0488 | 6.0550 |
| (−0.432, −0.038, −0.088) | 2.6482 | 2.6481 | 6.0763 | 6.0769 |
| (0.495, 0.007, 0.268) | 2.6475 | 2.6475 | 6.0718 | 6.0779 |
| (−0.474, −0.019, 0.263) | 2.6477 | 2.6476 | 6.0655 | 6.0689 |
| (−0.484, 0.047, 0.202) | 2.6482 | 2.6482 | 6.1026 | 6.1053 |
| (−0.432, −0.038, 0.162) | 2.6481 | 2.6481 | 6.0705 | 6.0811 |
| (0.495, 0.174, 0.018) | 2.6481 | 2.6480 | 5.9958 | 5.9947 |
| (−0.474, 0.148, 0.013) | 2.6477 | 2.6477 | 6.0113 | 6.0129 |
| (−0.484, 0.214, −0.048) | 2.6463 | 2.6463 | 5.9653 | 5.9739 |
| (−0.432, 0.129, −0.088) | 2.6453 | 2.6452 | 6.0277 | 6.0400 |
| (0.495, 0.174, 0.268) | 2.6455 | 2.6455 | 6.0641 | 6.0704 |
| (−0.474, 0.148, 0.263) | 2.6454 | 2.6454 | 6.0786 | 6.0818 |
| (−0.484, 0.214, 0.202) | 2.6450 | 2.6449 | 6.0407 | 6.0476 |
| (−0.432, 0.129, 0.162) | 2.6452 | 2.6451 | 6.0780 | 6.0859 |
| (0.495, 0.174, −0.232) | 2.6461 | 2.6461 | 6.0140 | 6.0222 |
| (−0.474, 0.148, −0.237) | 2.6454 | 2.6455 | 6.0429 | 6.0381 |
| (−0.484, 0.214, −0.298) | 2.6434 | 2.6435 | 6.0029 | 5.9885 |
| (−0.432, 0.129, −0.338) | 2.6424 | 2.6424 | 6.0081 | 5.9982 |
| (0.495, 0.341, 0.018) | 2.6438 | 2.6437 | 5.9005 | 5.8993 |
| (−0.474, 0.315, 0.013) | 2.6434 | 2.6433 | 5.9150 | 5.9156 |
| (−0.484, 0.381, −0.048) | 2.6423 | 2.6423 | 5.8834 | 5.8882 |
| (−0.432, 0.295, −0.088) | 2.6406 | 2.6406 | 5.9401 | 5.9560 |
| (0.495, −0.493, 0.018) | 2.6417 | 2.6417 | 5.8614 | 5.8617 |
| (−0.474, 0.481, 0.013) | 2.6414 | 2.6414 | 5.8643 | 5.8638 |
| (−0.484, −0.453, −0.048) | 2.6418 | 2.6417 | 5.8696 | 5.8699 |
| (−0.432, 0.462, −0.088) | 2.6388 | 2.6388 | 5.8914 | 5.9007 |
| (0.495, −0.493, 0.268) | 2.6394 | 2.6394 | 5.9171 | 5.9153 |
| (−0.474, 0.481, 0.263) | 2.6396 | 2.6396 | 5.9164 | 5.9145 |
| (−0.484, −0.453, 0.202) | 2.6408 | 2.6407 | 5.8958 | 5.8989 |
| (−0.432, 0.462, 0.162) | 2.6394 | 2.6394 | 5.9021 | 5.9036 |
| (0.495, −0.493, −0.482) | 2.6377 | 2.6377 | 5.9077 | 5.9077 |
| (−0.474, 0.481, −0.487) | 2.6375 | 2.6374 | 5.9089 | 5.9089 |
| (−0.484, −0.453, 0.452) | 2.6381 | 2.6381 | 5.9085 | 5.9060 |
| (−0.432, 0.462, 0.412) | 2.6369 | 2.6369 | 5.9197 | 5.9197 |

Over all the bands, weighted by how near each level is to its edge, the root mean square miss is 3.3 meV. The series doesn't overshoot the calculated edges.

### Valleys and band edges

A valley is a minimum of a band's distance from the gap. Minima with a barrier of under 15 meV between them count as one valley, which is placed at a point of symmetry if it holds one, and its depth is that of its lowest point. These lie within 0.3 eV of their edge. Copies are those that symmetry makes, less any that are joined in that way, and more copies or bands hold more carriers at the same energy.

| Carriers | k | Depth (eV) | Copies | Bands |
| --- | --- | --- | --- | --- |
| holes | (0.5, 0, 0) | 0.000 | 1 | 1 |
| electrons | (0.5, 0.5, 0) | 0.000 | 1 | 1 |
| electrons | (−0.467, 0.167, −0.278) | 0.241 | 2 | 1 |
| electrons | (0, 0, 0.5) | 0.246 | 1 | 1 |

The highest valence band is 0.04 eV wide among the calculated points, and the lowest conduction band 0.39 eV.

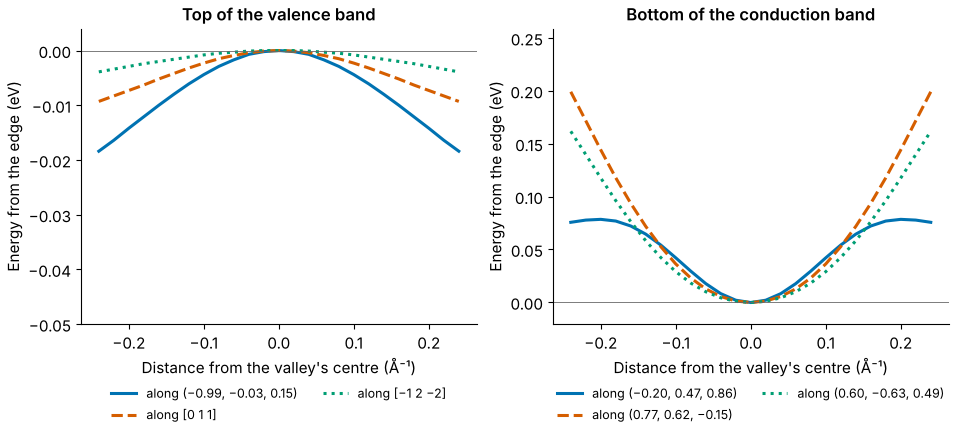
The interpolated bands of Mg5Zn8Sn5O4F28 (F1) near each edge, in r²SCAN, along the three principal axes of that side's conductivity. Thick lines are the band at the edge, and thin ones any of the next three that come into view. The two panels have their own scales.

The band at the holes' edge, in eV from that edge, through k = (0.5, 0, 0):

| Distance (Å⁻¹) | Along (−0.99, −0.03, 0.15) | Along [0 1 1] | Along [−1 2 −2] |
| --- | --- | --- | --- |
| −0.24 | −0.0184 | −0.0093 | −0.0039 |
| −0.22 | −0.0164 | −0.0083 | −0.0034 |
| −0.20 | −0.0142 | −0.0073 | −0.0029 |
| −0.18 | −0.0121 | −0.0063 | −0.0024 |
| −0.16 | −0.0100 | −0.0052 | −0.0020 |
| −0.14 | −0.0080 | −0.0042 | −0.0016 |
| −0.12 | −0.0061 | −0.0032 | −0.0012 |
| −0.10 | −0.0044 | −0.0023 | −0.0008 |
| −0.08 | −0.0029 | −0.0015 | −0.0005 |
| −0.06 | −0.0017 | −0.0009 | −0.0003 |
| −0.04 | −0.0007 | −0.0004 | −0.0001 |
| −0.02 | −0.0002 | −0.0001 | 0.0000 |
| 0.00 | 0.0000 | 0.0000 | 0.0000 |
| 0.02 | −0.0002 | −0.0001 | 0.0000 |
| 0.04 | −0.0007 | −0.0004 | −0.0001 |
| 0.06 | −0.0017 | −0.0009 | −0.0003 |
| 0.08 | −0.0029 | −0.0015 | −0.0005 |
| 0.10 | −0.0044 | −0.0023 | −0.0008 |
| 0.12 | −0.0061 | −0.0032 | −0.0012 |
| 0.14 | −0.0080 | −0.0042 | −0.0016 |
| 0.16 | −0.0100 | −0.0052 | −0.0020 |
| 0.18 | −0.0121 | −0.0063 | −0.0024 |
| 0.20 | −0.0142 | −0.0073 | −0.0029 |
| 0.22 | −0.0164 | −0.0083 | −0.0034 |
| 0.24 | −0.0184 | −0.0093 | −0.0039 |

Its rise is its mean move away from the gap at ±0.04 Å⁻¹, and a parabola has m/mₑ = 3.81 eV Å² × k² over that rise. These masses are the fitted series' at this one point, and the next section's average over all the warm carriers. A rise that is smaller than the fit's miss of 3.3 meV gives only a rough one.

| Along | Rise (meV) | Mass (mₑ) |
| --- | --- | --- |
| (−0.99, −0.03, 0.15) | 0.70 | 8.7 |
| [0 1 1] | 0.40 | 15 |
| [−1 2 −2] | 0.10 | flat |

The band at the electrons' edge, in eV from that edge, through k = (0.5, 0.5, 0):

| Distance (Å⁻¹) | Along (−0.20, 0.47, 0.86) | Along (0.77, 0.62, −0.15) | Along (0.60, −0.63, 0.49) |
| --- | --- | --- | --- |
| −0.24 | 0.0756 | 0.1991 | 0.1617 |
| −0.22 | 0.0777 | 0.1717 | 0.1397 |
| −0.20 | 0.0784 | 0.1441 | 0.1175 |
| −0.18 | 0.0768 | 0.1177 | 0.0961 |
| −0.16 | 0.0721 | 0.0935 | 0.0762 |
| −0.14 | 0.0644 | 0.0717 | 0.0581 |
| −0.12 | 0.0541 | 0.0526 | 0.0423 |
| −0.10 | 0.0420 | 0.0362 | 0.0289 |
| −0.08 | 0.0294 | 0.0229 | 0.0181 |
| −0.06 | 0.0176 | 0.0126 | 0.0099 |
| −0.04 | 0.0081 | 0.0054 | 0.0042 |
| −0.02 | 0.0019 | 0.0011 | 0.0008 |
| 0.00 | −0.0003 | −0.0003 | −0.0003 |
| 0.02 | 0.0019 | 0.0011 | 0.0008 |
| 0.04 | 0.0081 | 0.0054 | 0.0042 |
| 0.06 | 0.0176 | 0.0126 | 0.0099 |
| 0.08 | 0.0294 | 0.0229 | 0.0181 |
| 0.10 | 0.0420 | 0.0362 | 0.0289 |
| 0.12 | 0.0541 | 0.0526 | 0.0423 |
| 0.14 | 0.0644 | 0.0717 | 0.0581 |
| 0.16 | 0.0721 | 0.0935 | 0.0762 |
| 0.18 | 0.0768 | 0.1177 | 0.0961 |
| 0.20 | 0.0784 | 0.1441 | 0.1175 |
| 0.22 | 0.0777 | 0.1717 | 0.1397 |
| 0.24 | 0.0756 | 0.1991 | 0.1617 |

Its rises and masses are found in the same way.

| Along | Rise (meV) | Mass (mₑ) |
| --- | --- | --- |
| (−0.20, 0.47, 0.86) | 8.40 | 0.73 |
| (0.77, 0.62, −0.15) | 5.70 | 1.1 |
| (0.60, −0.63, 0.49) | 4.50 | 1.4 |

### Effective masses

The mass that counts for conduction averages over every valley and band that the carriers occupy. With one time τ between collisions, σ = ne²τ/m, so the calculated σ/τ and n give the tensor 1/m without any knowledge of τ.

For holes at 300 K, BoltzTraP2 returned these densities and conductivities, with σ/τ in 10¹⁶ S/(m s):

| Fermi level into the band (eV) | Holes per cm³ | xx | xy | xz | yy | yz | zz |
| --- | --- | --- | --- | --- | --- | --- | --- |
| −0.310 | 1.04×10¹⁶ | 0.0004 | 0.0000 | 0.0000 | 0.0002 | 0.0001 | 0.0002 |
| −0.290 | 2.25×10¹⁶ | 0.0009 | 0.0000 | −0.0001 | 0.0005 | 0.0001 | 0.0004 |
| −0.270 | 4.88×10¹⁶ | 0.0019 | 0.0001 | −0.0002 | 0.0011 | 0.0002 | 0.0008 |
| −0.250 | 1.06×10¹⁷ | 0.0041 | 0.0001 | −0.0004 | 0.0023 | 0.0005 | 0.0017 |
| −0.230 | 2.29×10¹⁷ | 0.0089 | 0.0003 | −0.0008 | 0.0050 | 0.0012 | 0.0036 |
| −0.210 | 4.97×10¹⁷ | 0.0192 | 0.0006 | −0.0018 | 0.0109 | 0.0025 | 0.0078 |
| −0.190 | 1.08×10¹⁸ | 0.0416 | 0.0013 | −0.0039 | 0.0236 | 0.0055 | 0.0169 |
| −0.170 | 2.33×10¹⁸ | 0.0900 | 0.0029 | −0.0085 | 0.0511 | 0.0119 | 0.0365 |
| −0.150 | 5.05×10¹⁸ | 0.1948 | 0.0062 | −0.0185 | 0.1105 | 0.0258 | 0.0791 |
| −0.130 | 1.09×10¹⁹ | 0.4206 | 0.0134 | −0.0399 | 0.2387 | 0.0558 | 0.1709 |
| −0.110 | 2.36×10¹⁹ | 0.9039 | 0.0284 | −0.0858 | 0.5130 | 0.1203 | 0.3680 |
| −0.090 | 5.06×10¹⁹ | 1.9229 | 0.0590 | −0.1829 | 1.0924 | 0.2571 | 0.7860 |

Between those rows, the 1.0×10¹⁷ holes per cm³ of a net doping of 10¹⁷ have this σ/τ, in the same unit:

```
    0.003861     0.000124    -0.000366
    0.000124     0.002190     0.000512
   -0.000366     0.000512     0.001566
```

Dividing by ne²/mₑ = 0.2818, also in that unit, gives 1/m in 1/mₑ:

```
    0.01370     0.00044    -0.00130
    0.00044     0.00777     0.00182
   -0.00130     0.00182     0.00556
```

Its principal masses are over 30 along (0.99, 0.03, −0.15), over 30 along [0 1 1] and over 30 along [1 −2 2]. The conductivity mass of grains side by side is their harmonic mean, 111 mₑ, which says only that the band is flat and its carriers are localised. The Fermi level lies 0.251 eV from the edge, inside the gap, where one parabolic band of free electrons would hold 1.50×10¹⁵ per cm³. The density-of-states mass is therefore (1.00×10¹⁷/1.50×10¹⁵)^(2/3) = 16.5 mₑ.

With four different tenths of the k-points left out of the fit, though never the two at the edges, the conductivity mass is 111.1, 111.3, 111.1 and 111.5. Its largest change, 0.48 mₑ, is taken as the error from the sampling.

For electrons at 300 K, BoltzTraP2 returned these densities and conductivities, with σ/τ in 10¹⁶ S/(m s):

| Fermi level into the band (eV) | Electrons per cm³ | xx | xy | xz | yy | yz | zz |
| --- | --- | --- | --- | --- | --- | --- | --- |
| −0.230 | 1.07×10¹⁶ | 0.0129 | −0.0015 | −0.0029 | 0.0158 | 0.0066 | 0.0242 |
| −0.210 | 2.31×10¹⁶ | 0.0279 | −0.0033 | −0.0063 | 0.0343 | 0.0144 | 0.0525 |
| −0.190 | 5.02×10¹⁶ | 0.0605 | −0.0071 | −0.0136 | 0.0742 | 0.0311 | 0.1139 |
| −0.170 | 1.09×10¹⁷ | 0.1312 | −0.0153 | −0.0295 | 0.1609 | 0.0675 | 0.2468 |
| −0.150 | 2.36×10¹⁷ | 0.2842 | −0.0331 | −0.0639 | 0.3486 | 0.1462 | 0.5348 |
| −0.130 | 5.11×10¹⁷ | 0.6153 | −0.0717 | −0.1384 | 0.7549 | 0.3168 | 1.1586 |
| −0.110 | 1.11×10¹⁸ | 1.3305 | −0.1551 | −0.2991 | 1.6327 | 0.6859 | 2.5083 |
| −0.090 | 2.39×10¹⁸ | 2.8687 | −0.3345 | −0.6442 | 3.5224 | 1.4832 | 5.4225 |
| −0.070 | 5.15×10¹⁸ | 6.1481 | −0.7171 | −1.3778 | 7.5586 | 3.1989 | 11.6864 |
| −0.050 | 1.10×10¹⁹ | 13.0144 | −1.5185 | −2.9036 | 16.0425 | 6.8620 | 25.0297 |
| −0.030 | 2.33×10¹⁹ | 26.8953 | −3.1400 | −5.9487 | 33.3313 | 14.5673 | 52.9664 |
| −0.010 | 4.81×10¹⁹ | 53.2740 | −6.2239 | −11.6014 | 66.6991 | 30.3666 | 109.7360 |
| +0.010 | 9.56×10¹⁹ | 98.8702 | −11.5371 | −21.0109 | 125.9670 | 61.5040 | 219.9480 |

Between those rows, the 1.0×10¹⁷ electrons per cm³ of a net doping of 10¹⁷ have this σ/τ, in the same unit:

```
    0.1206    -0.0141    -0.0271
   -0.0141     0.1480     0.0620
   -0.0271     0.0620     0.2269
```

Dividing by ne²/mₑ = 0.2818, also in that unit, gives 1/m in 1/mₑ:

```
    0.428    -0.050    -0.096
   -0.050     0.525     0.220
   -0.096     0.220     0.805
```

Its principal masses are 1.1 along (−0.20, 0.47, 0.86), 2.5 along (0.77, 0.62, −0.16) and 2.5 along (−0.60, 0.63, −0.49). The conductivity mass of grains side by side is their harmonic mean, 1.71 mₑ. The Fermi level lies 0.172 eV from the edge, inside the gap, where one parabolic band of free electrons would hold 3.21×10¹⁶ per cm³. The density-of-states mass is therefore (1.00×10¹⁷/3.21×10¹⁶)^(2/3) = 2.13 mₑ.

With four different tenths of the k-points left out of the fit, though never the two at the edges, the conductivity mass is 1.703, 1.741, 1.707 and 1.743. Its largest change, 0.037 mₑ, is taken as the error from the sampling. BoltzTraP2's four fits and sums, for both carriers, took 7 s on 4 CPUs (AMD EPYC).

Hotter carriers reach further from the edge, where a band is no longer a parabola and other valleys begin:

| Carriers | T (K) | Lightest | Middle | Heaviest | Conductivity mass | Density-of-states mass |
| --- | --- | --- | --- | --- | --- | --- |
| holes | 300 | over 30 | over 30 | over 30 | over 30 | 16.5 |
| holes | 600 | over 30 | over 30 | over 30 | over 30 | 10.1 |
| holes | 900 | over 30 | over 30 | over 30 | over 30 | 7.20 |
| electrons | 300 | 1.05 | 2.45 | 2.49 | 1.71 | 2.13 |
| electrons | 600 | 1.20 | 4.06 | 4.41 | 2.30 | 2.76 |
| electrons | 900 | 1.43 | 5.13 | 6.27 | 2.84 | 2.83 |

### Polarons

A carrier in a polar crystal polarises the ions round it, and drags that cloud along. The coupling comes from the gap between the electronic permittivity ε∞ and the static one ε₀, which were calculated with the infrared response:

```
    2.870     0.014     0.017
    0.014     2.869     0.117
    0.017     0.117     2.996
```

```
   10.132     0.786     1.299
    0.786    10.489     0.970
    1.299     0.970    12.749
```

For long waves along x, y and z the longitudinal modes are the zeros of ε(ω), and each contributes a part of 1/ε∞ − 1/ε₀, here divided by three for the mean over the directions. The strongest are:

| Wave along | Energy (meV) | Frequency (THz) | Part of 1/ε∞ − 1/ε₀ |
| --- | --- | --- | --- |
| y | 69.5 | 16.81 | 0.0294 |
| z | 68.5 | 16.55 | 0.0193 |
| x | 72.3 | 17.48 | 0.0115 |
| x | 74.7 | 18.07 | 0.0107 |
| x | 69.8 | 16.87 | 0.0086 |
| y | 59.9 | 14.47 | 0.0070 |
| z | 59.4 | 14.37 | 0.0052 |
| z | 67.7 | 16.38 | 0.0044 |
| z | 56.2 | 13.60 | 0.0041 |
| x | 60.8 | 14.70 | 0.0035 |
| y | 71.1 | 17.19 | 0.0032 |
| x | 63.6 | 15.37 | 0.0027 |
| x | 39.1 | 9.45 | 0.0026 |
| z | 28.7 | 6.93 | 0.0026 |
| z | 41.1 | 9.93 | 0.0025 |
| z | 71.1 | 17.20 | 0.0025 |
| y | 22.6 | 5.47 | 0.0023 |
| y | 36.8 | 8.90 | 0.0023 |
| z | 65.1 | 15.73 | 0.0023 |
| y | 44.3 | 10.72 | 0.0023 |
| x | 36.3 | 8.79 | 0.0020 |
| y | 31.0 | 7.49 | 0.0019 |
| y | 74.0 | 17.90 | 0.0017 |
| x | 44.1 | 10.65 | 0.0016 |
| x | 28.6 | 6.91 | 0.0016 |
| z | 51.6 | 12.48 | 0.0016 |
| y | 73.5 | 17.76 | 0.0015 |
| z | 48.4 | 11.71 | 0.0015 |
| x | 26.9 | 6.51 | 0.0014 |
| x | 46.4 | 11.22 | 0.0014 |

All of them add up to 0.2528. They are replaced by the one phonon that a slow carrier would absorb as often, which is 39.6 meV at 300 K.

The holes have a mass over 30, so they are localised already, and the models of a polaron and a hydrogen-like dopant don't apply to them.

For electrons, with their conductivity mass at 300 K, Fröhlich's coupling is α = (1/ε∞ − 1/ε₀) √(m Ry/ħω) = 0.2528 × √(1.71 × 13.606/0.0396) = 6.12. Feynman's model ties the carrier by a spring to a second particle that stands for the cloud, and chooses its two frequencies v and w, in units of ω, to make the energy least. At 0 K they are 4.77 and 1.84, which binds the polaron by 272 meV. At 300 K the free energy is least for 8.61 and 2.93. The length √(ħ/mω) is 10.6 Å, so the radius is 10.6 × √(3v/(2(v² − w²))) = 4.7 Å. That is under 5 Å, no more than a few bonds, so the continuum fails: its binding isn't to be believed, and its mass and mobility aren't given. Such a carrier is likely to trap itself on one site and move by hopping.

| Carriers | T (K) | Phonon (meV) | α | v | w | Radius (Å) |
| --- | --- | --- | --- | --- | --- | --- |
| electrons | 300 | 39.6 | 6.12 | 8.61 | 2.93 | 4.7 |
| electrons | 600 | 41.1 | 6.00 | 12.63 | 6.12 | 4.1 |
| electrons | 900 | 41.3 | 5.99 | 17.03 | 9.67 | 3.8 |

The model takes one round, parabolic band, with its mass at 300 K in every row, and one phonon, and leaves out the short-range pull of the lattice, which can trap a carrier even where the radius is large. Unlike the Boltzmann solver below, it allows for a collision that only deflects a carrier slightly, and doesn't follow hot carriers into other parts of the bands.

### Deformation potentials

A sound wave scatters a carrier by moving its level. So the cell was stretched and sheared by 1% in each of the six ways, which takes 6 distinct runs, and every level was followed on a 4×3×3 mesh, without spin–orbit coupling. The atoms shift with each strain, as they would in a sound wave, by the linear response of the potential PET-MAD, at most 0.059 Å here. Without rVV10 the cell isn't quite at rest, so a strain can lower the energy. A periodic cell has no vacuum to measure from, so levels are measured from the mean electrostatic potential at the atoms' cores. The table has the highest valence and lowest conduction levels on that mesh. The first strained cell took 1592 s on 16 CPUs (AMD EPYC).

For the unstrained cell VASP printed:

```
       N       E                     dE             d eps       ncg     rms          rms(c)
DAV:   1    -0.461925262566E+03   -0.46193E+03   -0.70981E+00 15904   0.303E+01    0.234E+00
DAV:   2    -0.461937503433E+03   -0.12241E-01   -0.19364E+00 13632   0.277E+01    0.129E+00
DAV:   3    -0.462044913465E+03   -0.10741E+00   -0.15103E+00 15680   0.143E+01    0.952E-01
DAV:   4    -0.462084140662E+03   -0.39227E-01   -0.45160E-01 16608   0.607E+00    0.626E-01
DAV:   5    -0.462087889615E+03   -0.37490E-02   -0.77805E-02 15376   0.380E+00    0.468E-01
DAV:   6    -0.462087887823E+03    0.17926E-05   -0.42607E-02 13680   0.338E+00    0.207E-01
DAV:   7    -0.462089965921E+03   -0.20781E-02   -0.29229E-02 13424   0.173E+00    0.106E-01
DAV:   8    -0.462090985983E+03   -0.10201E-02   -0.12087E-02 16392   0.756E-01    0.929E-02
DAV:   9    -0.462090943976E+03    0.42006E-04   -0.23664E-03 14648   0.515E-01    0.356E-02
DAV:  10    -0.462090674193E+03    0.26978E-03   -0.30686E-04  8472   0.296E-01    0.168E-02
DAV:  11    -0.462090646143E+03    0.28050E-04   -0.78552E-05  6688   0.198E-01    0.620E-03
DAV:  12    -0.462090598779E+03    0.47363E-04   -0.10328E-04  6688   0.104E-01    0.442E-03
DAV:  13    -0.462090605013E+03   -0.62343E-05   -0.70323E-05  6664   0.131E-01
   1 F= -.46209061E+03 E0= -.46209061E+03  d E =-.172667E-24
```

Its potentials at the cores, in eV, are O −120.8244, O −120.8247, O −120.6820, O −120.5797, F −119.2574, F −119.4612, F −118.8494, F −119.6557, F −119.3326, F −119.4080, F −119.1709, F −119.4016, F −119.5374, F −120.0797, F −119.0742, F −118.8223, F −119.6606, F −119.4904, F −119.1400, F −119.7744, F −119.1948, F −119.3593, F −119.4890, F −119.8634, F −119.3756, F −119.2968, F −119.6481, F −119.4442, F −119.1729, F −119.4277, F −119.2852, F −119.4486, Mg −40.0650, Mg −39.9195, Mg −40.0307, Mg −40.2981, Mg −39.9601, Zn −69.6700, Zn −69.5241, Zn −69.6244, Zn −69.9384, Zn −69.9635, Zn −69.7651, Zn −69.4909, Zn −69.6859, Sn −82.9344, Sn −82.9652, Sn −82.3514, Sn −82.6994 and Sn −82.1924. A shift in the table is the change in a level less the change in their mean.

| Strain | Energy change (meV) | Core potential (eV) | Valence top (eV) | Conduction bottom (eV) | Top's shift (meV) | Bottom's shift (meV) |
| --- | --- | --- | --- | --- | --- | --- |
| none | 0.0 | −99.9422 | 2.6503 | 5.9018 | 0.0 | 0.0 |
| +xx | −27.4 | −100.0261 | 2.5394 | 5.7923 | −27.0 | −25.6 |
| +yy | −28.9 | −100.0246 | 2.5498 | 5.7807 | −18.1 | −38.7 |
| +zz | −31.5 | −100.0251 | 2.5394 | 5.7911 | −28.0 | −27.8 |
| +yz | 0.8 | −99.9412 | 2.6571 | 5.9079 | +5.8 | +5.1 |
| +xz | 2.9 | −99.9419 | 2.6484 | 5.9087 | −2.2 | +6.6 |
| +xy | 4.0 | −99.9406 | 2.6531 | 5.8964 | +1.2 | −7.0 |

A deformation potential is the size of a level's shift over the strain. AMSET takes each level's own. To sum them up, each level counts by exp(−ΔE/30 meV), where ΔE is its distance from the edge. These levels have 56% of the weight at the holes' edge, with their potentials in eV:

| Level | k | ΔE (meV) | Weight | xx | yy | zz | yz | xz | xy |
| --- | --- | --- | --- | --- | --- | --- | --- | --- | --- |
| V1 | (0.5, 0, 0) | 0 | 0.048 | 2.70 | 1.81 | 2.80 | 0.58 | 0.22 | 0.12 |
| V1 | (0.5, 0, 0.333) | 4 | 0.043 | 2.59 | 1.76 | 2.79 | 0.55 | 0.13 | 0.10 |
| V1 | (0.5, 0, −0.333) | 4 | 0.043 | 2.59 | 1.76 | 2.79 | 0.55 | 0.13 | 0.10 |
| V1 | (0.5, 0.333, 0) | 6 | 0.039 | 2.82 | 1.79 | 2.76 | 0.51 | 0.08 | 0.10 |
| V1 | (0.5, −0.333, 0) | 6 | 0.039 | 2.82 | 1.79 | 2.76 | 0.51 | 0.08 | 0.10 |
| V1 | (0.5, 0.333, −0.333) | 9 | 0.035 | 2.68 | 1.74 | 2.75 | 0.48 | 0.02 | 0.08 |
| V1 | (0.5, −0.333, 0.333) | 9 | 0.035 | 2.68 | 1.74 | 2.75 | 0.48 | 0.02 | 0.08 |
| V1 | (0.5, 0.333, 0.333) | 10 | 0.035 | 2.67 | 1.73 | 2.74 | 0.49 | 0.02 | 0.10 |
| V1 | (0.5, −0.333, −0.333) | 10 | 0.035 | 2.67 | 1.73 | 2.74 | 0.49 | 0.02 | 0.10 |
| V1 | (0.25, 0, −0.333) | 12 | 0.032 | 2.47 | 1.99 | 2.95 | 0.56 | 0.03 | 0.03 |
| V1 | (−0.25, 0, 0.333) | 12 | 0.032 | 2.47 | 1.99 | 2.95 | 0.56 | 0.03 | 0.03 |
| V1 | (0.25, 0, 0.333) | 14 | 0.030 | 2.46 | 1.98 | 2.94 | 0.58 | 0.02 | 0.04 |
| V1 | (−0.25, 0, −0.333) | 14 | 0.030 | 2.46 | 1.98 | 2.94 | 0.58 | 0.02 | 0.04 |
| V1 | (0.25, 0.333, −0.333) | 14 | 0.030 | 2.58 | 1.89 | 2.92 | 0.54 | 0.10 | 0.03 |
| V1 | (−0.25, −0.333, 0.333) | 14 | 0.030 | 2.58 | 1.89 | 2.92 | 0.54 | 0.10 | 0.03 |
| V1 | (0, 0, 0.333) | 17 | 0.028 | 2.38 | 2.18 | 3.05 | 0.60 | 0.06 | 0.03 |

The mean over all the levels is:

```
    2.59     0.07     0.07
    0.07     1.86     0.57
    0.07     0.57     2.87
```

These levels have 91% of the weight at the electrons' edge, with their potentials in eV:

| Level | k | ΔE (meV) | Weight | xx | yy | zz | yz | xz | xy |
| --- | --- | --- | --- | --- | --- | --- | --- | --- | --- |
| C1 | (0.5, 0.333, 0) | 0 | 0.268 | 2.56 | 3.87 | 2.78 | 0.51 | 0.66 | 0.70 |
| C1 | (0.5, −0.333, 0) | 0 | 0.268 | 2.56 | 3.87 | 2.78 | 0.51 | 0.66 | 0.70 |
| C1 | (0.5, 0.333, −0.333) | 39 | 0.073 | 2.81 | 3.06 | 1.05 | 0.72 | 0.24 | 0.34 |
| C1 | (0.5, −0.333, 0.333) | 39 | 0.073 | 2.81 | 3.06 | 1.05 | 0.72 | 0.24 | 0.34 |
| C1 | (0.5, 0.333, 0.333) | 69 | 0.027 | 2.85 | 2.62 | 0.69 | 1.12 | 0.58 | 0.19 |
| C1 | (0.5, −0.333, −0.333) | 69 | 0.027 | 2.85 | 2.62 | 0.69 | 1.12 | 0.58 | 0.19 |
| C1 | (0.25, 0.333, −0.333) | 71 | 0.025 | 3.38 | 2.27 | 0.70 | 1.25 | 0.94 | 0.06 |
| C1 | (−0.25, −0.333, 0.333) | 71 | 0.025 | 3.38 | 2.27 | 0.70 | 1.25 | 0.94 | 0.06 |
| C1 | (0, 0.333, 0.333) | 79 | 0.019 | 3.61 | 2.32 | 0.16 | 1.48 | 1.37 | 0.15 |
| C1 | (0, −0.333, −0.333) | 79 | 0.019 | 3.61 | 2.32 | 0.16 | 1.48 | 1.37 | 0.15 |
| C1 | (0, 0.333, −0.333) | 88 | 0.014 | 3.61 | 1.75 | 0.12 | 1.90 | 1.52 | 0.01 |
| C1 | (0, −0.333, 0.333) | 88 | 0.014 | 3.61 | 1.75 | 0.12 | 1.90 | 1.52 | 0.01 |
| C1 | (0.25, −0.333, 0.333) | 89 | 0.014 | 3.64 | 2.03 | 0.72 | 1.82 | 1.40 | 0.20 |
| C1 | (−0.25, 0.333, −0.333) | 89 | 0.014 | 3.64 | 2.03 | 0.72 | 1.82 | 1.40 | 0.20 |
| C1 | (0.25, 0, 0.333) | 90 | 0.014 | 3.52 | 1.89 | 0.98 | 1.45 | 1.33 | 0.18 |
| C1 | (−0.25, 0, −0.333) | 90 | 0.014 | 3.52 | 1.89 | 0.98 | 1.45 | 1.33 | 0.18 |

The mean over all the levels is:

```
    2.90     0.48     0.76
    0.48     3.23     0.85
    0.76     0.85     1.85
```

### Mobility from the Boltzmann equation

AMSET 0.6.0 sums each state's rate of scattering into all the others, weighted by the overlaps of their orbitals (from the strained runs' mesh, without spin–orbit coupling), and then solves the Boltzmann equation with each state's own time. It counts polar optical phonons, from the permittivities and the one effective phonon above; sound waves, from the deformation potentials and the elastic constants; their piezoelectric fields; and ionised dopants, screened by the carriers. The carriers aren't allowed to screen the phonons' fields. To shorten its table of energies, AMSET is given a gap of 25 kT at most, which shows in the Fermi levels that it prints and lets heat excite too many carriers. That can spoil the conductivity and the Seebeck coefficient of the lightest doping, of which only the mobility is used. The elastic constants from the calculation of the elasticity, in GPa, were:

```
  123.2    35.5    41.8     1.2    -3.1    -1.5
   35.5   107.9    52.8   -13.0     2.3     3.0
   41.8    52.8    86.4    -4.2    -4.8    -5.1
    1.2   -13.0    -4.2    20.6     2.2     0.6
   -3.1     2.3    -4.8     2.2    27.8     4.6
   -1.5     3.0    -5.1     0.6     4.6    23.3
```

The piezoelectric constants from the calculation of the infrared response, in C/m², with rows for x, y and z and columns for the strains xx, yy, zz, yz, xz and xy, were:

```
   -0.300    -0.145    -0.504    -0.063     0.045     0.000
   -0.157    -0.113    -0.068    -0.064     0.152    -0.011
   -0.238    -0.258     0.109    -0.141    -0.014     0.113
```

For electrons at 300 K the rates were summed on a 21×15×13 mesh. Its first doping is so light that it stands for the pure crystal, and a negative one means electrons. AMSET printed:

```
DOS parameters:
  ├── emin: -0.04 eV
  ├── emax: 1.25 eV
  ├── dos weight: 2
  └── n points: 299
Generating tetrahedral DOS:
  └── time: 0.2812 s
Intrinsic DOS Fermi level: 0.3231 eV
Calculated Fermi levels:
  conc [cm⁻³]    temp [K]    E_fermi [eV]
-------------  ----------  --------------
    -1.00e+15         300          0.3716
    -3.00e+17         300          0.5012
    -1.00e+18         300          0.5324
    -3.00e+18         300          0.5609
    -1.00e+19         300          0.5924
    -3.00e+19         300          0.6218
    -1.00e+20         300          0.6561
    -3.00e+20         300          0.6923
    -1.00e+21         300          0.7525
Calculated Fermi–Dirac cut-offs:
  ├── min: 0.604 eV
  └── max: 1.020 eV
Scattering mechanisms to be calculated: ADP, IMP, PIE, POP
Initializing deformation potential interpolator
Inverse screening length (β) and impurity concentration (Nᵢᵢ):
  conc [cm⁻³]    temp [K]    β² [a₀⁻²]    Nᵢᵢ [cm⁻³]
-------------  ----------  -----------  ------------
    -1.00e+15         300     5.27e-07      1.00e+15
    -3.00e+17         300     5.28e-05      3.00e+17
    -1.00e+18         300     1.76e-04      1.00e+18
    -3.00e+18         300     5.25e-04      3.00e+18
    -1.00e+19         300     1.73e-03      1.00e+19
    -3.00e+19         300     5.00e-03      3.00e+19
    -1.00e+20         300     1.51e-02      1.00e+20
    -3.00e+20         300     3.68e-02      3.00e+20
    -1.00e+21         300     6.09e-02      1.00e+21
Initializing POP scattering
  ├── average N_po: 0.2757
  ├── ω_po: 60.16 2π THz
  └── ħω: 0.0396 eV
Forking 16 processes to calculate scattering
  └── time: 0.8195 s
Scattering information:
  └── # ir k-points: 2048
Calculating rates for spin-up band 1
  ├── # k-points within Fermi–Dirac cut-offs: 0
  └── time: 0.0022 s
Calculating rates for spin-up band 2
  ├── # k-points within Fermi–Dirac cut-offs: 4095
  └── time: 452.2035 s
Calculating rates for spin-up band 3
  ├── # k-points within Fermi–Dirac cut-offs: 2882
  └── time: 416.9121 s
Calculating rates for spin-up band 4
  ├── # k-points within Fermi–Dirac cut-offs: 0
  └── time: 0.0018 s
Interpolating missing scattering rates
  └── time: 0.0486 s
Filling scattering rates [s⁻¹] outside FD cutoffs with:
  conc [cm⁻³]    temp [K]       ADP       IMP       PIE       POP
-------------  ----------  --------  --------  --------  --------
    -1.00e+15         300  2.72e+13  1.36e+11  3.36e+12  6.74e+14
    -3.00e+17         300  2.72e+13  4.36e+12  3.36e+12  6.74e+14
    -1.00e+18         300  2.72e+13  8.24e+12  3.36e+12  6.74e+14
    -3.00e+18         300  2.72e+13  1.44e+13  3.36e+12  6.74e+14
    -1.00e+19         300  2.72e+13  2.48e+13  3.36e+12  6.74e+14
    -3.00e+19         300  2.72e+13  3.56e+13  3.36e+12  6.73e+14
    -1.00e+20         300  2.72e+13  4.48e+13  3.36e+12  6.70e+14
    -3.00e+20         300  2.72e+13  5.13e+13  3.36e+12  6.67e+14
    -1.00e+21         300  2.72e+13  9.14e+13  3.36e+12  6.80e+14
Calculating conductivity, Seebeck, and electronic thermal conductivity
  └── time: 0.1938 s
Calculating overall mobility
  └── time: 0.2023 s
Average conductivity (σ), Seebeck (S) and mobility (μ) results:
  conc [cm⁻³]    temp [K]    σ [S/m]    S [µV/K]    μ [cm²/Vs]
-------------  ----------  ---------  ----------  ------------
    -1.00e+15         300   7.60e-02   -1.09e+03           2.4
    -3.00e+17         300   1.09e+01   -6.70e+02           2.3
    -1.00e+18         300   3.52e+01   -5.68e+02           2.2
    -3.00e+18         300   1.02e+02   -4.75e+02           2.1
    -1.00e+19         300   3.20e+02   -3.75e+02           2.0
    -3.00e+19         300   8.90e+02   -2.86e+02           1.9
    -1.00e+20         300   2.56e+03   -1.97e+02           1.6
    -3.00e+20         300   6.18e+03   -1.24e+02           1.3
    -1.00e+21         300   1.43e+04   -5.24e+01           0.9
```

Without the dopants' scattering, the mobility that it returned for the pure crystal is, in cm²/(V s):

```
    1.96    -0.22    -0.47
   -0.22     2.30     0.77
   -0.47     0.77     2.86
```

Its mean is 2.37, and a coarser mesh of 15×11×11 gives 2.40. Single entries are less sure, and any that symmetry forbids come from the mesh. By how much the mobility falls as each cause's rates rise, the scattering is 91% by polar optical phonons, 7% by sound waves' deformation of the bands and 2% by sound waves' piezoelectric fields. With a mass of 1.71 mₑ the time between collisions is τ = μm/e = 2.3 fs. The thermal speed √(3kT/m) is 0.89 Å/fs, so the free path is 2.1 Å. That is no more than an atomic spacing, so the Boltzmann equation has failed here, and the value shows only that the mobility is low. AMSET's two meshes together took 1129 s on 16 CPUs (AMD EPYC).

| Electrons per cm³ | Fermi level into the band (eV) | μ xx | μ yy | μ zz | Mean μ | Mean without the dopants' scattering |
| --- | --- | --- | --- | --- | --- | --- |
| 3×10¹⁷ | −0.145 | 1.88 | 2.20 | 2.71 | 2.26 | 2.37 |
| 10¹⁸ | −0.114 | 1.83 | 2.14 | 2.62 | 2.20 | 2.36 |
| 3×10¹⁸ | −0.085 | 1.76 | 2.05 | 2.53 | 2.11 | 2.35 |
| 10¹⁹ | −0.054 | 1.65 | 1.93 | 2.41 | 2.00 | 2.29 |
| 3×10¹⁹ | −0.025 | 1.50 | 1.77 | 2.29 | 1.85 | 2.15 |
| 10²⁰ | +0.010 | 1.21 | 1.47 | 2.12 | 1.60 | 1.86 |
| 3×10²⁰ | +0.046 | 0.850 | 1.07 | 1.94 | 1.29 | 1.50 |
| 10²¹ | +0.106 | 0.492 | 0.612 | 1.58 | 0.894 | 1.05 |

For electrons at 600 K the rates were summed on a 17×13×11 mesh. Its first doping is so light that it stands for the pure crystal, and a negative one means electrons. AMSET printed:

```
Average conductivity (σ), Seebeck (S) and mobility (μ) results:
  conc [cm⁻³]    temp [K]    σ [S/m]    S [µV/K]    μ [cm²/Vs]
-------------  ----------  ---------  ----------  ------------
    -1.00e+15         600   3.62e-02   -1.12e+03           0.6
    -3.00e+17         600   2.70e+00   -7.69e+02           0.6
    -1.00e+18         600   8.88e+00   -6.66e+02           0.6
    -3.00e+18         600   2.62e+01   -5.72e+02           0.5
    -1.00e+19         600   8.54e+01   -4.69e+02           0.5
    -3.00e+19         600   2.49e+02   -3.76e+02           0.5
    -1.00e+20         600   7.90e+02   -2.75e+02           0.5
    -3.00e+20         600   2.17e+03   -1.85e+02           0.5
    -1.00e+21         600   5.94e+03   -9.03e+01           0.4
```

Without the dopants' scattering, the mobility that it returned for the pure crystal is, in cm²/(V s):

```
    0.39    -0.03    -0.07
   -0.03     0.46     0.24
   -0.07     0.24     0.87
```

Its mean is 0.572, and a coarser mesh of 13×9×9 gives 0.575. By how much the mobility falls as each cause's rates rise, the scattering is 93% by polar optical phonons, 6% by sound waves' deformation of the bands and 1% by sound waves' piezoelectric fields. With a mass of 2.30 mₑ the time between collisions is τ = μm/e = 0.75 fs. The thermal speed √(3kT/m) is 1.1 Å/fs, so the free path is 0.81 Å. That is no more than an atomic spacing, so the Boltzmann equation has failed here, and the value shows only that the mobility is low. AMSET's two meshes together took 696 s on 16 CPUs (AMD EPYC).

| Electrons per cm³ | Fermi level into the band (eV) | μ xx | μ yy | μ zz | Mean μ | Mean without the dopants' scattering |
| --- | --- | --- | --- | --- | --- | --- |
| 3×10¹⁷ | −0.364 | 0.388 | 0.448 | 0.847 | 0.561 | 0.571 |
| 10¹⁸ | −0.301 | 0.385 | 0.443 | 0.835 | 0.554 | 0.571 |
| 3×10¹⁸ | −0.244 | 0.379 | 0.436 | 0.822 | 0.546 | 0.570 |
| 10¹⁹ | −0.182 | 0.370 | 0.424 | 0.805 | 0.533 | 0.568 |
| 3×10¹⁹ | −0.124 | 0.357 | 0.409 | 0.788 | 0.518 | 0.561 |
| 10²⁰ | −0.059 | 0.333 | 0.381 | 0.765 | 0.493 | 0.540 |
| 3×10²⁰ | +0.005 | 0.292 | 0.332 | 0.732 | 0.452 | 0.494 |
| 10²¹ | +0.097 | 0.223 | 0.233 | 0.656 | 0.371 | 0.405 |

For electrons at 900 K the rates were summed on a 17×13×11 mesh. Its first doping is so light that it stands for the pure crystal, and a negative one means electrons. AMSET printed:

```
Average conductivity (σ), Seebeck (S) and mobility (μ) results:
  conc [cm⁻³]    temp [K]    σ [S/m]    S [µV/K]    μ [cm²/Vs]
-------------  ----------  ---------  ----------  ------------
    -1.00e+15         900   2.34e-02   -1.13e+03           0.3
    -3.00e+17         900   1.39e+00   -8.09e+02           0.3
    -1.00e+18         900   4.60e+00   -7.06e+02           0.3
    -3.00e+18         900   1.37e+01   -6.11e+02           0.3
    -1.00e+19         900   4.49e+01   -5.08e+02           0.3
    -3.00e+19         900   1.32e+02   -4.14e+02           0.3
    -1.00e+20         900   4.26e+02   -3.11e+02           0.3
    -3.00e+20         900   1.21e+03   -2.18e+02           0.3
    -1.00e+21         900   3.46e+03   -1.18e+02           0.2
```

Without the dopants' scattering, the mobility that it returned for the pure crystal is, in cm²/(V s):

```
    0.19    -0.01    -0.03
   -0.01     0.21     0.14
   -0.03     0.14     0.48
```

Its mean is 0.292, and a coarser mesh of 13×9×9 gives 0.296. By how much the mobility falls as each cause's rates rise, the scattering is 94% by polar optical phonons, 5% by sound waves' deformation of the bands and 1% by sound waves' piezoelectric fields. With a mass of 2.84 mₑ the time between collisions is τ = μm/e = 0.47 fs. The thermal speed √(3kT/m) is 1.2 Å/fs, so the free path is 0.57 Å. That is no more than an atomic spacing, so the Boltzmann equation has failed here, and the value shows only that the mobility is low. AMSET's two meshes together took 869 s on 16 CPUs (AMD EPYC).

| Electrons per cm³ | Fermi level into the band (eV) | μ xx | μ yy | μ zz | Mean μ | Mean without the dopants' scattering |
| --- | --- | --- | --- | --- | --- | --- |
| 3×10¹⁷ | −0.594 | 0.189 | 0.203 | 0.474 | 0.289 | 0.292 |
| 10¹⁸ | −0.500 | 0.188 | 0.202 | 0.470 | 0.287 | 0.291 |
| 3×10¹⁸ | −0.415 | 0.187 | 0.200 | 0.466 | 0.284 | 0.291 |
| 10¹⁹ | −0.321 | 0.184 | 0.196 | 0.460 | 0.280 | 0.291 |
| 3×10¹⁹ | −0.235 | 0.180 | 0.192 | 0.452 | 0.275 | 0.289 |
| 10²⁰ | −0.139 | 0.173 | 0.183 | 0.442 | 0.266 | 0.283 |
| 3×10²⁰ | −0.046 | 0.161 | 0.167 | 0.426 | 0.251 | 0.269 |
| 10²¹ | +0.077 | 0.136 | 0.129 | 0.383 | 0.216 | 0.233 |

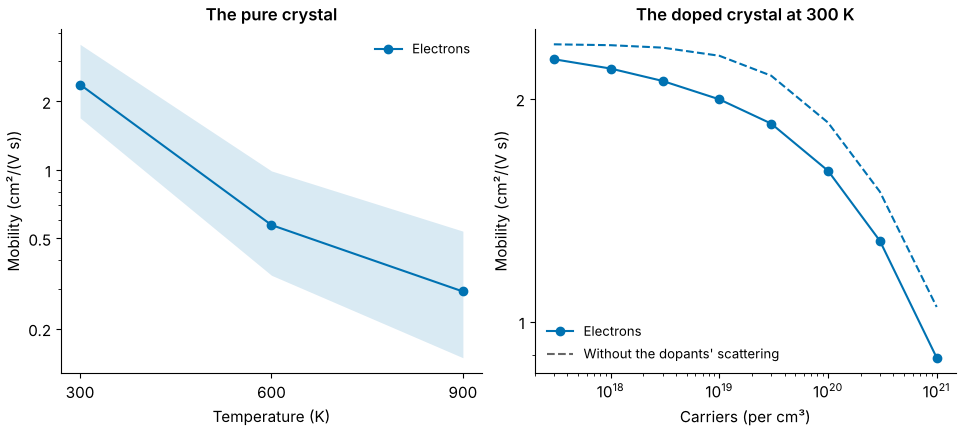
The mobility of electrons in Mg5Zn8Sn5O4F28 (F1), from the Boltzmann equation with calculated scattering rates. Lines are means over the three directions, and the shading on the left runs from the worst direction to the best. On the right each carrier comes from one singly charged dopant. The free path is too short for the Boltzmann equation for electrons at 300, 600 and 900 K.

### Rates of scattering

A carrier can emit a polar phonon only once it has that much energy, so that rate steps up there. Dopants scatter slow carriers most.

At 300 K AMSET returned these rates for electrons, per ps, averaged over the states in each range of energy. The dopants' are for 10¹⁹ per cm³.

| Energy from the edge (eV) | States | Deformation | Dopants | Piezoelectric | Polar phonons |
| --- | --- | --- | --- | --- | --- |
| 0.003 | 8 | 1.98 | 55.0 | 4.21 | 205 |
| 0.015 | 16 | 3.26 | 51.8 | 3.69 | 209 |
| 0.025 | 16 | 3.79 | 33.5 | 2.49 | 221 |
| 0.035 | 22 | 4.59 | 31.5 | 2.40 | 225 |
| 0.045 | 68 | 12.7 | 123 | 10.9 | 377 |
| 0.054 | 96 | 20.2 | 77.0 | 7.08 | 371 |
| 0.064 | 226 | 63.9 | 170 | 18.2 | 298 |
| 0.073 | 266 | 97.4 | 148 | 16.3 | 289 |
| 0.082 | 236 | 104 | 118 | 13.0 | 443 |
| 0.092 | 248 | 82.8 | 70.1 | 8.97 | 650 |
| 0.102 | 218 | 60.5 | 26.8 | 4.26 | 1040 |
| 0.111 | 172 | 51.4 | 21.1 | 3.53 | 1490 |
| 0.121 | 110 | 43.2 | 16.4 | 2.87 | 1780 |
| 0.131 | 106 | 32.9 | 12.1 | 2.30 | 1360 |
| 0.141 | 172 | 32.8 | 11.4 | 2.35 | 1210 |
| 0.150 | 180 | 31.2 | 11.4 | 2.16 | 1090 |
| 0.160 | 146 | 30.8 | 10.2 | 1.91 | 983 |
| 0.170 | 120 | 26.3 | 11.1 | 1.81 | 917 |
| 0.180 | 122 | 21.5 | 13.7 | 1.89 | 881 |
| 0.189 | 114 | 16.5 | 17.9 | 2.06 | 807 |
| 0.199 | 124 | 15.9 | 15.8 | 1.80 | 764 |
| 0.208 | 142 | 17.0 | 21.1 | 2.20 | 744 |
| 0.218 | 148 | 16.3 | 19.4 | 2.07 | 749 |
| 0.228 | 120 | 15.6 | 22.9 | 2.68 | 768 |

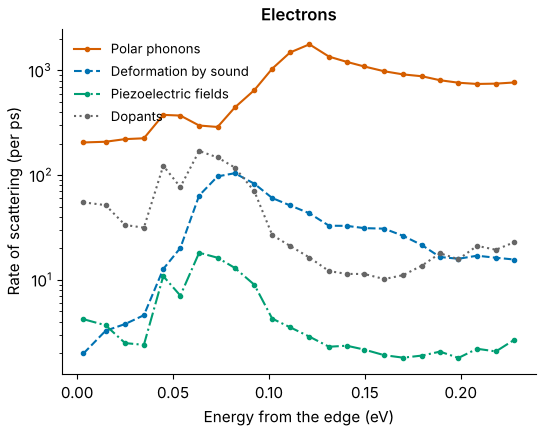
The rates at which electrons in Mg5Zn8Sn5O4F28 (F1) are scattered at 300 K, by cause, averaged over the states at each energy. The dopants' rate is for the doping that the table gives.

### The undoped crystal, and its dopants

A band holds carriers as N = 2(m kT/2πħ²)^(3/2) levels at its edge would, with m the density-of-states mass above. Heat then excites nᵢ = √(N_c N_v) exp(−E_g/2kT) of each kind. The gap is 3.211 + 2.173 = 5.384 eV, with the correction from the dielectric-dependent hybrid of r²SCAN, and is kept at its value for atoms at rest. Hybrids differ in how much exact exchange they mix in, and so in the gap. In the calculation of this polymorph's optics, HSE06 widens it by 3.893 − 3.212 = 0.681 eV. That would multiply nᵢ at 300 K by exp((2.173 − 0.681) eV/2kT), which is about 3.4×10¹², and shows how uncertain nᵢ is.

| T (K) | N_c (per cm³) | N_v (per cm³) | E_g/2kT | nᵢ (per cm³) | Fermi level above the valence top (eV) |
| --- | --- | --- | --- | --- | --- |
| 300 | 7.81×10¹⁹ | 1.68×10²¹ | 104.13 | 2.16×10⁻²⁵ | 2.732 |
| 600 | 3.26×10²⁰ | 2.26×10²¹ | 52.07 | 0.0210 | 2.742 |
| 900 | 6.22×10²⁰ | 2.52×10²¹ | 34.71 | 1.05×10⁶ | 2.746 |

A singly charged donor that kept the band's shape would hold one of its electrons as a hydrogen atom does. With the mean static permittivity of 11.12, it is bound by 13.606 eV × 1.71/11.12² = 188 meV, at a radius of 0.529 Å × 11.12/1.71 = 3.5 Å. That is under 5 Å, too small for this picture, so the real level depends on the dopant and is likely to be deep.

Doping fills the band, which moves the absorption edge up once the Fermi level is inside it, and the free carriers reflect light below their plasma energy ħ√((σ/τ)/(ε_vac ε∞)), where ε_vac is the vacuum's permittivity. Carriers with a mass over 3 are left out. With a mean ε∞ of 2.91, at 300 K:

| Carriers | Per cm³ | Fermi level into the band (eV) | Mean σ/τ (10¹⁶ S/(m s)) | Plasma energy (eV) |
| --- | --- | --- | --- | --- |
| electrons | 10¹⁸ | −0.113 | 1.65 | 0.0167 |
| electrons | 10¹⁹ | −0.053 | 16.4 | 0.0525 |
| electrons | 10²⁰ | +0.011 | 155 | 0.161 |
| electrons | 10²¹ | +0.109 | 1200 | 0.449 |

### The Hall effect

With one kind of carrier alone, a Hall measurement gives n/r in place of the carriers' density n. With one time between collisions, the factor r is 1 for a single parabolic band, and departs from it where bands are warped or where light and heavy carriers conduct together. The sums were taken on a mesh of 75×55×49. For each carrier, S is the sum of v²(−∂f/∂E) along an axis, in 1/mₑ, and A is that of the slopes times the band's curvature in the plane of two axes, in 1/mₑ². For a field along axis 3, r₃ = A₁₂/(S₁S₂), and likewise for the others. None is given where the carriers would have to move along an axis with a mass over 3, since they would hop. A time that changes with energy would raise r. The fit and these sums took 3 s on 16 CPUs (AMD EPYC).

For electrons, axes 1, 2 and 3 lie along (−0.20, 0.47, 0.86), (0.77, 0.61, −0.15) and (0.60, −0.63, 0.49).

| T (K) | Per cm³ | S₁ | S₂ | S₃ | A₂₃ | A₁₃ | A₁₂ | r₁ | r₂ | r₃ |
| --- | --- | --- | --- | --- | --- | --- | --- | --- | --- | --- |
| 300 | 10¹⁷ | 0.9488 | 0.4075 | 0.4022 | 0.2779 | 0.1331 | 0.2311 | 1.70 | 0.35 | 0.60 |
| 300 | 10¹⁹ | 0.9470 | 0.4000 | 0.3968 | 0.2716 | 0.1250 | 0.2204 | 1.71 | 0.33 | 0.58 |
| 300 | 10²⁰ | 0.9402 | 0.3482 | 0.3586 | 0.2278 | 0.07336 | 0.1523 | 1.82 | 0.22 | 0.47 |
| 600 | 10¹⁷ | 0.8184 | 0.2358 | 0.2523 | 0.1305 | 0.004059 | 0.04642 | 2.20 | 0.02 | 0.24 |
| 600 | 10¹⁹ | 0.8174 | 0.2345 | 0.2512 | 0.1295 | 0.003129 | 0.04509 | 2.20 | 0.02 | 0.24 |
| 600 | 10²⁰ | 0.8086 | 0.2241 | 0.2419 | 0.1205 | −0.004384 | 0.03418 | 2.23 | −0.02 | 0.19 |
| 900 | 10¹⁷ | 0.6818 | 0.1796 | 0.1941 | 0.08243 | −0.007699 | 0.009453 | 2.40 | −0.06 | 0.08 |
| 900 | 10¹⁹ | 0.6808 | 0.1791 | 0.1935 | 0.08196 | −0.007910 | 0.009021 | 2.40 | −0.06 | 0.07 |
| 900 | 10²⁰ | 0.6714 | 0.1743 | 0.1888 | 0.07788 | −0.009619 | 0.005336 | 2.40 | −0.08 | 0.05 |

### Limits

A mass's error bar is its largest change when a tenth of the k-points is left out of the fit. An error bar on a value with calculated scattering is its change on a coarser mesh. That covers the sampling alone, and not the functional or the model. The electrons' coupling to polar phonons is α = 6.1, and AMSET's rates are only of the first order in it, so their mobility from the Boltzmann equation is rough. At 300, 600 and 900 K the electrons' free path is no more than an atomic spacing, so the Boltzmann equation fails there, with all that rests on it. Spin–orbit coupling is left out of F1-1, though heavy elements make up much of a band edge in the run that relaxed the cell, so that side's mass is uncertain. No Boltzmann mobility is given for holes. The holes' conductivity mass is over 3 electron masses, so they would go only about an atomic spacing between collisions, and band transport doesn't describe them. Scattering by optical phonons' short-range forces, by other defects and by grain boundaries is left out, which makes a mobility too high. AMSET counts each collision with a polar phonon in full, though most only deflect a carrier slightly, which makes it too low. These mobilities are of carriers that stay in their bands. One that traps itself on a site hops in every direction, and its band's mobility then doesn't apply. AMSET can't tell whether that happens. Whether the crystal can be doped is a question for its defects.

## The gap against temperature of Mg5Zn8Sn5O4F28 in polymorph F1

Structure: F1-1 (P1), 50 atoms; these results are for that ordering alone

Atoms move even at 0 K, and that moves the band edges. The shift is found here by freezing the motion. In a supercell every phonon is given its root mean square amplitude at a temperature, with a random sign, and DFT gives the levels of that one arrangement. Each pattern of signs is calculated forward and reversed, which cancels every term that is odd in the displacements, and several patterns show how much is left of the cross terms between modes. The same signs serve at every temperature. Freezing the atoms is sound between levels that lie far more than a phonon's energy apart, and is rough for closer ones.

The levels are from VASP with r²SCAN+rVV10 at a cutoff of 500 eV. The density is summed at the one wave vector (¼, ¼, ¼) of the supercell, which can split degenerate levels a little, and the wave vectors of the band edges are added with no weight. The weighted point alone sets the Fermi level, so the occupations that VASP prints at the others mean nothing, and the edges are found by counting bands. Only differences from the same supercell at rest are used. A single edge's shift is measured from the cell's mean electrostatic potential, and only the gap's is free of that reference.

### The supercells and their phonons

A displaced supercell samples only the phonons whose waves fit it, so it should be wide in every direction. Among the multiples of the cell of its size, the roundest was taken, and a smaller one to show how much the size matters.

| Supercell | Atoms | Rows, in the cell's vectors | Lengths (Å) | Volume (Å³) |
| --- | --- | --- | --- | --- |
| Main | 100 | 1 −1 0; 0 1 −1; 1 0 1 | 11.39, 11.88, 12.34 | 1273 |
| Small | 50 | 1 0 0; 0 1 0; 0 0 1 | 6.46, 9.99, 10.48 | 636 |

The phonons come from PET-MAD, a potential learned from r²SCAN, which is the one meant here unless another is named, by displacements of 0.02 Å at DFT's lattice. Its atoms were first relaxed, and moved by at most 0.064 Å. The modes are then laid on DFT's own positions. All of that took 142 s of wall time on 16 virtual x86-64 CPUs (AMD EPYC), loading included. The main supercell has 297 modes besides the translations, all real. Their frequencies in THz are:

```
0.63 1.06 1.13 1.35 1.46 1.50 1.55 1.60 1.68 1.69 1.77 1.85 1.90 1.98 1.98 2.16
2.16 2.23 2.25 2.27 2.28 2.38 2.39 2.43 2.45 2.47 2.60 2.63 2.73 2.73 2.73 2.75
2.78 2.86 2.95 3.00 3.01 3.06 3.10 3.19 3.22 3.24 3.29 3.37 3.37 3.39 3.43 3.44
3.56 3.57 3.64 3.64 3.67 3.69 3.74 3.76 3.85 3.87 3.88 3.93 3.93 4.01 4.03 4.05
4.08 4.10 4.12 4.13 4.18 4.21 4.23 4.29 4.37 4.40 4.48 4.51 4.53 4.55 4.57 4.57
4.63 4.67 4.73 4.74 4.76 4.78 4.79 4.80 4.83 4.86 4.97 4.99 5.01 5.05 5.08 5.12
5.12 5.15 5.17 5.21 5.23 5.30 5.37 5.38 5.43 5.45 5.51 5.51 5.56 5.61 5.64 5.67
5.72 5.82 5.82 5.85 5.96 5.98 6.04 6.05 6.05 6.10 6.15 6.19 6.24 6.26 6.33 6.34
6.40 6.44 6.49 6.54 6.56 6.63 6.65 6.70 6.70 6.76 6.83 6.84 6.92 6.94 7.01 7.05
7.13 7.18 7.21 7.24 7.24 7.29 7.31 7.36 7.41 7.41 7.46 7.53 7.66 7.72 7.76 7.78
7.83 7.86 7.87 7.89 7.94 8.07 8.09 8.13 8.15 8.19 8.24 8.38 8.40 8.45 8.51 8.51
8.56 8.57 8.61 8.62 8.72 8.84 8.87 8.91 9.02 9.04 9.13 9.17 9.17 9.25 9.27 9.27
9.38 9.39 9.42 9.44 9.48 9.50 9.67 9.69 9.78 9.80 9.90 9.94 10.01 10.12 10.15 10.26
10.42 10.43 10.49 10.54 10.57 10.72 10.78 10.91 10.91 11.04 11.05 11.12 11.24 11.32 11.37 11.42
11.44 11.48 11.61 11.67 11.74 11.79 11.87 11.93 11.96 12.05 12.10 12.14 12.23 12.32 12.34 12.42
12.55 12.66 12.78 12.81 12.88 12.90 12.99 13.12 13.13 13.16 13.18 13.27 13.28 13.45 13.53 13.57
13.72 13.79 13.83 13.90 13.90 13.94 13.99 14.16 14.18 14.35 14.40 14.48 14.73 14.80 14.92 14.96
15.04 15.08 15.11 15.15 15.21 15.22 15.36 15.45 15.55 15.57 15.71 15.74 15.83 15.91 16.08 16.22
16.43 16.53 16.74 16.81 17.25 17.64 17.72 17.91 18.18
```

A mode of angular frequency ω has the mean square amplitude σ² = (ħ/2ω) coth(ħω/2kT), in coordinates weighted by the square root of the mass. Summed over the modes, that gives each element's root mean square displacement along one axis, in pm:

| T (K) | O | F | Mg | Zn | Sn |
| --- | --- | --- | --- | --- | --- |
| 0 | 5.9 | 6.5 | 5.0 | 4.4 | 4.0 |
| 75 | 7.0 | 7.2 | 5.4 | 5.5 | 5.6 |
| 150 | 8.6 | 8.6 | 6.2 | 7.1 | 7.6 |
| 300 | 11.4 | 11.5 | 8.0 | 9.7 | 10.6 |
| 600 | 15.7 | 15.9 | 11.0 | 13.6 | 14.9 |

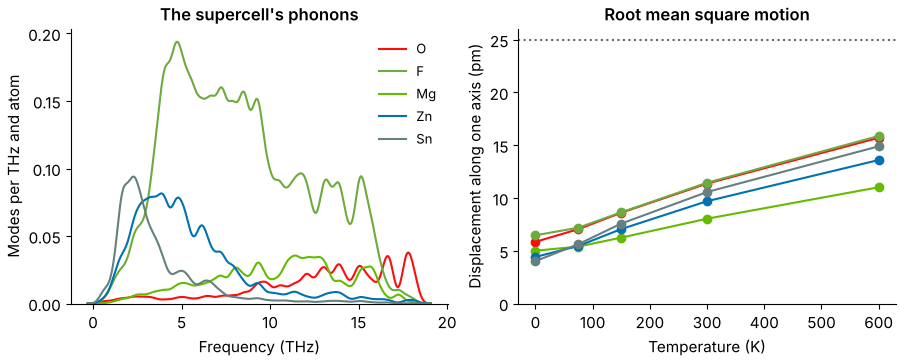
The phonons from which the supercell of 100 atoms is displaced, divided among the elements by their shares of each mode's kinetic energy (left), and each element's harmonic motion (right). Temperatures at which any element passes the dotted line aren't used.

Harmonic motion is taken as a guide only up to 25 pm, and the supercells are displaced as at 0, 300 and 600 K.

### The main supercell, of 100 atoms

At rest its 792 electrons fill 396 bands. VASP's settings, its cycles and its levels round the gap were:

```
ENCUT = 500
EDIFF = 2.9999999999999997e-05
NBANDS = 486
ISMEAR = 0
SIGMA = 0.02
METAGGA = R2SCAN
LUSE_VDW = True
BPARAM = 11.95
CPARAM = 0.0093
ISYM = -1
```

```
       N       E                     dE             d eps       ncg     rms          rms(c)
DAV:   1    -0.896713744579E+03   -0.89671E+03   -0.16158E+01  4940   0.325E+01    0.497E+00
DAV:   2    -0.896205043798E+03    0.50870E+00   -0.49764E+00  4190   0.311E+01    0.160E+00
DAV:   3    -0.896455689335E+03   -0.25065E+00   -0.30726E+00  5180   0.119E+01    0.140E+00
DAV:   4    -0.896532861059E+03   -0.77172E-01   -0.89929E-01  5880   0.499E+00    0.109E+00
DAV:   5    -0.896546478176E+03   -0.13617E-01   -0.10211E-01  5790   0.237E+00    0.825E-01
DAV:   6    -0.896546342218E+03    0.13596E-03   -0.49915E-02  5760   0.149E+00    0.223E-01
DAV:   7    -0.896546236509E+03    0.10571E-03   -0.11447E-02  4740   0.103E+00    0.793E-02
DAV:   8    -0.896546300037E+03   -0.63529E-04   -0.38923E-03  4390   0.545E-01    0.549E-02
DAV:   9    -0.896546411438E+03   -0.11140E-03   -0.12871E-03  3490   0.467E-01    0.386E-02
DAV:  10    -0.896546269049E+03    0.14239E-03   -0.25699E-03  5050   0.196E-01    0.312E-02
DAV:  11    -0.896546254225E+03    0.14825E-04   -0.18199E-04  3490   0.108E-01    0.258E-02
DAV:  12    -0.896546227481E+03    0.26744E-04   -0.40232E-05  2100   0.918E-02
   1 F= -.89654623E+03 E0= -.89654623E+03  d E =-.302733E-48
```

```
 k-point     2 :      -0.5000    0.0000   -0.5000
  band No.  band energies     occupation
    391       1.4854      2.00000
    392       1.7716      2.00000
    393       1.9630      2.00000
    394       2.0544      2.00000
    395       2.6073      2.00000
    396       2.6284      2.00000
    397       5.8661      0.00000
    398       5.9923      0.00000
    399       6.0662      0.00000
    400       6.2141      0.00000
    401       6.4419      0.00000
    402       6.5460      0.00000
 k-point     3 :       0.1667    0.3333   -0.5000
  band No.  band energies     occupation
    391       1.5387      2.00000
    392       1.7807      2.00000
    393       1.9650      2.00000
    394       2.0614      2.00000
    395       2.6147      2.00000
    396       2.6217      2.00000
    397       5.8387      0.00000
    398       5.8874      0.00000
    399       6.0513      0.00000
    400       6.2550      0.00000
    401       6.5623      0.00000
    402       6.5776      0.00000
```

In the supercell's zone the valence edge lies at (−0.5, 0, −0.5), and the conduction edge at (0.167, 0.333, −0.5). The gap at rest is 5.8387 − 2.6284 = 3.2103 eV, the energy is −896.5462 eV, and the root mean square force 0.008 eV/Å.

Vibrations mix levels that are closer than a phonon's energy, which here reaches 75 meV. So each edge is followed as the mean of a group of levels, cut off at the widest spacing that starts within 75 meV of the edge and ends beyond 35 meV. That is the mean of 2 levels within 0.021 eV for the valence edge, at 2.6178 eV, and the mean of 2 levels within 0.049 eV for the conduction edge, at 5.8631 eV. Their separation at rest is 3.2452 eV, and its change is taken as the gap's shift.

#### Main supercell at 0 K

Pattern 1, forward: 13 cycles, energy −893.8961 eV, root mean square force 0.499 eV/Å.

```
 k-point     2 :      -0.5000    0.0000   -0.5000
  band No.  band energies     occupation
    391       1.4627      2.00000
    392       1.8261      2.00000
    393       1.8492      2.00000
    394       2.1736      2.00000
    395       2.4363      2.00000
    396       2.8757      2.00000
    397       5.6842      0.00000
    398       5.8192      0.00000
    399       5.9150      0.00000
    400       6.0320      0.00000
    401       6.3377      0.00000
    402       6.4429      0.00000
 k-point     3 :       0.1667    0.3333   -0.5000
  band No.  band energies     occupation
    391       1.5548      2.00000
    392       1.8283      2.00000
    393       1.8552      2.00000
    394       2.1814      2.00000
    395       2.4410      2.00000
    396       2.8784      2.00000
    397       5.7009      0.00000
    398       5.7217      0.00000
    399       5.8479      0.00000
    400       6.1436      0.00000
    401       6.3951      0.00000
    402       6.4307      0.00000
```

Pattern 1, reversed: 13 cycles, energy −894.0470 eV, root mean square force 0.458 eV/Å.

```
 k-point     2 :      -0.5000    0.0000   -0.5000
  band No.  band energies     occupation
    391       1.6000      2.00000
    392       1.7592      2.00000
    393       2.0707      2.00000
    394       2.1278      2.00000
    395       2.4647      2.00000
    396       2.9203      2.00000
    397       5.8518      0.00000
    398       5.8912      0.00000
    399       6.0730      0.00000
    400       6.1777      0.00000
    401       6.3874      0.00000
    402       6.5258      0.00000
 k-point     3 :       0.1667    0.3333   -0.5000
  band No.  band energies     occupation
    391       1.6884      2.00000
    392       1.7840      2.00000
    393       2.0721      2.00000
    394       2.1323      2.00000
    395       2.4617      2.00000
    396       2.9187      2.00000
    397       5.7344      0.00000
    398       5.8957      0.00000
    399       6.0290      0.00000
    400       6.2506      0.00000
    401       6.4675      0.00000
    402       6.6301      0.00000
```

Pattern 2, forward: 13 cycles, energy −894.0091 eV, root mean square force 0.471 eV/Å.

```
 k-point     2 :      -0.5000    0.0000   -0.5000
  band No.  band energies     occupation
    391       1.4557      2.00000
    392       1.8072      2.00000
    393       1.8736      2.00000
    394       2.1138      2.00000
    395       2.6062      2.00000
    396       2.7879      2.00000
    397       5.7822      0.00000
    398       5.8501      0.00000
    399       6.0909      0.00000
    400       6.2121      0.00000
    401       6.3627      0.00000
    402       6.5151      0.00000
 k-point     3 :       0.1667    0.3333   -0.5000
  band No.  band energies     occupation
    391       1.5252      2.00000
    392       1.8095      2.00000
    393       1.8848      2.00000
    394       2.1210      2.00000
    395       2.6035      2.00000
    396       2.7897      2.00000
    397       5.7134      0.00000
    398       5.8233      0.00000
    399       6.0750      0.00000
    400       6.2819      0.00000
    401       6.4287      0.00000
    402       6.5305      0.00000
```

Pattern 2, reversed: 13 cycles, energy −893.9990 eV, root mean square force 0.476 eV/Å.

```
 k-point     2 :      -0.5000    0.0000   -0.5000
  band No.  band energies     occupation
    391       1.5348      2.00000
    392       1.7223      2.00000
    393       2.0546      2.00000
    394       2.1932      2.00000
    395       2.4526      2.00000
    396       2.7121      2.00000
    397       5.8722      0.00000
    398       5.9313      0.00000
    399       5.9710      0.00000
    400       6.1959      0.00000
    401       6.2949      0.00000
    402       6.5133      0.00000
 k-point     3 :       0.1667    0.3333   -0.5000
  band No.  band energies     occupation
    391       1.5717      2.00000
    392       1.7309      2.00000
    393       2.0562      2.00000
    394       2.1981      2.00000
    395       2.4507      2.00000
    396       2.7160      2.00000
    397       5.8186      0.00000
    398       5.8941      0.00000
    399       5.9564      0.00000
    400       6.1280      0.00000
    401       6.4438      0.00000
    402       6.5797      0.00000
```

Pattern 3, forward: 14 cycles, energy −893.9976 eV, root mean square force 0.478 eV/Å.

```
 k-point     2 :      -0.5000    0.0000   -0.5000
  band No.  band energies     occupation
    391       1.4682      2.00000
    392       1.7280      2.00000
    393       1.8099      2.00000
    394       1.9898      2.00000
    395       2.5305      2.00000
    396       2.5813      2.00000
    397       5.6416      0.00000
    398       5.7694      0.00000
    399       6.0505      0.00000
    400       6.1559      0.00000
    401       6.3804      0.00000
    402       6.4982      0.00000
 k-point     3 :       0.1667    0.3333   -0.5000
  band No.  band energies     occupation
    391       1.5518      2.00000
    392       1.7438      2.00000
    393       1.8132      2.00000
    394       1.9954      2.00000
    395       2.5315      2.00000
    396       2.5738      2.00000
    397       5.6455      0.00000
    398       5.6688      0.00000
    399       6.0205      0.00000
    400       6.2305      0.00000
    401       6.4611      0.00000
    402       6.5140      0.00000
```

Pattern 3, reversed: 16 cycles, energy −894.0267 eV, root mean square force 0.462 eV/Å.

```
 k-point     2 :      -0.5000    0.0000   -0.5000
  band No.  band energies     occupation
    391       1.5160      2.00000
    392       1.6987      2.00000
    393       2.0273      2.00000
    394       2.2337      2.00000
    395       2.8100      2.00000
    396       2.8932      2.00000
    397       5.9359      0.00000
    398       5.9784      0.00000
    399       6.0635      0.00000
    400       6.2258      0.00000
    401       6.3206      0.00000
    402       6.4020      0.00000
 k-point     3 :       0.1667    0.3333   -0.5000
  band No.  band energies     occupation
    391       1.5398      2.00000
    392       1.7011      2.00000
    393       2.0312      2.00000
    394       2.2384      2.00000
    395       2.8167      2.00000
    396       2.8904      2.00000
    397       5.8494      0.00000
    398       5.9431      0.00000
    399       6.0334      0.00000
    400       6.1424      0.00000
    401       6.5285      0.00000
    402       6.5965      0.00000
```

| Pattern | Separation, forward (eV) | Reversed (eV) | Their mean (eV) | Less that at rest (meV) | Valence edge's shift (meV) | Conduction edge's shift (meV) |
| --- | --- | --- | --- | --- | --- | --- |
| 1 | 3.0553 | 3.1225 | 3.0889 | −156.3 | +56.4 | −99.9 |
| 2 | 3.0713 | 3.2740 | 3.1726 | −72.6 | +21.9 | −50.7 |
| 3 | 3.1012 | 3.0446 | 3.0729 | −172.3 | +85.9 | −86.4 |

The mean shift of the gap is −133.7 meV, with a standard error of 30.9 meV over the 3 patterns.

#### Main supercell at 300 K

Pattern 1, forward: 14 cycles, energy −891.1779 eV, root mean square force 0.671 eV/Å.

```
 k-point     2 :      -0.5000    0.0000   -0.5000
  band No.  band energies     occupation
    391       1.4679      2.00000
    392       1.7709      2.00000
    393       1.9291      2.00000
    394       2.1786      2.00000
    395       2.4367      2.00000
    396       2.8623      2.00000
    397       5.6727      0.00000
    398       5.7226      0.00000
    399       5.8160      0.00000
    400       5.9868      0.00000
    401       6.1719      0.00000
    402       6.3884      0.00000
 k-point     3 :       0.1667    0.3333   -0.5000
  band No.  band energies     occupation
    391       1.5379      2.00000
    392       1.7715      2.00000
    393       1.9314      2.00000
    394       2.1839      2.00000
    395       2.4451      2.00000
    396       2.8680      2.00000
    397       5.5794      0.00000
    398       5.7036      0.00000
    399       5.8083      0.00000
    400       6.0822      0.00000
    401       6.2410      0.00000
    402       6.4029      0.00000
```

Pattern 1, reversed: 13 cycles, energy −891.7179 eV, root mean square force 0.594 eV/Å.

```
 k-point     2 :      -0.5000    0.0000   -0.5000
  band No.  band energies     occupation
    391       1.6132      2.00000
    392       1.7647      2.00000
    393       2.0931      2.00000
    394       2.1675      2.00000
    395       2.4284      2.00000
    396       2.9751      2.00000
    397       5.7670      0.00000
    398       5.8505      0.00000
    399       6.0581      0.00000
    400       6.1391      0.00000
    401       6.2906      0.00000
    402       6.4982      0.00000
 k-point     3 :       0.1667    0.3333   -0.5000
  band No.  band energies     occupation
    391       1.6813      2.00000
    392       1.8169      2.00000
    393       2.0925      2.00000
    394       2.1721      2.00000
    395       2.4222      2.00000
    396       2.9703      2.00000
    397       5.6377      0.00000
    398       5.8901      0.00000
    399       5.9800      0.00000
    400       6.2378      0.00000
    401       6.3691      0.00000
    402       6.5627      0.00000
```

Pattern 2, forward: 23 cycles, energy −891.7356 eV, root mean square force 0.580 eV/Å.

```
 k-point     2 :      -0.5000    0.0000   -0.5000
  band No.  band energies     occupation
    391       1.4840      2.00000
    392       1.8051      2.00000
    393       1.9359      2.00000
    394       2.2898      2.00000
    395       2.6700      2.00000
    396       2.8398      2.00000
    397       5.7209      0.00000
    398       5.8269      0.00000
    399       6.0798      0.00000
    400       6.1647      0.00000
    401       6.3066      0.00000
    402       6.4847      0.00000
 k-point     3 :       0.1667    0.3333   -0.5000
  band No.  band energies     occupation
    391       1.5490      2.00000
    392       1.8120      2.00000
    393       1.9486      2.00000
    394       2.2993      2.00000
    395       2.6641      2.00000
    396       2.8376      2.00000
    397       5.6422      0.00000
    398       5.8089      0.00000
    399       6.0623      0.00000
    400       6.2262      0.00000
    401       6.4034      0.00000
    402       6.5272      0.00000
```

Pattern 2, reversed: 13 cycles, energy −891.2532 eV, root mean square force 0.693 eV/Å.

```
 k-point     2 :      -0.5000    0.0000   -0.5000
  band No.  band energies     occupation
    391       1.5821      2.00000
    392       1.6971      2.00000
    393       2.0214      2.00000
    394       2.2504      2.00000
    395       2.3814      2.00000
    396       2.7986      2.00000
    397       5.7963      0.00000
    398       5.8120      0.00000
    399       5.8945      0.00000
    400       6.1181      0.00000
    401       6.2806      0.00000
    402       6.4040      0.00000
 k-point     3 :       0.1667    0.3333   -0.5000
  band No.  band energies     occupation
    391       1.6001      2.00000
    392       1.7073      2.00000
    393       2.0219      2.00000
    394       2.2517      2.00000
    395       2.3811      2.00000
    396       2.8038      2.00000
    397       5.6884      0.00000
    398       5.8361      0.00000
    399       5.9186      0.00000
    400       6.0465      0.00000
    401       6.3159      0.00000
    402       6.5017      0.00000
```

Pattern 3, forward: 16 cycles, energy −891.4823 eV, root mean square force 0.610 eV/Å.

```
 k-point     2 :      -0.5000    0.0000   -0.5000
  band No.  band energies     occupation
    391       1.4774      2.00000
    392       1.7005      2.00000
    393       1.8482      2.00000
    394       2.0778      2.00000
    395       2.5365      2.00000
    396       2.5598      2.00000
    397       5.6427      0.00000
    398       5.6640      0.00000
    399       5.9925      0.00000
    400       6.1368      0.00000
    401       6.3304      0.00000
    402       6.4523      0.00000
 k-point     3 :       0.1667    0.3333   -0.5000
  band No.  band energies     occupation
    391       1.5646      2.00000
    392       1.7206      2.00000
    393       1.8527      2.00000
    394       2.0812      2.00000
    395       2.5319      2.00000
    396       2.5512      2.00000
    397       5.5535      0.00000
    398       5.6625      0.00000
    399       5.9530      0.00000
    400       6.2422      0.00000
    401       6.3925      0.00000
    402       6.4641      0.00000
```

Pattern 3, reversed: 14 cycles, energy −891.5182 eV, root mean square force 0.637 eV/Å.

```
 k-point     2 :      -0.5000    0.0000   -0.5000
  band No.  band energies     occupation
    391       1.5894      2.00000
    392       1.7506      2.00000
    393       2.0402      2.00000
    394       2.4907      2.00000
    395       2.8666      2.00000
    396       2.9348      2.00000
    397       5.8510      0.00000
    398       5.9264      0.00000
    399       6.0128      0.00000
    400       6.2049      0.00000
    401       6.2691      0.00000
    402       6.3165      0.00000
 k-point     3 :       0.1667    0.3333   -0.5000
  band No.  band energies     occupation
    391       1.5966      2.00000
    392       1.7464      2.00000
    393       2.0434      2.00000
    394       2.4987      2.00000
    395       2.8631      2.00000
    396       2.9364      2.00000
    397       5.7793      0.00000
    398       5.8661      0.00000
    399       5.9633      0.00000
    400       6.1044      0.00000
    401       6.5082      0.00000
    402       6.5862      0.00000
```

| Pattern | Separation, forward (eV) | Reversed (eV) | Their mean (eV) | Less that at rest (meV) | Valence edge's shift (meV) | Conduction edge's shift (meV) |
| --- | --- | --- | --- | --- | --- | --- |
| 1 | 2.9920 | 3.0621 | 3.0271 | −218.1 | +57.8 | −160.4 |
| 2 | 2.9707 | 3.1723 | 3.0715 | −173.8 | +54.6 | −119.2 |
| 3 | 3.0598 | 2.9220 | 2.9909 | −254.3 | +106.6 | −147.7 |

The mean shift of the gap is −215.4 meV, with a standard error of 23.3 meV over the 3 patterns.

#### Main supercell at 600 K

Pattern 1, forward: 13 cycles, energy −885.5378 eV, root mean square force 1.220 eV/Å.

```
 k-point     2 :      -0.5000    0.0000   -0.5000
  band No.  band energies     occupation
    391       1.5405      2.00000
    392       1.7283      2.00000
    393       1.9313      2.00000
    394       2.2383      2.00000
    395       2.4587      2.00000
    396       2.9138      2.00000
    397       5.4913      0.00000
    398       5.6584      0.00000
    399       5.6839      0.00000
    400       5.8680      0.00000
    401       6.0120      0.00000
    402       6.2829      0.00000
 k-point     3 :       0.1667    0.3333   -0.5000
  band No.  band energies     occupation
    391       1.5573      2.00000
    392       1.7275      2.00000
    393       1.9327      2.00000
    394       2.2412      2.00000
    395       2.4691      2.00000
    396       2.9200      2.00000
    397       5.4040      0.00000
    398       5.5711      0.00000
    399       5.7710      0.00000
    400       5.9830      0.00000
    401       6.0408      0.00000
    402       6.3038      0.00000
```

Pattern 1, reversed: 14 cycles, energy −887.3713 eV, root mean square force 0.880 eV/Å.

```
 k-point     2 :      -0.5000    0.0000   -0.5000
  band No.  band energies     occupation
    391       1.6428      2.00000
    392       1.7958      2.00000
    393       2.1298      2.00000
    394       2.2698      2.00000
    395       2.4407      2.00000
    396       3.0934      2.00000
    397       5.6197      0.00000
    398       5.7745      0.00000
    399       5.9895      0.00000
    400       6.0648      0.00000
    401       6.1481      0.00000
    402       6.4522      0.00000
 k-point     3 :       0.1667    0.3333   -0.5000
  band No.  band energies     occupation
    391       1.6791      2.00000
    392       1.8812      2.00000
    393       2.1251      2.00000
    394       2.2772      2.00000
    395       2.4318      2.00000
    396       3.0868      2.00000
    397       5.5083      0.00000
    398       5.8035      0.00000
    399       5.8938      0.00000
    400       6.1596      0.00000
    401       6.2749      0.00000
    402       6.4591      0.00000
```

Pattern 2, forward: 13 cycles, energy −887.4254 eV, root mean square force 0.820 eV/Å.

```
 k-point     2 :      -0.5000    0.0000   -0.5000
  band No.  band energies     occupation
    391       1.5495      2.00000
    392       1.8104      2.00000
    393       2.0271      2.00000
    394       2.4050      2.00000
    395       2.7253      2.00000
    396       2.9167      2.00000
    397       5.5892      0.00000
    398       5.7445      0.00000
    399       6.0237      0.00000
    400       6.0632      0.00000
    401       6.2033      0.00000
    402       6.4135      0.00000
 k-point     3 :       0.1667    0.3333   -0.5000
  band No.  band energies     occupation
    391       1.6026      2.00000
    392       1.8210      2.00000
    393       2.0440      2.00000
    394       2.4139      2.00000
    395       2.7171      2.00000
    396       2.9137      2.00000
    397       5.5167      0.00000
    398       5.7296      0.00000
    399       6.0091      0.00000
    400       6.0947      0.00000
    401       6.3177      0.00000
    402       6.4583      0.00000
```

Pattern 2, reversed: 12 cycles, energy −885.7143 eV, root mean square force 1.284 eV/Å.

```
 k-point     2 :      -0.5000    0.0000   -0.5000
  band No.  band energies     occupation
    391       1.6280      2.00000
    392       1.7298      2.00000
    393       1.9933      2.00000
    394       2.2164      2.00000
    395       2.5041      2.00000
    396       2.9330      2.00000
    397       5.6594      0.00000
    398       5.6765      0.00000
    399       5.8402      0.00000
    400       6.0288      0.00000
    401       6.2118      0.00000
    402       6.2855      0.00000
 k-point     3 :       0.1667    0.3333   -0.5000
  band No.  band energies     occupation
    391       1.6388      2.00000
    392       1.7336      2.00000
    393       1.9931      2.00000
    394       2.2093      2.00000
    395       2.5090      2.00000
    396       2.9393      2.00000
    397       5.5463      0.00000
    398       5.7206      0.00000
    399       5.8624      0.00000
    400       5.9800      0.00000
    401       6.1913      0.00000
    402       6.3932      0.00000
```

Pattern 3, forward: 13 cycles, energy −886.3865 eV, root mean square force 1.076 eV/Å.

```
 k-point     2 :      -0.5000    0.0000   -0.5000
  band No.  band energies     occupation
    391       1.4837      2.00000
    392       1.6711      2.00000
    393       1.8998      2.00000
    394       2.1263      2.00000
    395       2.5370      2.00000
    396       2.5615      2.00000
    397       5.5077      0.00000
    398       5.5781      0.00000
    399       5.9095      0.00000
    400       6.0314      0.00000
    401       6.2585      0.00000
    402       6.3678      0.00000
 k-point     3 :       0.1667    0.3333   -0.5000
  band No.  band energies     occupation
    391       1.5850      2.00000
    392       1.6880      2.00000
    393       1.9045      2.00000
    394       2.1287      2.00000
    395       2.5143      2.00000
    396       2.5618      2.00000
    397       5.4082      0.00000
    398       5.5967      0.00000
    399       5.8433      0.00000
    400       6.1849      0.00000
    401       6.2927      0.00000
    402       6.3580      0.00000
```

Pattern 3, reversed: 18 cycles, energy −886.5844 eV, root mean square force 1.087 eV/Å.

```
 k-point     2 :      -0.5000    0.0000   -0.5000
  band No.  band energies     occupation
    391       1.6455      2.00000
    392       1.8643      2.00000
    393       2.1068      2.00000
    394       2.6982      2.00000
    395       2.9366      2.00000
    396       3.1384      2.00000
    397       5.7260      0.00000
    398       5.8279      0.00000
    399       5.9553      0.00000
    400       6.1153      0.00000
    401       6.2203      0.00000
    402       6.2785      0.00000
 k-point     3 :       0.1667    0.3333   -0.5000
  band No.  band energies     occupation
    391       1.6397      2.00000
    392       1.8586      2.00000
    393       2.1111      2.00000
    394       2.7115      2.00000
    395       2.9294      2.00000
    396       3.1370      2.00000
    397       5.6585      0.00000
    398       5.7543      0.00000
    399       5.8823      0.00000
    400       6.0964      0.00000
    401       6.4334      0.00000
    402       6.5453      0.00000
```

| Pattern | Separation, forward (eV) | Reversed (eV) | Their mean (eV) | Less that at rest (meV) | Valence edge's shift (meV) | Conduction edge's shift (meV) |
| --- | --- | --- | --- | --- | --- | --- |
| 1 | 2.8013 | 2.8888 | 2.8451 | −400.1 | +108.8 | −291.3 |
| 2 | 2.8022 | 2.9149 | 2.8585 | −386.7 | +151.9 | −234.8 |
| 3 | 2.9532 | 2.6689 | 2.8111 | −434.2 | +175.5 | −258.6 |

The mean shift of the gap is −407.0 meV, with a standard error of 14.1 meV over the 3 patterns.

### The small supercell, of 50 atoms

At rest its 396 electrons fill 198 bands. VASP's settings, its cycles and its levels round the gap were:

```
ENCUT = 500
EDIFF = 1.4999999999999999e-05
NBANDS = 243
ISMEAR = 0
SIGMA = 0.02
METAGGA = R2SCAN
LUSE_VDW = True
BPARAM = 11.95
CPARAM = 0.0093
ISYM = -1
```

```
       N       E                     dE             d eps       ncg     rms          rms(c)
DAV:   1    -0.448293538407E+03   -0.44829E+03   -0.86090E+00  3030   0.255E+01    0.239E+00
DAV:   2    -0.448234638025E+03    0.58900E-01   -0.63956E-01  2340   0.154E+01    0.120E+00
DAV:   3    -0.448261686813E+03   -0.27049E-01   -0.36269E-01  2910   0.659E+00    0.682E-01
DAV:   4    -0.448273072715E+03   -0.11386E-01   -0.10039E-01  2940   0.284E+00    0.491E-01
DAV:   5    -0.448275156822E+03   -0.20841E-02   -0.25498E-02  2640   0.196E+00    0.138E-01
DAV:   6    -0.448274546085E+03    0.61074E-03   -0.39583E-03  2310   0.149E+00    0.548E-02
DAV:   7    -0.448274883937E+03   -0.33785E-03   -0.42816E-03  3060   0.375E-01    0.404E-02
DAV:   8    -0.448274814251E+03    0.69686E-04   -0.42177E-04  2625   0.202E-01    0.202E-02
DAV:   9    -0.448274636419E+03    0.17783E-03   -0.13313E-04  2265   0.151E-01    0.835E-03
DAV:  10    -0.448274618086E+03    0.18333E-04   -0.28436E-05  1365   0.875E-02    0.533E-03
DAV:  11    -0.448274610416E+03    0.76706E-05   -0.11713E-05  1170   0.570E-02    0.283E-03
DAV:  12    -0.448274604697E+03    0.57183E-05   -0.89727E-06  1170   0.415E-02
   1 F= -.44827460E+03 E0= -.44827460E+03  d E =-.123268E-35
```

```
 k-point     2 :      -0.5000    0.0000    0.0000
  band No.  band energies     occupation
    193       0.9981      2.00000
    194       1.2054      2.00000
    195       1.3865      2.00000
    196       1.7716      2.00000
    197       1.9604      2.00000
    198       2.6293      2.00000
    199       5.9922      0.00000
    200       6.2151      0.00000
    201       6.5459      0.00000
    202       6.6584      0.00000
    203       6.9172      0.00000
    204       7.1466      0.00000
 k-point     3 :      -0.5000    0.3333    0.0000
  band No.  band energies     occupation
    193       0.9678      2.00000
    194       1.2301      2.00000
    195       1.3969      2.00000
    196       1.7805      2.00000
    197       1.9623      2.00000
    198       2.6226      2.00000
    199       5.8389      0.00000
    200       6.2556      0.00000
    201       6.5632      0.00000
    202       6.7314      0.00000
    203       6.9335      0.00000
    204       7.0064      0.00000
```

In the supercell's zone the valence edge lies at (−0.5, 0, 0), and the conduction edge at (−0.5, 0.333, 0). The gap at rest is 5.8389 − 2.6293 = 3.2096 eV, the energy is −448.2746 eV, and the root mean square force 0.013 eV/Å.

Vibrations mix levels that are closer than a phonon's energy, which here reaches 73 meV. So each edge is followed as the mean of a group of levels, cut off at the widest spacing that starts within 73 meV of the edge and ends beyond 35 meV. That is one level for the valence edge, at 2.6293 eV, and one level for the conduction edge, at 5.8389 eV. Their separation at rest is 3.2096 eV, and its change is taken as the gap's shift.

#### Small supercell at 300 K

Pattern 1, forward: 12 cycles, energy −445.6243 eV, root mean square force 0.679 eV/Å.

```
 k-point     2 :      -0.5000    0.0000    0.0000
  band No.  band energies     occupation
    193       1.1272      2.00000
    194       1.1792      2.00000
    195       1.4514      2.00000
    196       1.8411      2.00000
    197       2.0553      2.00000
    198       3.0312      2.00000
    199       5.9059      0.00000
    200       6.2009      0.00000
    201       6.4232      0.00000
    202       6.6923      0.00000
    203       6.9648      0.00000
    204       7.0893      0.00000
 k-point     3 :      -0.5000    0.3333    0.0000
  band No.  band energies     occupation
    193       1.0539      2.00000
    194       1.2624      2.00000
    195       1.4401      2.00000
    196       1.8513      2.00000
    197       2.0564      2.00000
    198       3.0204      2.00000
    199       5.7680      0.00000
    200       6.1595      0.00000
    201       6.5857      0.00000
    202       6.7655      0.00000
    203       7.0087      0.00000
    204       7.1010      0.00000
```

Pattern 1, reversed: 12 cycles, energy −445.7623 eV, root mean square force 0.627 eV/Å.

```
 k-point     2 :      -0.5000    0.0000    0.0000
  band No.  band energies     occupation
    193       1.1872      2.00000
    194       1.3092      2.00000
    195       1.4016      2.00000
    196       1.6735      2.00000
    197       2.0235      2.00000
    198       2.4240      2.00000
    199       5.7372      0.00000
    200       6.0529      0.00000
    201       6.2787      0.00000
    202       6.6273      0.00000
    203       6.6854      0.00000
    204       6.8034      0.00000
 k-point     3 :      -0.5000    0.3333    0.0000
  band No.  band energies     occupation
    193       1.1729      2.00000
    194       1.2787      2.00000
    195       1.4523      2.00000
    196       1.6753      2.00000
    197       2.0244      2.00000
    198       2.4237      2.00000
    199       5.6300      0.00000
    200       6.1049      0.00000
    201       6.2708      0.00000
    202       6.4748      0.00000
    203       6.6676      0.00000
    204       6.8818      0.00000
```

Pattern 2, forward: 12 cycles, energy −445.9666 eV, root mean square force 0.539 eV/Å.

```
 k-point     2 :      -0.5000    0.0000    0.0000
  band No.  band energies     occupation
    193       1.1741      2.00000
    194       1.3280      2.00000
    195       1.5712      2.00000
    196       1.9206      2.00000
    197       2.1651      2.00000
    198       2.8127      2.00000
    199       6.0181      0.00000
    200       6.4071      0.00000
    201       6.5421      0.00000
    202       6.9098      0.00000
    203       7.0067      0.00000
    204       7.1385      0.00000
 k-point     3 :      -0.5000    0.3333    0.0000
  band No.  band energies     occupation
    193       1.1460      2.00000
    194       1.3477      2.00000
    195       1.5935      2.00000
    196       1.9193      2.00000
    197       2.1865      2.00000
    198       2.7979      2.00000
    199       5.9205      0.00000
    200       6.4372      0.00000
    201       6.5989      0.00000
    202       6.8068      0.00000
    203       6.9919      0.00000
    204       7.0937      0.00000
```

Pattern 2, reversed: 12 cycles, energy −445.8486 eV, root mean square force 0.607 eV/Å.

```
 k-point     2 :      -0.5000    0.0000    0.0000
  band No.  band energies     occupation
    193       0.9438      2.00000
    194       1.0940      2.00000
    195       1.3441      2.00000
    196       1.5187      2.00000
    197       2.0337      2.00000
    198       2.5889      2.00000
    199       5.7125      0.00000
    200       5.9378      0.00000
    201       6.2067      0.00000
    202       6.4120      0.00000
    203       6.6762      0.00000
    204       6.8726      0.00000
 k-point     3 :      -0.5000    0.3333    0.0000
  band No.  band energies     occupation
    193       0.9098      2.00000
    194       1.1297      2.00000
    195       1.3522      2.00000
    196       1.5104      2.00000
    197       2.0362      2.00000
    198       2.5896      2.00000
    199       5.5663      0.00000
    200       5.8861      0.00000
    201       6.3437      0.00000
    202       6.5208      0.00000
    203       6.7371      0.00000
    204       6.8158      0.00000
```

| Pattern | Separation, forward (eV) | Reversed (eV) | Their mean (eV) | Less that at rest (meV) | Valence edge's shift (meV) | Conduction edge's shift (meV) |
| --- | --- | --- | --- | --- | --- | --- |
| 1 | 2.7368 | 3.2060 | 2.9714 | −238.2 | +98.3 | −139.9 |
| 2 | 3.1078 | 2.9774 | 3.0426 | −167.0 | +71.5 | −95.5 |

The mean shift of the gap is −202.6 meV, with a standard error of 35.6 meV over the 2 patterns.

### Wider groups of levels

Displacements also make the edge's levels repel those a little further out. That narrows the gap in the real crystal too, but a supercell holds only a few of those levels, and one that happens to lie close can push far too hard. In a flat band the outermost level is also just that of the site which the displacements favour most. The mean of a wider group, cut off at the widest spacing between 0.15 and 0.35 eV from the edge, has none of these effects among its own levels, real or not, though it keeps those with deeper ones, and may take in other bands that move differently. Its difference from the edge's own shift is counted as an error. In the main supercell the wide groups have 2 and 3 of the valence and conduction levels, whose means lie 3.3079 eV apart at rest. In the small supercell the wide groups have 1 and 1 of the valence and conduction levels, whose means lie 3.2096 eV apart at rest.

| Supercell | T (K) | Pattern | Separation, forward (eV) | Reversed (eV) | Their mean less that at rest (meV) |
| --- | --- | --- | --- | --- | --- |
| Main | 0 | 1 | 3.1008 | 3.1939 | −160.6 |
| Main | 0 | 2 | 3.1735 | 3.3074 | −67.5 |
| Main | 0 | 3 | 3.2224 | 3.0904 | −151.6 |
| Main | 300 | 1 | 3.0476 | 3.1342 | −217.1 |
| Main | 300 | 2 | 3.0829 | 3.2244 | −154.3 |
| Main | 300 | 3 | 3.1748 | 2.9689 | −236.1 |
| Main | 600 | 1 | 2.8958 | 2.9681 | −376.0 |
| Main | 600 | 2 | 2.9308 | 2.9912 | −346.9 |
| Main | 600 | 3 | 3.0668 | 2.7275 | −410.8 |
| Small | 300 | 1 | 2.7368 | 3.2060 | −238.2 |
| Small | 300 | 2 | 3.1078 | 2.9774 | −167.0 |

### The amplitudes against DFT's forces

The displaced supercells also test the amplitudes. DFT's forces F do the work W = −F·u against the displacements u, which for harmonic motion is twice the energy E above rest. So 2E − W/2 is the quadratic part of DFT's energy, which should equal the potential's harmonic energy, and W/2 − E is the quartic part.

| T (K) | Pattern | Potential's harmonic energy (eV) | E, mean of the pair (eV) | W, mean of the pair (eV) | Quadratic part (eV) | Quartic part (eV) |
| --- | --- | --- | --- | --- | --- | --- |
| 0 | 1 | 2.449 | 2.575 | 5.237 | 2.531 | 0.044 |
| 0 | 2 | 2.449 | 2.542 | 5.142 | 2.513 | 0.029 |
| 0 | 3 | 2.449 | 2.534 | 5.137 | 2.500 | 0.034 |
| 300 | 1 | 4.472 | 5.098 | 11.117 | 4.638 | 0.460 |
| 300 | 2 | 4.472 | 5.052 | 10.929 | 4.639 | 0.413 |
| 300 | 3 | 4.472 | 5.046 | 10.983 | 4.600 | 0.446 |
| 600 | 1 | 8.009 | 10.092 | 24.076 | 8.145 | 1.946 |
| 600 | 2 | 8.009 | 9.976 | 23.778 | 8.064 | 1.913 |
| 600 | 3 | 8.009 | 10.061 | 24.306 | 7.968 | 2.092 |

The mean work over twice the potential's mean harmonic energy is r = 1.056 at 0 K, r = 1.231 at 300 K and r = 1.502 at 600 K. A ratio above 1, from either part, means that DFT's own amplitudes would be smaller. Their squares, and with them the shift, go as 1/√r at 0 K and nearer to 1/r when warm.

### Polar waves longer than the supercell

A periodic supercell holds no wave longer than itself, and so misses the long-range field of those longitudinal optical phonons, which binds a free electron and a free hole. That part is added by Fröhlich's model, to lowest order, over a sphere of wave vectors with the volume of the supercell's zone. Its radius is q = (6π²/1273)^(1/3) = 0.3597 Å⁻¹. A phonon of energy ħω and strength s moves an edge of mass m into the gap by s (e²k/π) [(n + 1) arctan(q/k) + (n/2) ln|(q − k)/(q + k)|], where k = √(2mω/ħ), n is its Bose occupation and e² = 14.400 eV Å. The second term, for absorption, works against the first, so this part need not grow on warming. Its singularity at q = k is rounded off over a tenth of k.

The phonons and strengths are the poles of the inverse of the direction-averaged permittivity, from this structure's Born charges, modes at Γ and electronic permittivity, ε∞ = 2.912. Those three are taken from the calculation of the permittivity and Born charges, by perturbation theory and finite displacements. The strengths add up to 0.2530, which is 1/ε∞ less the inverse of the static permittivity. The bands' curvatures are second differences of VASP's r²SCAN levels in the relaxed structure, at each edge and 0.05 Å⁻¹ to either side of it:

| Inverse mass (1/mₑ) | Along x | Along y | Along z |
| --- | --- | --- | --- |
| Holes | 0.115 | 0.052 | 0.031 |
| Electrons | 1.024 | 0.672 | 0.761 |

The masses are the inverses of these, and are capped at 50 electron masses. An inverse mass under 0.1 means that the level moves by under 1 meV over that step, or the wrong way, so it shows little more than that the band is flat there. The formula is averaged over 400 directions d, along each of which the inverse mass is the sum of d²/m over x, y and z.

| Phonon (meV) | Strength s | Hole at 0 K (meV) | Electron at 0 K (meV) | Hole at 300 K (meV) | Electron at 300 K (meV) | Hole at 600 K (meV) | Electron at 600 K (meV) |
| --- | --- | --- | --- | --- | --- | --- | --- |
| 5.33 | 0.0011 | 0.9 | 0.3 | 3.1 | 1.5 | 5.5 | 2.8 |
| 6.40 | 0.0024 | 2.0 | 0.7 | 6.0 | 3.0 | 10.4 | 5.7 |
| 6.55 | 0.0004 | 0.4 | 0.1 | 1.1 | 0.6 | 1.9 | 1.0 |
| 7.02 | 0.0002 | 0.2 | 0.1 | 0.5 | 0.3 | 0.8 | 0.5 |
| 7.61 | 0.0003 | 0.3 | 0.1 | 0.7 | 0.4 | 1.2 | 0.8 |
| 7.82 | 0.0007 | 0.7 | 0.2 | 1.5 | 0.8 | 2.5 | 1.5 |
| 8.41 | 0.0004 | 0.4 | 0.1 | 0.8 | 0.5 | 1.3 | 0.8 |
| 9.12 | 0.0006 | 0.6 | 0.2 | 1.2 | 0.7 | 1.9 | 1.3 |
| 9.46 | 0.0004 | 0.4 | 0.2 | 0.7 | 0.5 | 1.1 | 0.8 |
| 9.64 | 0.0005 | 0.5 | 0.2 | 0.9 | 0.6 | 1.4 | 1.0 |
| 10.39 | 0.0004 | 0.4 | 0.1 | 0.6 | 0.4 | 0.9 | 0.7 |
| 10.57 | 0.0015 | 1.5 | 0.6 | 2.3 | 1.5 | 3.4 | 2.7 |
| 11.29 | 0.0015 | 1.5 | 0.6 | 2.2 | 1.5 | 3.1 | 2.7 |
| 11.65 | 0.0011 | 1.1 | 0.4 | 1.6 | 1.1 | 2.1 | 1.9 |
| 12.29 | 0.0004 | 0.5 | 0.2 | 0.6 | 0.4 | 0.8 | 0.7 |
| 12.62 | 0.0004 | 0.5 | 0.2 | 0.6 | 0.4 | 0.7 | 0.7 |
| 13.32 | 0.0006 | 0.6 | 0.2 | 0.7 | 0.6 | 0.9 | 1.0 |
| 13.70 | 0.0014 | 1.6 | 0.6 | 1.8 | 1.4 | 2.0 | 2.3 |
| 14.20 | 0.0004 | 0.4 | 0.2 | 0.5 | 0.4 | 0.5 | 0.6 |
| 14.40 | 0.0002 | 0.2 | 0.1 | 0.2 | 0.2 | 0.2 | 0.3 |
| 14.47 | 0.0011 | 1.2 | 0.5 | 1.2 | 1.0 | 1.3 | 1.7 |
| 15.01 | 0.0002 | 0.2 | 0.1 | 0.2 | 0.2 | 0.2 | 0.3 |
| 15.20 | 0.0010 | 1.1 | 0.5 | 1.1 | 0.9 | 1.1 | 1.6 |
| 15.35 | 0.0003 | 0.3 | 0.1 | 0.3 | 0.3 | 0.3 | 0.5 |
| 16.20 | 0.0009 | 1.1 | 0.4 | 1.0 | 0.8 | 0.8 | 1.4 |
| 16.88 | 0.0001 | 0.1 | 0.1 | 0.1 | 0.1 | 0.1 | 0.2 |
| 16.98 | 0.0003 | 0.4 | 0.2 | 0.3 | 0.3 | 0.3 | 0.5 |
| 17.26 | 0.0006 | 0.7 | 0.3 | 0.6 | 0.6 | 0.5 | 0.9 |
| 17.60 | 0.0012 | 1.4 | 0.6 | 1.1 | 1.0 | 0.8 | 1.7 |
| 17.69 | 0.0007 | 0.8 | 0.3 | 0.7 | 0.6 | 0.5 | 1.0 |
| 17.98 | 0.0002 | 0.2 | 0.1 | 0.1 | 0.1 | 0.1 | 0.2 |
| 18.54 | 0.0017 | 2.0 | 0.8 | 1.6 | 1.5 | 1.0 | 2.4 |
| 18.80 | 0.0003 | 0.3 | 0.1 | 0.3 | 0.2 | 0.2 | 0.4 |
| 19.36 | 0.0013 | 1.6 | 0.6 | 1.2 | 1.1 | 0.6 | 1.8 |
| 19.96 | 0.0007 | 0.8 | 0.3 | 0.6 | 0.6 | 0.3 | 0.9 |
| 20.31 | 0.0005 | 0.6 | 0.3 | 0.5 | 0.5 | 0.2 | 0.7 |
| 20.64 | 0.0017 | 2.0 | 0.8 | 1.4 | 1.4 | 0.6 | 2.2 |
| 21.10 | 0.0005 | 0.6 | 0.2 | 0.4 | 0.4 | 0.2 | 0.6 |
| 21.26 | 0.0007 | 0.8 | 0.4 | 0.6 | 0.6 | 0.2 | 0.9 |
| 21.39 | 0.0003 | 0.3 | 0.1 | 0.2 | 0.2 | 0.1 | 0.4 |
| 21.78 | 0.0001 | 0.1 | 0.1 | 0.1 | 0.1 | 0.0 | 0.2 |
| 21.98 | 0.0010 | 1.2 | 0.5 | 0.9 | 0.8 | 0.3 | 1.3 |
| 22.59 | 0.0015 | 1.8 | 0.8 | 1.3 | 1.2 | 0.4 | 1.9 |
| 22.85 | 0.0011 | 1.4 | 0.6 | 1.0 | 0.9 | 0.3 | 1.5 |
| 23.06 | 0.0005 | 0.5 | 0.2 | 0.4 | 0.4 | 0.1 | 0.6 |
| 23.33 | 0.0011 | 1.3 | 0.6 | 0.9 | 0.9 | 0.3 | 1.4 |
| 23.47 | 0.0004 | 0.5 | 0.2 | 0.4 | 0.4 | 0.1 | 0.6 |
| 23.77 | 0.0036 | 4.5 | 1.9 | 3.1 | 3.0 | 1.0 | 4.6 |
| 24.50 | 0.0002 | 0.3 | 0.1 | 0.2 | 0.2 | 0.1 | 0.3 |
| 24.80 | 0.0004 | 0.5 | 0.2 | 0.4 | 0.4 | 0.1 | 0.6 |
| 24.91 | 0.0002 | 0.2 | 0.1 | 0.2 | 0.2 | 0.0 | 0.2 |
| 25.11 | 0.0009 | 1.1 | 0.5 | 0.8 | 0.7 | 0.2 | 1.1 |
| 25.53 | 0.0004 | 0.5 | 0.2 | 0.3 | 0.3 | 0.1 | 0.5 |
| 25.73 | 0.0014 | 1.7 | 0.8 | 1.2 | 1.1 | 0.4 | 1.7 |
| 26.31 | 0.0024 | 3.0 | 1.3 | 2.1 | 1.9 | 0.6 | 2.9 |
| 27.30 | 0.0014 | 1.7 | 0.8 | 1.2 | 1.1 | 0.4 | 1.7 |
| 27.54 | 0.0006 | 0.7 | 0.3 | 0.5 | 0.5 | 0.2 | 0.7 |
| 27.90 | 0.0010 | 1.2 | 0.6 | 0.9 | 0.8 | 0.3 | 1.2 |
| 27.98 | 0.0011 | 1.4 | 0.6 | 1.0 | 0.9 | 0.3 | 1.3 |
| 28.39 | 0.0024 | 3.1 | 1.4 | 2.2 | 2.0 | 0.7 | 2.9 |
| 28.60 | 0.0041 | 5.3 | 2.4 | 3.8 | 3.3 | 1.3 | 4.9 |
| 29.13 | 0.0007 | 0.9 | 0.4 | 0.6 | 0.5 | 0.2 | 0.8 |
| 29.75 | 0.0007 | 1.0 | 0.4 | 0.7 | 0.6 | 0.2 | 0.9 |
| 30.16 | 0.0005 | 0.7 | 0.3 | 0.5 | 0.4 | 0.2 | 0.6 |
| 30.40 | 0.0004 | 0.5 | 0.2 | 0.3 | 0.3 | 0.1 | 0.4 |
| 30.49 | 0.0006 | 0.8 | 0.4 | 0.6 | 0.5 | 0.2 | 0.7 |
| 30.58 | 0.0007 | 0.8 | 0.4 | 0.6 | 0.5 | 0.2 | 0.8 |
| 31.06 | 0.0030 | 3.8 | 1.8 | 2.9 | 2.4 | 1.1 | 3.4 |
| 31.61 | 0.0019 | 2.5 | 1.2 | 1.9 | 1.5 | 0.8 | 2.2 |
| 32.04 | 0.0004 | 0.6 | 0.3 | 0.4 | 0.3 | 0.2 | 0.5 |
| 32.70 | 0.0002 | 0.3 | 0.1 | 0.2 | 0.2 | 0.1 | 0.2 |
| 33.15 | 0.0015 | 2.0 | 0.9 | 1.5 | 1.2 | 0.7 | 1.7 |
| 33.82 | 0.0005 | 0.7 | 0.3 | 0.5 | 0.4 | 0.2 | 0.6 |
| 34.18 | 0.0010 | 1.3 | 0.6 | 1.0 | 0.8 | 0.5 | 1.1 |
| 34.57 | 0.0010 | 1.3 | 0.6 | 1.0 | 0.8 | 0.5 | 1.1 |
| 35.19 | 0.0004 | 0.5 | 0.3 | 0.4 | 0.3 | 0.2 | 0.5 |
| 35.47 | 0.0002 | 0.3 | 0.1 | 0.2 | 0.2 | 0.1 | 0.2 |
| 36.12 | 0.0007 | 0.9 | 0.4 | 0.7 | 0.5 | 0.4 | 0.7 |
| 36.51 | 0.0027 | 3.6 | 1.7 | 2.9 | 2.1 | 1.5 | 3.0 |
| 37.21 | 0.0014 | 1.9 | 0.9 | 1.5 | 1.1 | 0.8 | 1.5 |
| 37.92 | 0.0020 | 2.7 | 1.3 | 2.2 | 1.6 | 1.2 | 2.2 |
| 38.28 | 0.0010 | 1.3 | 0.6 | 1.1 | 0.8 | 0.6 | 1.1 |
| 38.58 | 0.0002 | 0.3 | 0.1 | 0.2 | 0.2 | 0.1 | 0.2 |
| 38.84 | 0.0013 | 1.8 | 0.9 | 1.4 | 1.0 | 0.8 | 1.4 |
| 39.31 | 0.0023 | 3.1 | 1.5 | 2.6 | 1.8 | 1.5 | 2.5 |
| 39.44 | 0.0008 | 1.1 | 0.5 | 0.9 | 0.6 | 0.5 | 0.9 |
| 39.85 | 0.0043 | 5.8 | 2.8 | 4.8 | 3.4 | 2.8 | 4.6 |
| 40.69 | 0.0012 | 1.6 | 0.8 | 1.4 | 1.0 | 0.8 | 1.3 |
| 40.86 | 0.0028 | 3.7 | 1.8 | 3.1 | 2.2 | 1.9 | 2.9 |
| 41.65 | 0.0016 | 2.2 | 1.1 | 1.8 | 1.3 | 1.1 | 1.7 |
| 42.22 | 0.0019 | 2.6 | 1.3 | 2.2 | 1.5 | 1.4 | 2.0 |
| 42.51 | 0.0012 | 1.6 | 0.8 | 1.4 | 0.9 | 0.9 | 1.2 |
| 43.63 | 0.0003 | 0.4 | 0.2 | 0.3 | 0.2 | 0.2 | 0.3 |
| 43.92 | 0.0024 | 3.3 | 1.6 | 2.8 | 1.9 | 1.8 | 2.5 |
| 45.19 | 0.0010 | 1.3 | 0.7 | 1.2 | 0.8 | 0.8 | 1.0 |
| 45.54 | 0.0025 | 3.4 | 1.7 | 3.0 | 2.0 | 2.0 | 2.6 |
| 46.17 | 0.0012 | 1.6 | 0.8 | 1.4 | 0.9 | 1.0 | 1.2 |
| 47.17 | 0.0025 | 3.4 | 1.7 | 3.0 | 2.0 | 2.1 | 2.6 |
| 47.58 | 0.0020 | 2.8 | 1.4 | 2.5 | 1.6 | 1.8 | 2.1 |
| 48.05 | 0.0026 | 3.6 | 1.8 | 3.2 | 2.1 | 2.3 | 2.7 |
| 49.06 | 0.0003 | 0.4 | 0.2 | 0.4 | 0.2 | 0.3 | 0.3 |
| 49.51 | 0.0025 | 3.4 | 1.8 | 3.1 | 2.0 | 2.3 | 2.5 |
| 50.08 | 0.0003 | 0.5 | 0.2 | 0.4 | 0.3 | 0.3 | 0.3 |
| 50.34 | 0.0003 | 0.4 | 0.2 | 0.4 | 0.3 | 0.3 | 0.3 |
| 51.28 | 0.0012 | 1.6 | 0.8 | 1.5 | 0.9 | 1.1 | 1.2 |
| 51.48 | 0.0028 | 3.9 | 2.0 | 3.6 | 2.3 | 2.7 | 2.9 |
| 52.47 | 0.0013 | 1.9 | 1.0 | 1.7 | 1.1 | 1.3 | 1.3 |
| 53.11 | 0.0003 | 0.4 | 0.2 | 0.4 | 0.2 | 0.3 | 0.3 |
| 53.63 | 0.0010 | 1.4 | 0.8 | 1.3 | 0.8 | 1.0 | 1.0 |
| 54.01 | 0.0001 | 0.2 | 0.1 | 0.2 | 0.1 | 0.1 | 0.1 |
| 54.27 | 0.0001 | 0.2 | 0.1 | 0.2 | 0.1 | 0.1 | 0.1 |
| 54.81 | 0.0013 | 1.8 | 0.9 | 1.7 | 1.0 | 1.3 | 1.3 |
| 55.39 | 0.0005 | 0.7 | 0.4 | 0.7 | 0.4 | 0.5 | 0.5 |
| 55.82 | 0.0019 | 2.8 | 1.5 | 2.6 | 1.6 | 2.1 | 2.0 |
| 56.53 | 0.0028 | 4.0 | 2.1 | 3.7 | 2.3 | 3.0 | 2.8 |
| 56.92 | 0.0011 | 1.5 | 0.8 | 1.4 | 0.9 | 1.2 | 1.1 |
| 57.60 | 0.0014 | 2.0 | 1.1 | 1.9 | 1.1 | 1.5 | 1.4 |
| 57.73 | 0.0005 | 0.8 | 0.4 | 0.7 | 0.4 | 0.6 | 0.5 |
| 58.48 | 0.0010 | 1.4 | 0.7 | 1.3 | 0.8 | 1.1 | 1.0 |
| 59.78 | 0.0078 | 11.1 | 6.0 | 10.6 | 6.4 | 8.9 | 7.8 |
| 60.35 | 0.0092 | 13.1 | 7.1 | 12.5 | 7.6 | 10.5 | 9.2 |
| 61.61 | 0.0003 | 0.4 | 0.2 | 0.4 | 0.3 | 0.4 | 0.3 |
| 62.51 | 0.0008 | 1.2 | 0.6 | 1.1 | 0.7 | 1.0 | 0.8 |
| 62.77 | 0.0002 | 0.2 | 0.1 | 0.2 | 0.1 | 0.2 | 0.2 |
| 63.80 | 0.0043 | 6.1 | 3.3 | 5.9 | 3.5 | 5.1 | 4.2 |
| 64.48 | 0.0014 | 2.0 | 1.1 | 1.9 | 1.1 | 1.6 | 1.4 |
| 65.14 | 0.0050 | 7.2 | 3.9 | 6.9 | 4.2 | 6.0 | 4.9 |
| 65.64 | 0.0007 | 1.0 | 0.5 | 0.9 | 0.6 | 0.8 | 0.7 |
| 65.87 | 0.0008 | 1.1 | 0.6 | 1.1 | 0.6 | 0.9 | 0.8 |
| 67.73 | 0.0040 | 5.7 | 3.2 | 5.6 | 3.3 | 4.9 | 3.9 |
| 69.43 | 0.0504 | 73.1 | 40.7 | 71.1 | 42.6 | 63.6 | 49.6 |
| 71.55 | 0.0252 | 36.6 | 20.6 | 35.8 | 21.4 | 32.3 | 24.8 |
| 73.42 | 0.0026 | 3.8 | 2.2 | 3.7 | 2.2 | 3.4 | 2.6 |
| 74.20 | 0.0110 | 16.1 | 9.1 | 15.8 | 9.4 | 14.4 | 10.8 |
| Sum | 0.2530 | 343.0 | 176.0 | 324.0 | 213.4 | 268.2 | 283.7 |

Both edges move into the gap, so its shift is minus their sum. A band isn't parabolic over the whole sphere, so the sum is repeated with every mass halved and doubled, and the larger change is its error bar.

| T (K) | Shift of the gap (meV) | With the masses halved | Doubled | Error bar |
| --- | --- | --- | --- | --- |
| 0 | −519.0 | −438.5 | −595.4 | 80.5 |
| 300 | −537.3 | −480.4 | −597.5 | 60.1 |
| 600 | −551.8 | −528.6 | −600.5 | 48.7 |

Fröhlich's coupling constant, the sum of s e²k/2ħω averaged over directions, is 18.88 for holes and 5.15 for electrons with these masses. The carriers' calculation uses its own bands' thermally averaged masses and one effective phonon, so its constants differ.

### Thermal expansion

The supercells keep the static lattice. In the calculation of compression and biaxial strain, VASP's relaxations under pressure changed this polymorph's gap by dE/d ln V = 0.16 eV. The calculation of thermal expansion and heat capacity works to first order in the phonons' Grüneisen tensors, in the structure search's learned potential, which isn't PET-MAD. It gave the volume's expansion coefficient, in 10⁻⁶/K, as 26.5 at 100 K, 38.8 at 200 K, 43.9 at 300 K, 46.2 at 400 K and 48.1 at 600 K. That is joined by straight lines from zero at 0 K and integrated. This leaves out the expansion by zero-point motion, and takes the cell to swell in the shape in which it shrinks under pressure.

| T (K) | ΔV/V | Shift of the gap (meV) |
| --- | --- | --- |
| 300 | 0.00873 | 0.16 eV × 0.00873 = +1.4 |
| 600 | 0.02266 | 0.16 eV × 0.02266 = +3.7 |

### Error bars and the sum

The sampling error is the standard error over the patterns. The error from the choice of levels is the difference from the wide groups' mean shifts, of −126.6 meV at 0 K, −202.5 meV at 300 K and −377.9 meV at 600 K. The error from the size is the difference between the two supercells' wide groups at 300 K, |−202.5 − (−202.6)| = 0.1 meV, or that difference's standard error of 43.3 meV if it is more. It includes the smaller supercell's sampling noise and its coarser sum over the electrons' wave vectors, and tests no direction in which the two are equally long. At another temperature it is multiplied by the ratio of the wide groups' shifts, capped at 2. The error from the amplitudes is the shift times |1/√r − 1| at 0 K, and times |1/r − 1| above.

| T (K) | Sampling (meV) | Choice of levels (meV) | Supercell's size, by the wider groups (meV) | Amplitudes (meV) | In quadrature (meV) | DFT's restoring work over the harmonic one |
| --- | --- | --- | --- | --- | --- | --- |
| 0 | 30.9 | 7.1 | 27.1 | 3.6 | 41.9 | 1.06 |
| 300 | 23.3 | 12.9 | 43.3 | 40.4 | 64.9 | 1.23 |
| 600 | 14.1 | 29.1 | 80.9 | 135.9 | 161.5 | 1.50 |

The parts add up as follows, and their bars in quadrature.

| T (K) | In the supercell (meV) | By longer polar waves (meV) | By expansion (meV) | In all (meV) |
| --- | --- | --- | --- | --- |
| 0 | −134 ± 42 | −519 ± 81 | 0 | −653 ± 91 |
| 300 | −215 ± 65 | −537 ± 60 | +1 | −751 ± 89 |
| 600, with strained bonds | −407 ± 161 | −552 ± 49 | +4 | −955 ± 169 |

Between 0 and 300 K the slope is (−751 − (−653))/300 = −0.327 meV/K. The patterns' own slopes in the supercell are −0.206, −0.337 and −0.273 meV/K, with a standard error of 0.038. The errors from the levels, the size and the amplitudes change between those temperatures by 0.019, 0.054 and 0.123 meV/K, and all four in quadrature give ±0.141 meV/K.

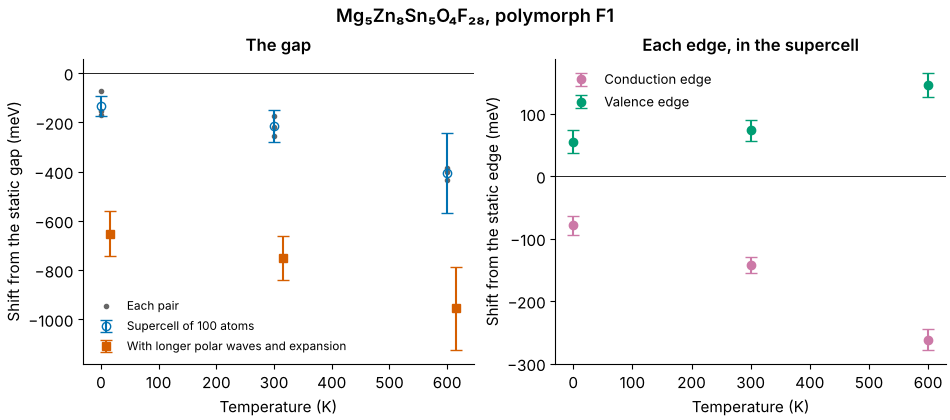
The gap's shift from its value with the atoms at rest, with its error bars (left), and each edge's shift in the main supercell, with its standard error (right). Points of one temperature are set a little apart. The harmonic points at 600 K have strained bonds.

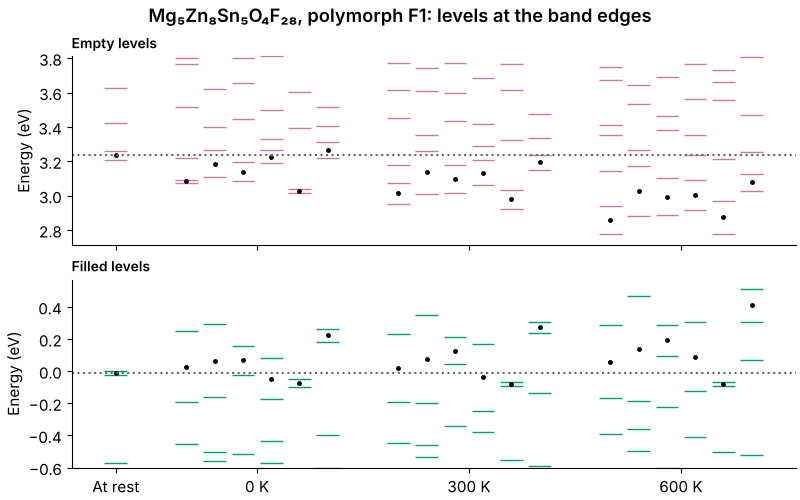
The levels at each band edge's wave vector in the main supercell, at rest and in each displaced arrangement that is used, measured from the highest filled level at rest. Black dots are the means that stand for the edges, and the dotted lines are those at rest.

### Limits

No bar covers the functional's error in the coupling, or the error of the expansion's part. Self-trapping and spin–orbit coupling are left out. Each edge is followed at one wave vector, and another may pass it.

At 600 K DFT's restoring work is over 1.25 times the harmonic one. The amplitudes' error is then one-sided, towards a smaller shift. Rows where it is over 1.5 times are marked as strained. At 600 K the most shortened contact, Zn–F, closes from 2.36 to 1.59 Å.

Fröhlich's coupling constant is 18.9 for holes and 5.2 for electrons, from the masses at the very edges and summed over all polar phonons (thermally averaged masses and one effective phonon, as used for mobility, give other values). The longer polar waves are taken only to lowest order, which no bar covers.

The longer polar waves' part is for a free electron and a free hole, and would be smaller for a bound pair. Its bar is from halving and doubling the masses.

The expansion by zero-point motion is left out.

### Wall time and hardware

Phonons by finite displacements in PET-MAD, supercells of 100 and 50 atoms: 142 s of wall time on 16 virtual x86-64 CPUs (AMD EPYC), loading included
VASP, r²SCAN+rVV10, self-consistent supercell of 100 atoms: 15 min of wall time in one run, on 60 virtual x86-64 CPUs of shared hosts
VASP, r²SCAN+rVV10, self-consistent supercell of 100 atoms: a median of 35 min of wall time each (21 to 61 over 18 runs, to the nearest minute), on 16 virtual x86-64 CPUs of shared hosts
VASP, r²SCAN+rVV10, self-consistent supercell of 50 atoms: a median of 2 min of wall time each (2 to 5 over 5 runs, to the nearest minute), on 60 virtual x86-64 CPUs of shared hosts

## Molecular dynamics of Mg5Zn8Sn5O4F28, polymorph F1

Classical molecular dynamics in a learned interatomic potential, by velocity Verlet with stochastic rescaling of the velocities and of the cell, which sample the constant-temperature, constant-pressure ensemble. It asks whether the structure survives heat, where it melts, and how its atoms move. The nuclei are classical, which overstates the heat capacity and the expansion of light or stiffly bound atoms near room temperature, and understates their motion. The potential has no explicit electrons. The runs last tens of picoseconds in small boxes, so surviving them shows that nothing happens quickly, and says nothing of slow decomposition.

Polymorph F1 has several orderings. Only F1-1 was run, and it stands for orderings that have 100% of the weight at 300 K. No run is long enough for the orderings to come to equilibrium, so each keeps the one that it began with unless atoms are seen to move.

### The box

Relaxed again in the learned potential, the cell has 50 atoms, with a = 6.471, b = 10.017 and c = 10.517 Å, α = 70.7°, β = 89.5° and γ = 84.5°. Its volume is 12.806 Å³ per atom, 0.6% more than in r²SCAN+rVV10. This is the smallest cell with its shortest edges, and all directions below refer to it.

| Atom | Element | x | y | z |
| --- | --- | --- | --- | --- |
| 1 | O | 0.7960 | 0.5942 | 0.3148 |
| 2 | O | 0.4095 | 0.5432 | 0.8221 |
| 3 | O | 0.3648 | 0.5395 | 0.5044 |
| 4 | O | 0.1917 | 0.3746 | 0.7283 |
| 5 | F | 0.8532 | 0.5028 | 0.1101 |
| 6 | F | 0.8636 | 0.4858 | 0.8649 |
| 7 | F | 0.6007 | 0.3325 | 0.3410 |
| 8 | F | 0.1999 | 0.3724 | 0.0430 |
| 9 | F | 0.4022 | 0.1259 | 0.2719 |
| 10 | F | 0.4091 | 0.1176 | 0.9715 |
| 11 | F | 0.7468 | 0.0195 | 0.1601 |
| 12 | F | 0.9318 | 0.2237 | 0.2383 |
| 13 | F | 0.8456 | 0.8026 | 0.7343 |
| 14 | F | 0.4344 | 0.5459 | 0.1193 |
| 15 | F | 0.5931 | 0.3158 | 0.0543 |
| 16 | F | 0.1583 | 0.9592 | 0.8921 |
| 17 | F | 0.4840 | 0.8439 | 0.0902 |
| 18 | F | 0.4774 | 0.7721 | 0.6014 |
| 19 | F | 0.9440 | 0.2076 | 0.9453 |
| 20 | F | 0.5225 | 0.7501 | 0.9022 |
| 21 | F | 0.1812 | 0.3903 | 0.3091 |
| 22 | F | 0.7684 | 0.5631 | 0.6164 |
| 23 | F | 0.7425 | 0.9930 | 0.8855 |
| 24 | F | 0.7143 | 0.0153 | 0.4663 |
| 25 | F | 0.5052 | 0.0067 | 0.6919 |
| 26 | F | 0.6248 | 0.2962 | 0.7496 |
| 27 | F | 0.9128 | 0.7941 | 0.0935 |
| 28 | F | 0.9339 | 0.8075 | 0.3854 |
| 29 | F | 0.9601 | 0.3364 | 0.5342 |
| 30 | F | 0.4840 | 0.8442 | 0.3454 |
| 31 | F | 0.1378 | 0.0011 | 0.4693 |
| 32 | F | 0.1432 | 0.9814 | 0.1710 |
| 33 | Mg | 0.4053 | 0.3324 | 0.2037 |
| 34 | Mg | 0.8920 | 0.3399 | 0.0464 |
| 35 | Mg | 0.4483 | 0.9989 | 0.1663 |
| 36 | Mg | 0.4524 | 0.9575 | 0.8901 |
| 37 | Mg | 0.9501 | 0.0016 | 0.0158 |
| 38 | Zn | 0.9348 | 0.0172 | 0.3194 |
| 39 | Zn | 0.4060 | 0.3289 | 0.8847 |
| 40 | Zn | 0.6585 | 0.6500 | 0.7633 |
| 41 | Zn | 0.6709 | 0.6657 | 0.1279 |
| 42 | Zn | 0.4312 | 0.9662 | 0.4680 |
| 43 | Zn | 0.8977 | 0.3577 | 0.7367 |
| 44 | Zn | 0.8781 | 0.3854 | 0.3358 |
| 45 | Zn | 0.6098 | 0.6390 | 0.4427 |
| 46 | Sn | 0.8355 | 0.0218 | 0.6698 |
| 47 | Sn | 0.2293 | 0.6320 | 0.9454 |
| 48 | Sn | 0.3293 | 0.3213 | 0.5632 |
| 49 | Sn | 0.0861 | 0.6799 | 0.2842 |
| 50 | Sn | 0.1979 | 0.6091 | 0.6460 |

It was repeated 2×2×2 times, which gives 400 atoms and a box 12.9 Å wide at its narrowest. The time step was 2 fs, set by the lightest atom.

### Heating until it flows

Three independent runs began at 100 K and were heated at 20 K/ps at zero pressure, with the cell free to change size and shape. The first run's table has every element. Each row is a mean over 2 ps. An element's order is the projection of its 20 strongest Bragg amplitudes on those of the crystal at rest, Re Σ F(hkl) F₀(hkl)* / Σ |F₀(hkl)|². Vibration lowers it gently, and melting takes it to 0. Its move is the mean squared shift, in Å², of its atoms' mean positions since two rows before. The order counts as lost from where its mean over the atoms stays under 0.25, which sliding layers or turning groups can bring about too. The box flows from where every element's move stays over 1.5 Å².

| T (K) | Enthalpy (meV/atom) | V (Å³/atom) | O order | F order | Mg order | Zn order | Sn order | Mean order | O move | F move | Mg move | Zn move | Sn move |
| --- | --- | --- | --- | --- | --- | --- | --- | --- | --- | --- | --- | --- | --- |
| 120 | 0.0 | 12.845 | 0.99 | 0.98 | 1.00 | 0.99 | 0.99 | 0.99 | 0.00 | 0.00 | 0.00 | 0.00 | 0.00 |
| 160 | 10.1 | 12.912 | 0.99 | 0.98 | 0.99 | 0.99 | 0.99 | 0.98 | 0.00 | 0.00 | 0.00 | 0.00 | 0.00 |
| 200 | 20.5 | 12.905 | 0.98 | 0.97 | 0.99 | 0.99 | 0.99 | 0.98 | 0.00 | 0.00 | 0.00 | 0.00 | 0.00 |
| 240 | 29.3 | 12.948 | 0.98 | 0.97 | 0.99 | 0.98 | 0.98 | 0.97 | 0.00 | 0.00 | 0.00 | 0.00 | 0.00 |
| 280 | 42.5 | 12.965 | 0.98 | 0.96 | 0.99 | 0.98 | 0.98 | 0.97 | 0.00 | 0.00 | 0.00 | 0.00 | 0.00 |
| 320 | 52.4 | 12.976 | 0.98 | 0.95 | 0.98 | 0.98 | 0.98 | 0.96 | 0.00 | 0.00 | 0.00 | 0.00 | 0.00 |
| 360 | 59.6 | 12.984 | 0.97 | 0.95 | 0.98 | 0.98 | 0.98 | 0.96 | 0.00 | 0.00 | 0.00 | 0.00 | 0.00 |
| 400 | 75.0 | 12.983 | 0.97 | 0.94 | 0.98 | 0.96 | 0.97 | 0.95 | 0.00 | 0.00 | 0.00 | 0.00 | 0.00 |
| 440 | 84.6 | 13.043 | 0.97 | 0.93 | 0.98 | 0.97 | 0.97 | 0.95 | 0.00 | 0.00 | 0.00 | 0.00 | 0.00 |
| 480 | 94.3 | 13.092 | 0.96 | 0.92 | 0.97 | 0.95 | 0.95 | 0.94 | 0.00 | 0.00 | 0.00 | 0.00 | 0.00 |
| 520 | 104.9 | 13.090 | 0.96 | 0.92 | 0.97 | 0.96 | 0.96 | 0.94 | 0.00 | 0.00 | 0.00 | 0.00 | 0.00 |
| 560 | 112.7 | 13.123 | 0.96 | 0.92 | 0.97 | 0.95 | 0.96 | 0.94 | 0.00 | 0.00 | 0.00 | 0.00 | 0.00 |
| 600 | 129.5 | 13.130 | 0.96 | 0.90 | 0.97 | 0.95 | 0.95 | 0.92 | 0.00 | 0.00 | 0.00 | 0.00 | 0.01 |
| 640 | 137.7 | 13.190 | 0.95 | 0.90 | 0.97 | 0.94 | 0.95 | 0.92 | 0.00 | 0.00 | 0.00 | 0.00 | 0.00 |
| 680 | 152.2 | 13.206 | 0.94 | 0.89 | 0.97 | 0.94 | 0.95 | 0.92 | 0.00 | 0.00 | 0.00 | 0.00 | 0.00 |
| 720 | 157.9 | 13.143 | 0.95 | 0.89 | 0.96 | 0.94 | 0.94 | 0.92 | 0.00 | 0.00 | 0.00 | 0.00 | 0.01 |
| 760 | 169.4 | 13.287 | 0.94 | 0.89 | 0.96 | 0.93 | 0.93 | 0.91 | 0.00 | 0.01 | 0.00 | 0.01 | 0.01 |
| 800 | 183.2 | 13.233 | 0.93 | 0.87 | 0.96 | 0.92 | 0.93 | 0.90 | 0.01 | 0.01 | 0.01 | 0.01 | 0.01 |
| 840 | 195.1 | 13.385 | 0.93 | 0.86 | 0.95 | 0.92 | 0.92 | 0.89 | 0.01 | 0.01 | 0.00 | 0.01 | 0.01 |
| 880 | 204.2 | 13.322 | 0.92 | 0.86 | 0.95 | 0.91 | 0.92 | 0.89 | 0.00 | 0.01 | 0.00 | 0.01 | 0.01 |
| 920 | 214.5 | 13.312 | 0.93 | 0.85 | 0.95 | 0.91 | 0.92 | 0.88 | 0.01 | 0.01 | 0.00 | 0.01 | 0.02 |
| 960 | 229.1 | 13.331 | 0.92 | 0.84 | 0.94 | 0.91 | 0.92 | 0.88 | 0.01 | 0.01 | 0.00 | 0.01 | 0.01 |
| 1000 | 238.6 | 13.467 | 0.92 | 0.83 | 0.94 | 0.89 | 0.91 | 0.87 | 0.01 | 0.02 | 0.01 | 0.02 | 0.02 |
| 1040 | 255.7 | 13.574 | 0.91 | 0.82 | 0.92 | 0.89 | 0.89 | 0.86 | 0.01 | 0.01 | 0.01 | 0.01 | 0.02 |
| 1080 | 274.8 | 13.596 | 0.90 | 0.80 | 0.93 | 0.88 | 0.89 | 0.84 | 0.01 | 0.02 | 0.00 | 0.02 | 0.02 |
| 1120 | 289.9 | 13.583 | 0.89 | 0.77 | 0.90 | 0.87 | 0.89 | 0.82 | 0.01 | 0.02 | 0.01 | 0.01 | 0.02 |
| 1160 | 300.2 | 13.750 | 0.87 | 0.76 | 0.91 | 0.83 | 0.87 | 0.81 | 0.03 | 0.04 | 0.01 | 0.03 | 0.03 |
| 1200 | 316.6 | 13.697 | 0.89 | 0.74 | 0.90 | 0.83 | 0.86 | 0.80 | 0.02 | 0.19 | 0.01 | 0.03 | 0.03 |
| 1240 | 328.6 | 13.705 | 0.85 | 0.71 | 0.87 | 0.78 | 0.82 | 0.76 | 0.04 | 0.39 | 0.03 | 0.08 | 0.09 |
| 1280 | 335.3 | 13.771 | 0.85 | 0.68 | 0.86 | 0.78 | 0.82 | 0.74 | 0.04 | 0.52 | 0.03 | 0.05 | 0.06 |
| 1320 | 355.1 | 13.778 | 0.75 | 0.57 | 0.81 | 0.68 | 0.73 | 0.64 | 0.20 | 0.99 | 0.08 | 0.12 | 0.15 |
| 1360 | 398.3 | 14.393 | 0.60 | 0.33 | 0.56 | 0.50 | 0.60 | 0.43 | 0.55 | 2.50 | 0.61 | 0.50 | 0.42 |
| 1400 | 432.7 | 15.215 | 0.43 | 0.14 | 0.34 | 0.27 | 0.39 | 0.23 | 1.22 | 5.57 | 1.60 | 1.57 | 1.20 |
| 1440 | 468.7 | 15.745 | 0.21 | 0.05 | 0.12 | 0.08 | 0.18 | 0.09 | 2.55 | 7.17 | 3.23 | 3.21 | 3.10 |
| 1480 | 489.9 | 16.499 | 0.11 | 0.02 | 0.09 | 0.06 | 0.10 | 0.05 | 4.00 | 10.40 | 5.14 | 6.17 | 4.89 |
| 1520 | 501.8 | 16.519 | 0.07 | -0.01 | 0.05 | 0.00 | -0.01 | 0.00 | 5.31 | 12.75 | 8.13 | 6.96 | 8.02 |
| 1560 | 506.6 | 16.410 | 0.05 | 0.01 | 0.00 | 0.01 | 0.01 | 0.01 | 4.79 | 13.22 | 7.45 | 6.25 | 8.63 |
| 1600 | 535.0 | 16.877 | 0.04 | 0.01 | -0.01 | 0.00 | -0.03 | 0.00 | 7.03 | 12.99 | 7.69 | 7.76 | 7.15 |

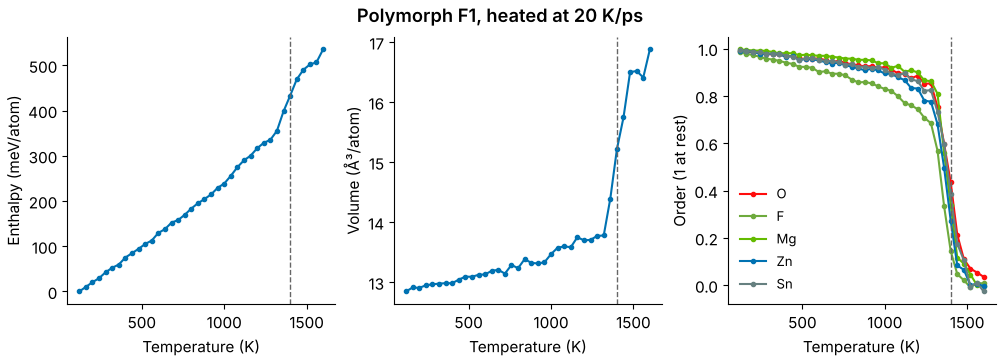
The enthalpy (from the first point), volume and each element's order as polymorph F1 is heated at 20 K/ps in the learned potential. The dashed line, at 1400 K, is where the order's mean over the atoms falls under 0.25 for good.

Heated at 20 K/ps, the crystal lost its order at about 1400 K, and all its atoms flowed from about 1440 K. A perfect crystal with no surface superheats at this rate, so it would melt below where it flowed.

Another run, with the order's mean over the atoms, and the least move among the elements:

| T (K) | Enthalpy (meV/atom) | V (Å³/atom) | Mean order | Move |
| --- | --- | --- | --- | --- |
| 120 | 0.0 | 12.857 | 0.99 | 0.00 |
| 160 | 10.6 | 12.905 | 0.98 | 0.00 |
| 200 | 18.9 | 12.878 | 0.98 | 0.00 |
| 240 | 32.1 | 12.939 | 0.97 | 0.00 |
| 280 | 41.4 | 12.987 | 0.97 | 0.00 |
| 320 | 49.6 | 12.959 | 0.97 | 0.00 |
| 360 | 62.6 | 13.028 | 0.96 | 0.00 |
| 400 | 74.0 | 13.084 | 0.96 | 0.00 |
| 440 | 83.5 | 13.036 | 0.95 | 0.00 |
| 480 | 96.5 | 13.075 | 0.94 | 0.00 |
| 520 | 104.4 | 13.089 | 0.94 | 0.00 |
| 560 | 118.8 | 13.130 | 0.94 | 0.00 |
| 600 | 124.4 | 13.247 | 0.93 | 0.00 |
| 640 | 141.1 | 13.196 | 0.92 | 0.00 |
| 680 | 150.7 | 13.193 | 0.92 | 0.00 |
| 720 | 157.9 | 13.176 | 0.92 | 0.00 |
| 760 | 164.4 | 13.246 | 0.91 | 0.00 |
| 800 | 180.9 | 13.261 | 0.90 | 0.00 |
| 840 | 196.7 | 13.259 | 0.90 | 0.00 |
| 880 | 211.4 | 13.382 | 0.88 | 0.00 |
| 920 | 227.3 | 13.453 | 0.87 | 0.01 |
| 960 | 232.7 | 13.433 | 0.87 | 0.00 |
| 1000 | 259.1 | 13.428 | 0.85 | 0.01 |
| 1040 | 251.2 | 13.473 | 0.85 | 0.01 |
| 1080 | 267.0 | 13.470 | 0.85 | 0.01 |
| 1120 | 285.2 | 13.462 | 0.82 | 0.01 |
| 1160 | 302.5 | 13.689 | 0.77 | 0.02 |
| 1200 | 321.0 | 13.807 | 0.72 | 0.06 |
| 1240 | 326.3 | 13.794 | 0.73 | 0.05 |
| 1280 | 360.2 | 14.135 | 0.59 | 0.24 |
| 1320 | 382.7 | 14.578 | 0.41 | 0.47 |
| 1360 | 414.3 | 15.566 | 0.14 | 2.09 |
| 1400 | 444.5 | 16.100 | 0.04 | 3.05 |
| 1440 | 462.3 | 16.082 | 0.03 | 2.68 |
| 1480 | 485.9 | 16.071 | 0.02 | 4.25 |
| 1520 | 487.2 | 16.535 | -0.01 | 4.70 |
| 1560 | 509.3 | 16.809 | 0.02 | 4.33 |

Another run, with the order's mean over the atoms, and the least move among the elements:

| T (K) | Enthalpy (meV/atom) | V (Å³/atom) | Mean order | Move |
| --- | --- | --- | --- | --- |
| 120 | 0.0 | 12.869 | 0.99 | 0.00 |
| 160 | 11.3 | 12.883 | 0.98 | 0.00 |
| 200 | 21.0 | 12.863 | 0.98 | 0.00 |
| 240 | 30.3 | 12.923 | 0.97 | 0.00 |
| 280 | 44.0 | 12.950 | 0.97 | 0.00 |
| 320 | 52.8 | 12.982 | 0.96 | 0.00 |
| 360 | 62.1 | 13.000 | 0.96 | 0.00 |
| 400 | 73.7 | 13.074 | 0.95 | 0.00 |
| 440 | 84.4 | 13.061 | 0.95 | 0.00 |
| 480 | 95.8 | 13.075 | 0.95 | 0.00 |
| 520 | 110.3 | 13.100 | 0.94 | 0.00 |
| 560 | 114.2 | 13.150 | 0.93 | 0.00 |
| 600 | 131.0 | 13.214 | 0.93 | 0.00 |
| 640 | 136.8 | 13.189 | 0.93 | 0.00 |
| 680 | 151.6 | 13.192 | 0.91 | 0.00 |
| 720 | 160.2 | 13.186 | 0.91 | 0.00 |
| 760 | 172.4 | 13.274 | 0.90 | 0.00 |
| 800 | 178.8 | 13.257 | 0.90 | 0.00 |
| 840 | 192.9 | 13.315 | 0.89 | 0.00 |
| 880 | 206.3 | 13.395 | 0.88 | 0.00 |
| 920 | 215.6 | 13.284 | 0.88 | 0.00 |
| 960 | 231.2 | 13.463 | 0.87 | 0.01 |
| 1000 | 240.7 | 13.448 | 0.86 | 0.00 |
| 1040 | 247.7 | 13.493 | 0.85 | 0.01 |
| 1080 | 270.9 | 13.479 | 0.83 | 0.01 |
| 1120 | 276.8 | 13.501 | 0.83 | 0.01 |
| 1160 | 299.1 | 13.596 | 0.79 | 0.02 |
| 1200 | 302.4 | 13.545 | 0.80 | 0.02 |
| 1240 | 320.1 | 13.615 | 0.78 | 0.03 |
| 1280 | 333.5 | 13.805 | 0.77 | 0.02 |
| 1320 | 347.4 | 13.780 | 0.73 | 0.07 |
| 1360 | 372.0 | 13.984 | 0.67 | 0.06 |
| 1400 | 417.5 | 14.754 | 0.35 | 0.52 |
| 1440 | 456.3 | 15.750 | 0.11 | 2.03 |
| 1480 | 470.0 | 16.331 | 0.02 | 4.51 |
| 1520 | 503.7 | 16.940 | 0.01 | 6.03 |
| 1560 | 513.7 | 17.153 | 0.00 | 6.77 |
| 1600 | 514.3 | 16.905 | 0.00 | 6.73 |
| 1640 | 533.5 | 17.144 | 0.02 | 7.66 |

Read in the same way, the runs give:

| Run | Order lost (K) | Flows (K) |
| --- | --- | --- |
| 1 | 1400 | 1440 |
| 2 | 1360 | 1360 |
| 3 | 1440 | 1440 |

Over 3 independent heating runs the order was lost at 1400 ± 23 K. That error is the runs' scatter, and leaves out the potential's own. It is the standard error of the mean, or half the step between rows if that is larger.

### The crystal beside its own melt

A second copy of the box was melted, and cooled to 1000 K. That melt and the crystal were each followed there for 8 ps at zero pressure. The enthalpy is from the crystal at rest. Errors are from five blocks, and are doubled, since blocks so short are correlated.

|  | Enthalpy (meV/atom) | V (Å³/atom) |
| --- | --- | --- |
| Crystal | 279.2 ± 4.1 | 13.533 ± 0.045 |
| Melt | 360.2 ± 7.3 | 15.799 ± 0.204 |

So the heat of melting at that temperature is 360.2 − 279.2 = 81 ± 8 meV per atom, and the volume changes by 15.799/13.533 − 1 = 17%. A melt that is thick at that temperature may not have had time to settle, which those errors leave out.

A surface takes away the barrier to melting, so such a melt was stacked on a slab of the crystal 26.1 Å thick, cut across the a axis where that leaves the least dipole. That gave 1200 atoms, 42.2 Å long, with two interfaces of 412 Å². Copies settled for 4 ps at each temperature and then ran for 40 ps at zero pressure. Melting takes up heat and freezing gives it out, so the enthalpy shows which side grows. The table has it in meV per atom, from the mean of each run's first three values.

| Time (ps) | 810 K | 910 K | 1010 K | 1110 K | 1210 K | 1310 K |
| --- | --- | --- | --- | --- | --- | --- |
| 1 | 5.3 | 2.2 | 0.4 | -3.0 | -4.8 | -5.5 |
| 3 | -1.1 | 0.7 | -1.7 | -0.5 | 0.6 | 0.2 |
| 5 | -4.2 | -2.9 | 1.3 | 3.6 | 4.2 | 5.4 |
| 7 | -5.2 | -0.8 | -0.5 | 8.4 | 5.3 | 7.9 |
| 9 | -4.0 | -4.2 | -2.2 | 10.5 | 2.8 | 1.7 |
| 11 | -3.9 | -1.2 | -3.5 | 13.0 | 13.1 | 3.3 |
| 13 | -3.9 | -1.0 | -5.8 | 22.1 | 10.8 | 9.9 |
| 15 | -1.4 | -1.5 | -0.5 | 25.1 | 9.1 | 7.3 |
| 17 | -7.9 | -1.1 | 2.5 | 21.1 | 8.9 | 8.1 |
| 19 | -4.4 | -3.3 | 3.4 | 17.3 | 9.6 | 13.3 |
| 21 | -5.0 | -6.3 | 4.7 | 12.1 | 9.4 | 14.8 |
| 23 | -10.5 | -2.7 | 9.6 | 15.3 | 14.9 | 4.2 |
| 25 | -6.6 | -2.0 | 13.3 | 18.6 | 13.7 | 12.7 |
| 27 | -6.8 | -7.2 | 13.9 | 21.5 | 12.1 | 13.3 |
| 29 | -6.2 | -5.4 | 16.8 | 22.5 | 14.5 | 13.6 |
| 31 | -6.4 | -4.8 | 15.6 | 15.4 | 16.4 | 12.1 |
| 33 | -3.4 | 3.9 | 17.2 | 19.5 | 10.2 | 5.6 |
| 35 | -6.2 | 5.4 | 20.3 | 19.8 | 9.9 | 2.1 |
| 37 | -0.7 | -1.5 | 21.2 | 17.1 | 3.5 | 7.9 |
| 39 | -4.0 | -1.4 | 23.9 | 19.1 | 5.2 | 12.5 |

The mean of the last three values, over the heat of melting of 81 meV per atom, is the run's rise, which is about the share of the box that melted between those times. It misses what melted sooner, so it can be small in a hot run whose slab has gone. Its error is from the scatter between successive values, taken 1.6 times since they are correlated. The table also gives the share of each element's atoms in the slab that ended within 1.5 Å of where they began, and the share of the melt's atoms within 0.7 Å of the crystal's lattice, carried on beyond its faces, at the start and at the end. A run melts if its rise is over 6% and over twice its error. If instead no element kept 30% of its places, its slab counts as gone, by melting while it settled, provided that a colder run melted. Otherwise it has only left its places, as sliding would do too. It grows if half the melt ends on the lattice, or if the enthalpy fell by 6% and the share on the lattice rose by 10 points, since a cold melt also gives out heat by relaxing.

| T (K) | Rise (%) | O kept (%) | F kept (%) | Mg kept (%) | Zn kept (%) | Sn kept (%) | Melt on the lattice (%) | Verdict |
| --- | --- | --- | --- | --- | --- | --- | --- | --- |
| 810 | -5 ± 4 | 98 | 87 | 99 | 96 | 91 | 5 to 4 | steady |
| 910 | 1 ± 4 | 81 | 77 | 92 | 91 | 88 | 7 to 6 | steady |
| 1010 | 27 ± 3 | 38 | 16 | 44 | 30 | 28 | 7 to 4 | melts |
| 1110 | 23 ± 4 | 8 | 2 | 6 | 7 | 6 | 3 to 5 | melts |
| 1210 | 8 ± 4 | 3 | 2 | 1 | 2 | 1 | 4 to 4 | slab gone |
| 1310 | 9 ± 6 | 2 | 1 | 0 | 1 | 4 | 5 to 3 | slab gone |

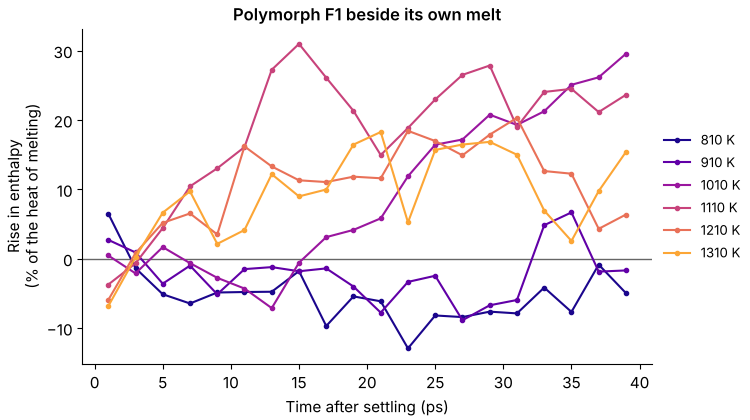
The enthalpy of a box of polymorph F1 and its melt against time, at 6 temperatures, from each run's start and as a share of the heat of melting. A rising line is melting, and a falling one is growth or a relaxing melt. A level line is a slab that neither melts nor grows, or one that has already gone. At 1210 and 1310 K the slab had gone, but any rise from the run's start to its end is too small or too uncertain to show by itself that it melted.

Beside its own melt it melted from 1010 K, and at 910 K did not clearly melt in 40 ps. It was never seen to grow, so the melting point may be well below 1010 K, and below runs in which the slab stood. A complex crystal grows far more slowly than it melts, and a slab this thin can melt a little below the bulk. This is melting to a liquid of the same composition, and a real sample may first split into other compounds, which takes longer than any of these runs.

### Runs at fixed temperatures

Independent runs began from the crystal at rest. Each settled for 10 ps and was measured for 20 ps at zero pressure, and then ran for 20 ps in its mean cell with a weak thermostat, so that the vibrations are undisturbed. The temperatures were chosen from the runs above. The enthalpy is measured from the crystal at rest, and errors are from five blocks.

| T set (K) | T found (K) | Enthalpy (meV/atom) | V (Å³/atom) | a (Å) | b (Å) | c (Å) | α (°) | β (°) | γ (°) |
| --- | --- | --- | --- | --- | --- | --- | --- | --- | --- |
| 300 | 302 | 79.3 ± 0.4 | 12.974 ± 0.010 | 6.496 ± 0.004 | 10.060 ± 0.012 | 10.578 ± 0.013 | 70.65 ± 0.08 | 89.46 ± 0.09 | 84.33 ± 0.04 |
| 450 | 450 | 119.0 ± 0.8 | 13.071 ± 0.006 | 6.509 ± 0.005 | 10.089 ± 0.008 | 10.620 ± 0.008 | 70.39 ± 0.15 | 89.46 ± 0.09 | 84.41 ± 0.07 |
| 600 | 598 | 160.0 ± 1.9 | 13.184 ± 0.013 | 6.530 ± 0.003 | 10.116 ± 0.007 | 10.638 ± 0.016 | 70.58 ± 0.13 | 89.35 ± 0.09 | 84.24 ± 0.10 |
| 775 | 785 | 212.7 ± 1.2 | 13.282 ± 0.013 | 6.544 ± 0.005 | 10.140 ± 0.007 | 10.669 ± 0.012 | 70.53 ± 0.12 | 89.64 ± 0.09 | 84.55 ± 0.08 |
| 925 | 932 | 256.1 ± 1.3 | 13.378 ± 0.020 | 6.542 ± 0.007 | 10.159 ± 0.030 | 10.733 ± 0.012 | 70.44 ± 0.30 | 89.51 ± 0.15 | 84.66 ± 0.25 |

A run that is still changing shows a drift. These are successive tenths of each measured stretch, as the enthalpy in meV per atom and V in Å³ per atom.

| Tenth | 300 K | 450 K | 600 K | 775 K | 925 K |
| --- | --- | --- | --- | --- | --- |
| 1 | 78.4, 13.025 | 117.2, 13.084 | 161.4, 13.211 | 209.2, 13.312 | 256.5, 13.356 |
| 2 | 79.1, 12.987 | 118.3, 13.053 | 160.5, 13.197 | 212.4, 13.306 | 257.0, 13.481 |
| 3 | 80.1, 12.959 | 123.0, 13.089 | 166.8, 13.195 | 213.4, 13.287 | 251.7, 13.343 |
| 4 | 80.0, 12.942 | 121.1, 13.034 | 163.2, 13.195 | 215.7, 13.302 | 251.3, 13.370 |
| 5 | 78.6, 12.966 | 117.3, 13.098 | 163.4, 13.237 | 215.0, 13.278 | 258.4, 13.407 |
| 6 | 79.4, 12.964 | 119.1, 13.060 | 160.9, 13.188 | 218.0, 13.303 | 257.6, 13.381 |
| 7 | 75.5, 13.012 | 117.1, 13.106 | 158.1, 13.113 | 212.4, 13.333 | 258.9, 13.441 |
| 8 | 80.6, 12.965 | 119.1, 13.076 | 149.4, 13.179 | 211.9, 13.236 | 259.3, 13.383 |
| 9 | 80.5, 12.961 | 116.2, 13.048 | 154.0, 13.157 | 208.1, 13.237 | 256.5, 13.356 |
| 10 | 80.2, 12.964 | 121.9, 13.063 | 162.4, 13.172 | 211.4, 13.225 | 253.4, 13.265 |

Straight lines were put through the runs at 300, 450, 600, 775 and 925 K. They take the two coldest runs, and further ones for as long as the framework stands, no element diffuses and the relaxed frame stays within 3 meV per atom of the coldest's (below). A line's slope is Σ (T − T̄) y / Σ (T − T̄)², where T is the temperature found and Σ (T − T̄)² = 254859 K². With y = ln V, the volume's expansion is 12.328/254859 = 48 ± 2 × 10⁻⁶/K. The same for a, b and c gives 12 ± 2, 15 ± 4 and 21 ± 3 × 10⁻⁶/K. With y the enthalpy in meV, the heat capacity is 71493/254859 = 0.2805 meV/K per atom, or 3.26 ± 0.03 k. The errors are from the blocks' errors, or from the points' scatter about the line where that is larger. These are means over that range with classical nuclei, and a classical harmonic crystal has exactly 3 k.

### Whether it survives

The last frame of each run was relaxed at 0 K, cell and all. A crystal that only vibrated returns to its starting energy, one that gathered defects ends above it, and an end below it is a lower structure or distortion that this box can hold. The framework counts as standing if the order's mean over the atoms is over 0.2 and some element's is over 0.3.

| T (K) | O order | F order | Mg order | Zn order | Sn order | Mean order | Relaxed energy (meV/atom) | Relaxed V (Å³/atom) | Atoms off their sites |
| --- | --- | --- | --- | --- | --- | --- | --- | --- | --- |
| 300 | 0.98 | 0.96 | 0.99 | 0.98 | 0.98 | 0.97 | 0.0 | 12.806 | 0 |
| 450 | 0.96 | 0.93 | 0.98 | 0.96 | 0.97 | 0.95 | 0.0 | 12.806 | 0 |
| 600 | 0.95 | 0.90 | 0.97 | 0.94 | 0.95 | 0.92 | 0.0 | 12.807 | 0 |
| 775 | 0.94 | 0.88 | 0.96 | 0.93 | 0.93 | 0.91 | 0.0 | 12.806 | 0 |
| 925 | 0.90 | 0.81 | 0.93 | 0.87 | 0.88 | 0.85 | 2.6 | 12.793 | 6 F, 2 Sn |

The framework stood for 50 ps at 300, 450, 600, 775 and 925 K. Relaxed at 0 K, the last frame from 300, 450, 600 and 775 K returned to the starting structure. That from 925 K ended 2.6 meV per atom above the starting structure, with 8 atoms more than 0.7 Å from any starting site of their element. No element's own diffusion was resolved while the framework stood.

### Thermal motion

The atoms' paths were followed over the last 40 ps of each run.

The mean squared displacement of O, in Å²:

| Time (ps) | 300 K | 450 K | 600 K | 775 K | 925 K |
| --- | --- | --- | --- | --- | --- |
| 0.05 | 0.029 | 0.046 | 0.063 | 0.085 | 0.105 |
| 0.10 | 0.042 | 0.065 | 0.087 | 0.117 | 0.149 |
| 0.15 | 0.054 | 0.087 | 0.113 | 0.149 | 0.193 |
| 0.25 | 0.068 | 0.109 | 0.144 | 0.184 | 0.248 |
| 0.45 | 0.070 | 0.111 | 0.149 | 0.187 | 0.265 |
| 0.75 | 0.063 | 0.098 | 0.129 | 0.169 | 0.239 |
| 1.35 | 0.056 | 0.091 | 0.122 | 0.158 | 0.226 |
| 2.30 | 0.055 | 0.093 | 0.124 | 0.162 | 0.239 |
| 4.00 | 0.062 | 0.092 | 0.130 | 0.155 | 0.233 |
| 6.00 | 0.060 | 0.092 | 0.120 | 0.161 | 0.234 |
| 8.00 | 0.056 | 0.091 | 0.121 | 0.160 | 0.216 |
| 10.00 | 0.063 | 0.090 | 0.123 | 0.171 | 0.229 |
| 12.00 | 0.066 | 0.092 | 0.126 | 0.157 | 0.223 |
| 14.00 | 0.059 | 0.091 | 0.119 | 0.155 | 0.242 |
| 16.00 | 0.059 | 0.089 | 0.133 | 0.155 | 0.233 |

The mean squared displacement of F, in Å²:

| Time (ps) | 300 K | 450 K | 600 K | 775 K | 925 K |
| --- | --- | --- | --- | --- | --- |
| 0.05 | 0.054 | 0.083 | 0.112 | 0.146 | 0.176 |
| 0.10 | 0.085 | 0.132 | 0.182 | 0.243 | 0.303 |
| 0.15 | 0.085 | 0.135 | 0.189 | 0.256 | 0.333 |
| 0.25 | 0.080 | 0.129 | 0.180 | 0.243 | 0.337 |
| 0.45 | 0.083 | 0.133 | 0.186 | 0.250 | 0.359 |
| 0.75 | 0.079 | 0.125 | 0.177 | 0.240 | 0.348 |
| 1.35 | 0.076 | 0.122 | 0.171 | 0.232 | 0.355 |
| 2.30 | 0.075 | 0.123 | 0.173 | 0.239 | 0.376 |
| 4.00 | 0.078 | 0.124 | 0.174 | 0.236 | 0.395 |
| 6.00 | 0.077 | 0.123 | 0.173 | 0.236 | 0.415 |
| 8.00 | 0.077 | 0.124 | 0.174 | 0.238 | 0.427 |
| 10.00 | 0.078 | 0.121 | 0.166 | 0.241 | 0.431 |
| 12.00 | 0.081 | 0.121 | 0.173 | 0.236 | 0.456 |
| 14.00 | 0.081 | 0.121 | 0.167 | 0.229 | 0.474 |
| 16.00 | 0.079 | 0.120 | 0.178 | 0.232 | 0.474 |

The mean squared displacement of Mg, in Å²:

| Time (ps) | 300 K | 450 K | 600 K | 775 K | 925 K |
| --- | --- | --- | --- | --- | --- |
| 0.05 | 0.032 | 0.049 | 0.068 | 0.089 | 0.110 |
| 0.10 | 0.038 | 0.059 | 0.083 | 0.112 | 0.146 |
| 0.15 | 0.042 | 0.067 | 0.093 | 0.125 | 0.166 |
| 0.25 | 0.045 | 0.073 | 0.102 | 0.138 | 0.188 |
| 0.45 | 0.046 | 0.074 | 0.105 | 0.140 | 0.197 |
| 0.75 | 0.042 | 0.066 | 0.098 | 0.130 | 0.184 |
| 1.35 | 0.041 | 0.067 | 0.091 | 0.125 | 0.183 |
| 2.30 | 0.039 | 0.066 | 0.095 | 0.131 | 0.186 |
| 4.00 | 0.043 | 0.065 | 0.092 | 0.125 | 0.186 |
| 6.00 | 0.040 | 0.065 | 0.093 | 0.131 | 0.192 |
| 8.00 | 0.042 | 0.064 | 0.093 | 0.127 | 0.189 |
| 10.00 | 0.042 | 0.070 | 0.091 | 0.130 | 0.185 |
| 12.00 | 0.043 | 0.064 | 0.086 | 0.127 | 0.191 |
| 14.00 | 0.044 | 0.066 | 0.094 | 0.120 | 0.184 |
| 16.00 | 0.041 | 0.065 | 0.100 | 0.126 | 0.186 |

The mean squared displacement of Zn, in Å²:

| Time (ps) | 300 K | 450 K | 600 K | 775 K | 925 K |
| --- | --- | --- | --- | --- | --- |
| 0.05 | 0.022 | 0.033 | 0.044 | 0.058 | 0.070 |
| 0.10 | 0.051 | 0.080 | 0.107 | 0.142 | 0.174 |
| 0.15 | 0.064 | 0.102 | 0.140 | 0.187 | 0.238 |
| 0.25 | 0.068 | 0.111 | 0.153 | 0.207 | 0.281 |
| 0.45 | 0.065 | 0.103 | 0.146 | 0.194 | 0.279 |
| 0.75 | 0.059 | 0.094 | 0.132 | 0.180 | 0.257 |
| 1.35 | 0.056 | 0.091 | 0.127 | 0.174 | 0.252 |
| 2.30 | 0.054 | 0.093 | 0.132 | 0.179 | 0.262 |
| 4.00 | 0.060 | 0.095 | 0.131 | 0.177 | 0.255 |
| 6.00 | 0.058 | 0.094 | 0.131 | 0.182 | 0.258 |
| 8.00 | 0.056 | 0.097 | 0.132 | 0.177 | 0.249 |
| 10.00 | 0.062 | 0.094 | 0.130 | 0.179 | 0.258 |
| 12.00 | 0.061 | 0.096 | 0.135 | 0.180 | 0.258 |
| 14.00 | 0.057 | 0.091 | 0.122 | 0.169 | 0.272 |
| 16.00 | 0.056 | 0.093 | 0.133 | 0.170 | 0.254 |

The mean squared displacement of Sn, in Å²:

| Time (ps) | 300 K | 450 K | 600 K | 775 K | 925 K |
| --- | --- | --- | --- | --- | --- |
| 0.05 | 0.014 | 0.021 | 0.028 | 0.036 | 0.044 |
| 0.10 | 0.041 | 0.065 | 0.086 | 0.111 | 0.137 |
| 0.15 | 0.067 | 0.107 | 0.142 | 0.183 | 0.231 |
| 0.25 | 0.093 | 0.152 | 0.202 | 0.263 | 0.345 |
| 0.45 | 0.080 | 0.127 | 0.172 | 0.226 | 0.326 |
| 0.75 | 0.075 | 0.117 | 0.155 | 0.203 | 0.287 |
| 1.35 | 0.067 | 0.108 | 0.148 | 0.194 | 0.281 |
| 2.30 | 0.064 | 0.110 | 0.151 | 0.202 | 0.293 |
| 4.00 | 0.073 | 0.109 | 0.156 | 0.193 | 0.291 |
| 6.00 | 0.072 | 0.108 | 0.144 | 0.204 | 0.290 |
| 8.00 | 0.068 | 0.109 | 0.160 | 0.201 | 0.286 |
| 10.00 | 0.074 | 0.111 | 0.151 | 0.198 | 0.298 |
| 12.00 | 0.078 | 0.108 | 0.158 | 0.202 | 0.299 |
| 14.00 | 0.073 | 0.111 | 0.142 | 0.213 | 0.314 |
| 16.00 | 0.073 | 0.109 | 0.163 | 0.191 | 0.297 |

U is the variance of an atom's position along one direction, for the atoms that kept to one site, with their mean position over each picosecond within 1 Å of it, and B = 8π²U is the thermal factor that diffraction would measure. Their errors are from the scatter among copies of one site, and from how far the run was off its temperature, and are doubled, since the copies don't move independently. The counts and the furthest move compare an atom's mean position in the last picosecond with that in the first, so they leave out vibration and fast turning. D is a sixth of the slope of the mean squared displacement, between a tenth and four tenths of the run. It is resolved if it's over three times its error, from resampling the atoms, and ten atoms went beyond 2 Å, or if it's over twice its error and five went beyond 6 Å. The element then diffuses if two went beyond 6 Å, and otherwise D is an upper limit. Short of that, it changes place if any atom went beyond 2 Å, and strays if over a quarter of its atoms didn't keep to one site. Otherwise it vibrates, off its site if half its atoms ended over 0.5 Å from any.

| T (K) | Element | Atoms | Kept one site | Median from a site (Å) | U (Å²) | B (Å²) | Over 2 Å | Over 6 Å | Furthest (Å) | D (cm²/s) | Verdict |
| --- | --- | --- | --- | --- | --- | --- | --- | --- | --- | --- | --- |
| 300 | O | 32 | 32 | 0.03 | 0.0099 ± 0.0002 | 0.78 ± 0.02 | 0 | 0 | 0.1 | not resolved | vibrates |
| 300 | F | 224 | 224 | 0.03 | 0.0129 ± 0.0002 | 1.02 ± 0.01 | 0 | 0 | 0.1 | not resolved | vibrates |
| 300 | Mg | 40 | 40 | 0.03 | 0.0069 ± 0.0001 | 0.55 ± 0.01 | 0 | 0 | 0.1 | not resolved | vibrates |
| 300 | Zn | 64 | 64 | 0.03 | 0.0097 ± 0.0002 | 0.76 ± 0.01 | 0 | 0 | 0.1 | not resolved | vibrates |
| 300 | Sn | 40 | 40 | 0.04 | 0.0117 ± 0.0002 | 0.92 ± 0.02 | 0 | 0 | 0.1 | not resolved | vibrates |
| 450 | O | 32 | 32 | 0.05 | 0.0157 ± 0.0003 | 1.24 ± 0.02 | 0 | 0 | 0.1 | not resolved | vibrates |
| 450 | F | 224 | 224 | 0.04 | 0.0207 ± 0.0001 | 1.63 ± 0.01 | 0 | 0 | 0.2 | not resolved | vibrates |
| 450 | Mg | 40 | 40 | 0.03 | 0.0111 ± 0.0001 | 0.88 ± 0.01 | 0 | 0 | 0.1 | not resolved | vibrates |
| 450 | Zn | 64 | 64 | 0.06 | 0.0156 ± 0.0002 | 1.23 ± 0.02 | 0 | 0 | 0.1 | not resolved | vibrates |
| 450 | Sn | 40 | 40 | 0.07 | 0.0188 ± 0.0003 | 1.48 ± 0.02 | 0 | 0 | 0.2 | not resolved | vibrates |
| 600 | O | 32 | 32 | 0.06 | 0.0210 ± 0.0005 | 1.66 ± 0.04 | 0 | 0 | 0.2 | not resolved | vibrates |
| 600 | F | 224 | 224 | 0.06 | 0.0291 ± 0.0003 | 2.30 ± 0.02 | 0 | 0 | 0.3 | not resolved | vibrates |
| 600 | Mg | 40 | 40 | 0.05 | 0.0158 ± 0.0002 | 1.25 ± 0.01 | 0 | 0 | 0.1 | not resolved | vibrates |
| 600 | Zn | 64 | 64 | 0.06 | 0.0220 ± 0.0004 | 1.74 ± 0.03 | 0 | 0 | 0.2 | not resolved | vibrates |
| 600 | Sn | 40 | 40 | 0.09 | 0.0255 ± 0.0005 | 2.01 ± 0.04 | 0 | 0 | 0.2 | not resolved | vibrates |
| 775 | O | 32 | 32 | 0.09 | 0.0273 ± 0.0009 | 2.16 ± 0.07 | 0 | 0 | 0.3 | not resolved | vibrates |
| 775 | F | 224 | 224 | 0.09 | 0.0395 ± 0.0011 | 3.12 ± 0.08 | 0 | 0 | 0.3 | not resolved | vibrates |
| 775 | Mg | 40 | 40 | 0.09 | 0.0214 ± 0.0006 | 1.69 ± 0.05 | 0 | 0 | 0.2 | not resolved | vibrates |
| 775 | Zn | 64 | 64 | 0.08 | 0.0298 ± 0.0009 | 2.35 ± 0.07 | 0 | 0 | 0.3 | not resolved | vibrates |
| 775 | Sn | 40 | 40 | 0.12 | 0.0337 ± 0.0011 | 2.66 ± 0.09 | 0 | 0 | 0.3 | not resolved | vibrates |
| 925 | O | 32 | 32 | 0.16 | 0.0400 ± 0.0015 | 3.15 ± 0.12 | 0 | 0 | 0.7 | not resolved | vibrates |
| 925 | F | 224 | 209 | 0.15 | 0.0552 ± 0.0011 | 4.36 ± 0.09 | 6 | 0 | 3.9 | not resolved | changes place |
| 925 | Mg | 40 | 40 | 0.11 | 0.0312 ± 0.0007 | 2.46 ± 0.06 | 0 | 0 | 0.3 | not resolved | vibrates |
| 925 | Zn | 64 | 64 | 0.16 | 0.0438 ± 0.0014 | 3.46 ± 0.11 | 0 | 0 | 0.6 | not resolved | vibrates |
| 925 | Sn | 40 | 39 | 0.20 | 0.0492 ± 0.0024 | 3.88 ± 0.19 | 0 | 0 | 1.0 | not resolved | vibrates |

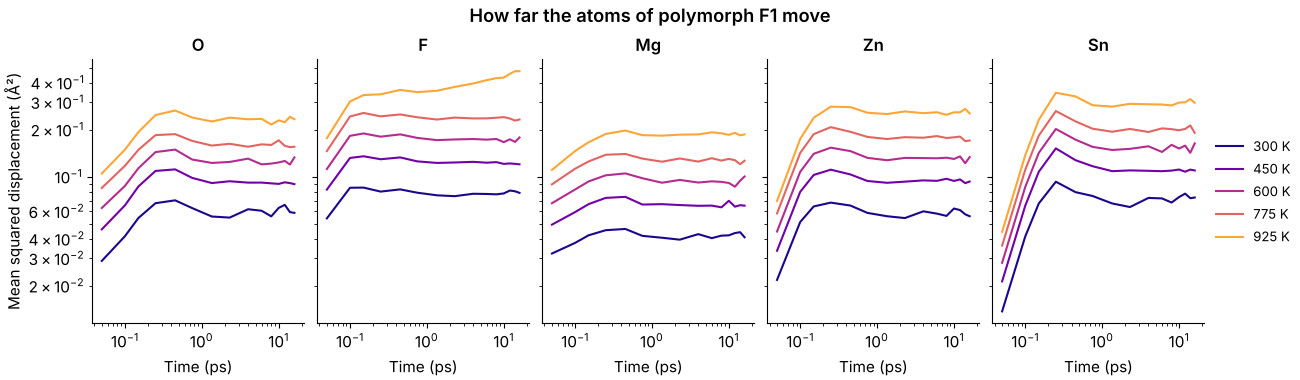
Each element's mean squared displacement against time in polymorph F1, with no defects put in. A level line is bounded motion, such as vibration or a group's turning, and one that keeps rising is hopping, diffusion or the sliding of layers or chains.

### Radial distributions

g(r) is the density of one element's atoms at a distance r from another's, over their mean density. It was gathered in the mean cell in steps of 0.05 Å, and is printed in steps of 0.1 Å from the first that isn't empty.

At 300 K:

| r (Å) | O–O | O–F | O–Mg | O–Zn | O–Sn | F–F | F–Mg | F–Zn | F–Sn | Mg–Mg | Mg–Zn | Mg–Sn | Zn–Zn | Zn–Sn | Sn–Sn |
| --- | --- | --- | --- | --- | --- | --- | --- | --- | --- | --- | --- | --- | --- | --- | --- |
| 1.75 | 0 | 0 | 0 | 0 | 0 | 0 | 0.05 | 0.02 | 0 | 0 | 0 | 0 | 0 | 0 | 0 |
| 1.85 | 0 | 0 | 0 | 3.31 | 0 | 0 | 2.86 | 1.28 | 0 | 0 | 0 | 0 | 0 | 0 | 0 |
| 1.95 | 0 | 0 | 0 | 14.06 | 0.70 | 0 | 12.50 | 5.81 | 0.06 | 0 | 0 | 0 | 0 | 0 | 0 |
| 2.05 | 0 | 0 | 0 | 11.17 | 12.92 | 0 | 9.05 | 6.03 | 1.19 | 0 | 0 | 0 | 0 | 0 | 0 |
| 2.15 | 0 | 0 | 0 | 3.18 | 17.69 | 0 | 2.64 | 3.62 | 2.11 | 0 | 0 | 0 | 0 | 0 | 0 |
| 2.25 | 0 | 0 | 0 | 0.46 | 6.45 | 0 | 0.49 | 1.75 | 1.65 | 0 | 0 | 0 | 0 | 0 | 0 |
| 2.35 | 0 | 0 | 0 | 0.05 | 1.44 | 0.07 | 0.07 | 0.86 | 1.23 | 0 | 0 | 0 | 0 | 0 | 0 |
| 2.45 | 0 | 0.05 | 0 | 0 | 0.26 | 0.45 | 0.01 | 0.50 | 0.79 | 0 | 0 | 0 | 0 | 0 | 0 |
| 2.55 | 0.93 | 0.50 | 0 | 0 | 0.20 | 1.46 | 0 | 0.32 | 0.68 | 0 | 0 | 0 | 0 | 0 | 0 |
| 2.65 | 5.89 | 1.52 | 0 | 0 | 0.28 | 2.75 | 0 | 0.26 | 0.71 | 0 | 0 | 0 | 0 | 0 | 0 |
| 2.75 | 7.80 | 2.02 | 0 | 0 | 0.61 | 3.74 | 0 | 0.18 | 0.78 | 0 | 0 | 0 | 0 | 0 | 0 |
| 2.85 | 2.40 | 2.14 | 0 | 0 | 0.49 | 3.69 | 0 | 0.12 | 0.97 | 0.04 | 0.01 | 0 | 0 | 0 | 0 |
| 2.95 | 0.37 | 2.20 | 0 | 0 | 0.72 | 2.80 | 0.02 | 0.06 | 1.17 | 0.54 | 0.17 | 0 | 0.11 | 0 | 0.01 |
| 3.05 | 0.07 | 2.14 | 0 | 0 | 0.39 | 1.88 | 0.09 | 0.08 | 1.29 | 1.96 | 0.61 | 0 | 0.53 | 0.17 | 0.15 |
| 3.15 | 0.74 | 2.07 | 0 | 0 | 0.23 | 1.19 | 0.28 | 0.12 | 1.25 | 1.51 | 1.35 | 0.03 | 1.11 | 1.17 | 0.97 |
| 3.25 | 2.39 | 1.59 | 0 | 0 | 0.12 | 0.73 | 0.50 | 0.25 | 1.10 | 0.33 | 2.00 | 0.42 | 1.92 | 3.17 | 2.88 |
| 3.35 | 3.89 | 1.09 | 0 | 0 | 0.03 | 0.45 | 0.73 | 0.48 | 0.85 | 0.87 | 1.97 | 1.36 | 2.24 | 4.04 | 2.87 |
| 3.45 | 3.11 | 0.63 | 0 | 0.03 | 0 | 0.38 | 1.03 | 0.68 | 0.72 | 5.07 | 1.80 | 1.93 | 2.76 | 3.53 | 0.98 |
| 3.55 | 0.99 | 0.38 | 0.05 | 0.11 | 0 | 0.40 | 1.50 | 1.00 | 0.68 | 8.76 | 2.80 | 2.20 | 3.37 | 2.67 | 0.65 |
| 3.65 | 0.24 | 0.26 | 0.23 | 0.43 | 0 | 0.40 | 1.81 | 1.25 | 0.78 | 7.41 | 4.21 | 2.27 | 2.78 | 2.61 | 1.04 |
| 3.75 | 0.09 | 0.37 | 0.94 | 0.96 | 0.03 | 0.48 | 1.73 | 1.37 | 0.92 | 2.73 | 4.43 | 1.59 | 2.05 | 2.68 | 1.51 |
| 3.85 | 0.18 | 0.63 | 1.94 | 1.26 | 0.19 | 0.73 | 1.28 | 1.43 | 0.98 | 0.66 | 3.03 | 1.20 | 1.52 | 2.14 | 1.67 |
| 3.95 | 0.43 | 0.80 | 1.57 | 1.43 | 0.84 | 0.91 | 0.94 | 1.25 | 0.89 | 0.11 | 1.22 | 0.95 | 0.96 | 1.63 | 1.78 |
| 4.05 | 0.54 | 0.90 | 1.04 | 1.71 | 1.05 | 0.83 | 0.90 | 1.08 | 0.87 | 0.03 | 0.39 | 1.34 | 0.58 | 1.56 | 1.86 |
| 4.15 | 0.71 | 0.78 | 1.34 | 2.26 | 0.83 | 0.68 | 1.03 | 0.95 | 0.97 | 0.01 | 0.16 | 1.24 | 0.42 | 1.57 | 1.21 |
| 4.25 | 0.63 | 0.70 | 2.43 | 2.63 | 0.69 | 0.66 | 1.08 | 0.95 | 1.02 | 0.03 | 0.37 | 0.96 | 0.36 | 1.19 | 0.81 |
| 4.35 | 0.53 | 0.68 | 3.18 | 2.39 | 0.96 | 0.67 | 1.20 | 1.12 | 1.01 | 0.28 | 0.68 | 0.59 | 0.28 | 0.83 | 0.89 |
| 4.45 | 0.34 | 0.82 | 2.87 | 2.05 | 1.43 | 0.69 | 1.46 | 1.32 | 0.89 | 0.78 | 0.90 | 0.41 | 0.10 | 0.54 | 1.23 |
| 4.55 | 0.28 | 0.98 | 1.38 | 1.60 | 1.98 | 0.79 | 1.65 | 1.52 | 0.84 | 1.34 | 0.73 | 0.37 | 0.10 | 0.61 | 1.44 |
| 4.65 | 0.47 | 1.02 | 0.55 | 1.09 | 1.82 | 1.01 | 1.47 | 1.56 | 0.94 | 1.02 | 0.43 | 0.44 | 0.03 | 0.63 | 1.28 |
| 4.75 | 0.86 | 1.05 | 0.48 | 0.87 | 1.32 | 1.16 | 1.19 | 1.36 | 1.21 | 0.40 | 0.23 | 0.67 | 0.06 | 0.68 | 0.83 |
| 4.85 | 0.83 | 1.07 | 0.81 | 0.85 | 0.53 | 1.22 | 1.02 | 1.15 | 1.36 | 0.10 | 0.39 | 1.10 | 0.20 | 0.82 | 0.26 |
| 4.95 | 0.38 | 1.00 | 0.91 | 0.91 | 0.42 | 1.23 | 0.87 | 0.92 | 1.45 | 0.01 | 0.58 | 0.97 | 0.59 | 0.89 | 0.05 |
| 5.05 | 0.15 | 0.97 | 1.15 | 0.69 | 0.55 | 1.25 | 0.65 | 0.70 | 1.42 | 0 | 0.55 | 0.67 | 0.79 | 0.85 | 0 |
| 5.15 | 0.05 | 1.01 | 1.02 | 0.41 | 0.98 | 1.28 | 0.52 | 0.58 | 1.30 | 0.01 | 0.34 | 0.52 | 0.75 | 0.81 | 0 |
| 5.25 | 0.29 | 1.17 | 0.58 | 0.32 | 1.24 | 1.31 | 0.58 | 0.53 | 1.20 | 0.17 | 0.30 | 0.62 | 0.78 | 0.81 | 0 |
| 5.35 | 0.81 | 1.34 | 0.36 | 0.39 | 1.40 | 1.33 | 0.82 | 0.62 | 1.10 | 0.58 | 0.47 | 0.68 | 0.75 | 0.66 | 0 |
| 5.45 | 0.99 | 1.42 | 0.53 | 0.46 | 1.52 | 1.25 | 1.03 | 0.80 | 1.03 | 1.05 | 0.60 | 0.82 | 0.80 | 0.64 | 0 |
| 5.55 | 0.83 | 1.57 | 0.67 | 0.55 | 1.77 | 1.21 | 0.96 | 0.92 | 1.02 | 1.38 | 0.72 | 1.03 | 0.67 | 0.73 | 0.03 |
| 5.65 | 0.95 | 1.44 | 0.80 | 0.74 | 1.74 | 1.07 | 0.90 | 0.93 | 1.10 | 1.37 | 1.13 | 1.24 | 0.56 | 0.85 | 0.19 |
| 5.75 | 1.45 | 1.26 | 0.86 | 0.90 | 1.68 | 0.90 | 1.01 | 0.88 | 1.11 | 1.22 | 1.56 | 1.29 | 0.58 | 0.98 | 0.55 |
| 5.85 | 1.72 | 1.11 | 0.86 | 0.92 | 1.29 | 0.78 | 1.05 | 0.80 | 1.08 | 0.65 | 1.37 | 1.32 | 0.83 | 1.03 | 0.80 |
| 5.95 | 1.49 | 1.11 | 1.17 | 1.06 | 0.67 | 0.71 | 1.05 | 0.77 | 1.07 | 0.36 | 0.92 | 1.41 | 1.30 | 0.91 | 0.69 |

At 450 K:

| r (Å) | O–O | O–F | O–Mg | O–Zn | O–Sn | F–F | F–Mg | F–Zn | F–Sn | Mg–Mg | Mg–Zn | Mg–Sn | Zn–Zn | Zn–Sn | Sn–Sn |
| --- | --- | --- | --- | --- | --- | --- | --- | --- | --- | --- | --- | --- | --- | --- | --- |
| 1.75 | 0 | 0 | 0 | 0.06 | 0 | 0 | 0.19 | 0.09 | 0 | 0 | 0 | 0 | 0 | 0 | 0 |
| 1.85 | 0 | 0 | 0 | 4.24 | 0 | 0 | 3.73 | 1.75 | 0 | 0 | 0 | 0 | 0 | 0 | 0 |
| 1.95 | 0 | 0 | 0 | 13.22 | 1.31 | 0 | 11.00 | 5.52 | 0.19 | 0 | 0 | 0 | 0 | 0 | 0 |
| 2.05 | 0 | 0 | 0 | 10.09 | 12.70 | 0 | 8.39 | 5.47 | 1.25 | 0 | 0 | 0 | 0 | 0 | 0 |
| 2.15 | 0 | 0 | 0 | 3.87 | 15.54 | 0 | 3.12 | 3.47 | 1.93 | 0 | 0 | 0 | 0 | 0 | 0 |
| 2.25 | 0 | 0 | 0 | 0.72 | 7.28 | 0.01 | 0.97 | 1.88 | 1.60 | 0 | 0 | 0 | 0 | 0 | 0 |
| 2.35 | 0 | 0.01 | 0 | 0.16 | 2.16 | 0.13 | 0.24 | 0.98 | 1.14 | 0 | 0 | 0 | 0 | 0 | 0 |
| 2.45 | 0.08 | 0.12 | 0 | 0.02 | 0.52 | 0.59 | 0.05 | 0.60 | 0.81 | 0 | 0 | 0 | 0 | 0 | 0 |
| 2.55 | 1.21 | 0.59 | 0 | 0.01 | 0.30 | 1.51 | 0.01 | 0.36 | 0.76 | 0 | 0 | 0 | 0 | 0 | 0 |
| 2.65 | 4.57 | 1.35 | 0 | 0 | 0.31 | 2.68 | 0 | 0.27 | 0.72 | 0 | 0 | 0 | 0 | 0 | 0 |
| 2.75 | 6.94 | 1.90 | 0 | 0 | 0.40 | 3.51 | 0 | 0.18 | 0.90 | 0 | 0 | 0 | 0.01 | 0 | 0 |
| 2.85 | 3.71 | 2.24 | 0 | 0 | 0.46 | 3.44 | 0.01 | 0.14 | 1.05 | 0.09 | 0.04 | 0 | 0.03 | 0 | 0 |
| 2.95 | 0.70 | 2.16 | 0 | 0 | 0.54 | 2.75 | 0.05 | 0.11 | 1.10 | 0.54 | 0.16 | 0 | 0.14 | 0.02 | 0.02 |
| 3.05 | 0.30 | 2.14 | 0 | 0 | 0.48 | 1.96 | 0.11 | 0.12 | 1.22 | 1.61 | 0.70 | 0.01 | 0.70 | 0.29 | 0.33 |
| 3.15 | 1.03 | 1.95 | 0 | 0 | 0.34 | 1.29 | 0.31 | 0.19 | 1.20 | 1.42 | 1.17 | 0.05 | 1.03 | 1.22 | 0.89 |
| 3.25 | 2.29 | 1.54 | 0 | 0.01 | 0.18 | 0.80 | 0.52 | 0.32 | 1.04 | 0.79 | 1.89 | 0.53 | 1.75 | 2.98 | 2.44 |
| 3.35 | 3.03 | 1.04 | 0.01 | 0.01 | 0.04 | 0.56 | 0.74 | 0.45 | 0.87 | 1.34 | 1.83 | 1.28 | 2.20 | 3.70 | 2.63 |
| 3.45 | 2.77 | 0.75 | 0.02 | 0.07 | 0.02 | 0.44 | 0.99 | 0.68 | 0.76 | 4.66 | 2.17 | 1.75 | 2.75 | 3.48 | 1.39 |
| 3.55 | 1.51 | 0.48 | 0.08 | 0.20 | 0.01 | 0.40 | 1.41 | 0.94 | 0.82 | 7.58 | 2.98 | 2.14 | 3.15 | 2.94 | 0.96 |
| 3.65 | 0.61 | 0.40 | 0.35 | 0.43 | 0 | 0.41 | 1.64 | 1.18 | 0.81 | 7.01 | 4.04 | 2.10 | 2.68 | 2.73 | 0.96 |
| 3.75 | 0.25 | 0.44 | 1.12 | 0.89 | 0.06 | 0.51 | 1.63 | 1.28 | 0.87 | 3.54 | 3.98 | 1.65 | 2.21 | 2.31 | 1.48 |
| 3.85 | 0.21 | 0.63 | 1.41 | 1.23 | 0.21 | 0.70 | 1.32 | 1.34 | 0.87 | 1.17 | 2.75 | 1.21 | 1.53 | 2.22 | 1.49 |
| 3.95 | 0.29 | 0.73 | 1.46 | 1.39 | 0.71 | 0.86 | 1.08 | 1.23 | 0.91 | 0.25 | 1.52 | 1.31 | 1.07 | 1.92 | 1.72 |
| 4.05 | 0.43 | 0.84 | 1.43 | 1.72 | 0.97 | 0.80 | 0.99 | 1.14 | 0.90 | 0.08 | 0.63 | 1.08 | 0.66 | 1.61 | 1.55 |
| 4.15 | 0.55 | 0.81 | 1.51 | 2.21 | 0.90 | 0.72 | 1.01 | 1.02 | 0.95 | 0.04 | 0.36 | 1.20 | 0.49 | 1.39 | 1.30 |
| 4.25 | 0.59 | 0.67 | 2.22 | 2.42 | 0.85 | 0.66 | 1.10 | 1.01 | 1.00 | 0.11 | 0.47 | 0.97 | 0.33 | 1.22 | 1.24 |
| 4.35 | 0.53 | 0.77 | 2.71 | 2.18 | 1.10 | 0.67 | 1.23 | 1.12 | 0.96 | 0.31 | 0.60 | 0.72 | 0.25 | 0.93 | 1.14 |
| 4.45 | 0.41 | 0.78 | 2.60 | 2.13 | 1.32 | 0.74 | 1.40 | 1.30 | 0.92 | 0.86 | 0.76 | 0.47 | 0.18 | 0.70 | 1.18 |
| 4.55 | 0.40 | 0.96 | 1.77 | 1.72 | 1.61 | 0.80 | 1.52 | 1.47 | 0.89 | 1.00 | 0.73 | 0.42 | 0.08 | 0.58 | 1.30 |
| 4.65 | 0.59 | 0.95 | 0.82 | 1.31 | 1.64 | 0.97 | 1.46 | 1.47 | 1.02 | 0.87 | 0.44 | 0.47 | 0.07 | 0.61 | 1.01 |
| 4.75 | 0.65 | 1.11 | 0.67 | 0.97 | 1.29 | 1.10 | 1.24 | 1.36 | 1.14 | 0.51 | 0.37 | 0.67 | 0.10 | 0.71 | 0.78 |
| 4.85 | 0.69 | 1.03 | 0.70 | 0.80 | 0.81 | 1.21 | 1.03 | 1.18 | 1.31 | 0.24 | 0.44 | 1.00 | 0.25 | 0.69 | 0.34 |
| 4.95 | 0.54 | 1.02 | 0.95 | 0.78 | 0.54 | 1.21 | 0.88 | 0.94 | 1.38 | 0.05 | 0.46 | 0.81 | 0.52 | 0.88 | 0.18 |
| 5.05 | 0.22 | 1.02 | 1.02 | 0.66 | 0.71 | 1.27 | 0.70 | 0.74 | 1.43 | 0 | 0.53 | 0.73 | 0.65 | 0.83 | 0.07 |
| 5.15 | 0.21 | 1.07 | 0.93 | 0.49 | 0.94 | 1.28 | 0.58 | 0.60 | 1.34 | 0.05 | 0.37 | 0.55 | 0.76 | 0.81 | 0.01 |
| 5.25 | 0.30 | 1.17 | 0.59 | 0.40 | 1.14 | 1.29 | 0.61 | 0.56 | 1.21 | 0.16 | 0.39 | 0.71 | 0.78 | 0.75 | 0 |
| 5.35 | 0.57 | 1.26 | 0.52 | 0.41 | 1.36 | 1.30 | 0.84 | 0.66 | 1.14 | 0.49 | 0.44 | 0.66 | 0.83 | 0.74 | 0 |
| 5.45 | 0.97 | 1.39 | 0.55 | 0.42 | 1.58 | 1.28 | 0.97 | 0.78 | 1.05 | 1.07 | 0.60 | 0.90 | 0.72 | 0.69 | 0.02 |
| 5.55 | 0.92 | 1.49 | 0.74 | 0.58 | 1.67 | 1.19 | 0.97 | 0.87 | 1.03 | 1.29 | 0.73 | 1.03 | 0.70 | 0.71 | 0.07 |
| 5.65 | 1.00 | 1.43 | 0.80 | 0.70 | 1.68 | 1.07 | 0.95 | 0.87 | 1.03 | 1.25 | 1.07 | 1.13 | 0.61 | 0.78 | 0.20 |
| 5.75 | 1.22 | 1.29 | 0.81 | 0.85 | 1.48 | 0.94 | 0.96 | 0.85 | 1.09 | 1.10 | 1.26 | 1.23 | 0.64 | 0.95 | 0.53 |
| 5.85 | 1.68 | 1.15 | 0.93 | 1.00 | 1.32 | 0.82 | 1.00 | 0.83 | 1.08 | 0.79 | 1.28 | 1.35 | 0.87 | 0.98 | 0.64 |
| 5.95 | 1.35 | 1.10 | 1.05 | 1.01 | 0.82 | 0.74 | 1.00 | 0.84 | 1.09 | 0.47 | 1.04 | 1.47 | 1.17 | 0.98 | 0.77 |

At 600 K:

| r (Å) | O–O | O–F | O–Mg | O–Zn | O–Sn | F–F | F–Mg | F–Zn | F–Sn | Mg–Mg | Mg–Zn | Mg–Sn | Zn–Zn | Zn–Sn | Sn–Sn |
| --- | --- | --- | --- | --- | --- | --- | --- | --- | --- | --- | --- | --- | --- | --- | --- |
| 1.75 | 0 | 0 | 0 | 0.23 | 0 | 0 | 0.36 | 0.14 | 0 | 0 | 0 | 0 | 0 | 0 | 0 |
| 1.85 | 0 | 0 | 0 | 5.10 | 0.04 | 0 | 4.43 | 2.01 | 0.01 | 0 | 0 | 0 | 0 | 0 | 0 |
| 1.95 | 0 | 0 | 0 | 11.61 | 2.25 | 0 | 9.76 | 5.24 | 0.25 | 0 | 0 | 0 | 0 | 0 | 0 |
| 2.05 | 0 | 0 | 0 | 9.91 | 12.11 | 0 | 7.61 | 5.33 | 1.22 | 0 | 0 | 0 | 0 | 0 | 0 |
| 2.15 | 0 | 0 | 0 | 3.85 | 13.49 | 0 | 3.64 | 3.20 | 1.84 | 0 | 0 | 0 | 0 | 0 | 0 |
| 2.25 | 0 | 0 | 0 | 1.23 | 8.01 | 0.02 | 1.34 | 1.93 | 1.56 | 0 | 0 | 0 | 0 | 0 | 0 |
| 2.35 | 0.03 | 0.01 | 0 | 0.37 | 2.89 | 0.16 | 0.41 | 1.09 | 1.21 | 0 | 0 | 0 | 0 | 0 | 0 |
| 2.45 | 0.08 | 0.13 | 0 | 0.13 | 0.78 | 0.70 | 0.13 | 0.66 | 0.82 | 0 | 0 | 0 | 0 | 0 | 0 |
| 2.55 | 1.05 | 0.58 | 0 | 0.03 | 0.43 | 1.66 | 0.04 | 0.41 | 0.80 | 0 | 0 | 0 | 0 | 0 | 0 |
| 2.65 | 3.93 | 1.32 | 0 | 0.01 | 0.28 | 2.57 | 0.02 | 0.30 | 0.81 | 0 | 0 | 0 | 0 | 0 | 0 |
| 2.75 | 6.59 | 1.91 | 0 | 0.01 | 0.44 | 3.25 | 0.01 | 0.22 | 0.92 | 0 | 0 | 0 | 0.01 | 0 | 0 |
| 2.85 | 3.89 | 2.14 | 0 | 0.01 | 0.46 | 3.19 | 0.04 | 0.15 | 0.98 | 0.15 | 0.05 | 0 | 0.08 | 0 | 0 |
| 2.95 | 1.40 | 2.16 | 0 | 0 | 0.36 | 2.65 | 0.07 | 0.15 | 1.09 | 0.67 | 0.20 | 0 | 0.26 | 0.07 | 0.08 |
| 3.05 | 0.83 | 2.13 | 0 | 0.01 | 0.46 | 2.02 | 0.17 | 0.17 | 1.14 | 1.34 | 0.61 | 0.01 | 0.63 | 0.38 | 0.28 |
| 3.15 | 1.27 | 1.82 | 0 | 0.01 | 0.39 | 1.39 | 0.30 | 0.20 | 1.14 | 1.39 | 1.22 | 0.08 | 1.09 | 1.34 | 0.99 |
| 3.25 | 2.18 | 1.55 | 0 | 0.02 | 0.14 | 0.93 | 0.51 | 0.33 | 1.00 | 0.94 | 1.68 | 0.56 | 1.72 | 2.61 | 2.03 |
| 3.35 | 2.76 | 1.16 | 0 | 0.04 | 0.12 | 0.64 | 0.73 | 0.50 | 0.90 | 1.92 | 1.85 | 1.23 | 2.17 | 3.54 | 2.56 |
| 3.45 | 2.53 | 0.75 | 0.02 | 0.13 | 0.04 | 0.48 | 1.01 | 0.67 | 0.81 | 4.40 | 2.13 | 1.71 | 2.53 | 3.50 | 1.83 |
| 3.55 | 1.54 | 0.54 | 0.10 | 0.21 | 0.03 | 0.42 | 1.34 | 0.89 | 0.81 | 6.47 | 2.96 | 1.89 | 2.95 | 3.03 | 1.22 |
| 3.65 | 0.75 | 0.47 | 0.38 | 0.52 | 0.03 | 0.42 | 1.50 | 1.08 | 0.85 | 6.37 | 3.92 | 2.06 | 2.61 | 2.67 | 1.05 |
| 3.75 | 0.26 | 0.53 | 0.77 | 0.73 | 0.07 | 0.55 | 1.54 | 1.23 | 0.88 | 4.08 | 3.78 | 1.77 | 2.31 | 2.47 | 1.19 |
| 3.85 | 0.29 | 0.57 | 1.40 | 1.12 | 0.32 | 0.68 | 1.36 | 1.29 | 0.87 | 1.59 | 2.76 | 1.43 | 1.55 | 2.18 | 1.51 |
| 3.95 | 0.27 | 0.69 | 1.60 | 1.45 | 0.53 | 0.81 | 1.14 | 1.23 | 0.88 | 0.62 | 1.75 | 1.17 | 1.07 | 1.94 | 1.34 |
| 4.05 | 0.33 | 0.78 | 1.48 | 1.73 | 1.01 | 0.81 | 1.00 | 1.14 | 0.90 | 0.19 | 0.83 | 1.27 | 0.82 | 1.69 | 1.70 |
| 4.15 | 0.62 | 0.76 | 1.56 | 2.12 | 0.95 | 0.72 | 1.04 | 1.05 | 0.94 | 0.13 | 0.57 | 1.06 | 0.55 | 1.41 | 1.39 |
| 4.25 | 0.47 | 0.78 | 2.20 | 2.19 | 0.97 | 0.68 | 1.09 | 1.03 | 0.96 | 0.17 | 0.43 | 0.94 | 0.37 | 1.14 | 1.30 |
| 4.35 | 0.46 | 0.75 | 2.40 | 2.20 | 1.09 | 0.69 | 1.20 | 1.16 | 0.98 | 0.34 | 0.57 | 0.76 | 0.26 | 0.89 | 1.00 |
| 4.45 | 0.46 | 0.81 | 2.49 | 2.04 | 1.33 | 0.72 | 1.38 | 1.31 | 0.95 | 0.54 | 0.69 | 0.54 | 0.16 | 0.77 | 1.07 |
| 4.55 | 0.42 | 0.88 | 1.79 | 1.76 | 1.60 | 0.82 | 1.50 | 1.44 | 0.95 | 0.82 | 0.65 | 0.41 | 0.12 | 0.67 | 1.16 |
| 4.65 | 0.75 | 0.97 | 1.21 | 1.45 | 1.39 | 0.94 | 1.44 | 1.42 | 0.99 | 0.88 | 0.51 | 0.56 | 0.10 | 0.66 | 1.10 |
| 4.75 | 0.63 | 1.01 | 0.76 | 1.11 | 1.15 | 1.05 | 1.28 | 1.35 | 1.18 | 0.63 | 0.47 | 0.67 | 0.14 | 0.65 | 0.76 |
| 4.85 | 0.63 | 1.09 | 0.71 | 0.80 | 0.97 | 1.16 | 1.07 | 1.16 | 1.27 | 0.33 | 0.39 | 0.79 | 0.25 | 0.77 | 0.53 |
| 4.95 | 0.44 | 1.02 | 0.76 | 0.78 | 0.72 | 1.22 | 0.88 | 0.98 | 1.33 | 0.11 | 0.48 | 0.81 | 0.44 | 0.81 | 0.19 |
| 5.05 | 0.33 | 1.07 | 0.93 | 0.64 | 0.67 | 1.29 | 0.74 | 0.78 | 1.32 | 0.06 | 0.46 | 0.76 | 0.65 | 0.92 | 0.13 |
| 5.15 | 0.25 | 1.08 | 0.92 | 0.56 | 0.98 | 1.28 | 0.63 | 0.66 | 1.34 | 0.11 | 0.37 | 0.66 | 0.75 | 0.74 | 0.06 |
| 5.25 | 0.42 | 1.15 | 0.76 | 0.42 | 1.20 | 1.30 | 0.64 | 0.61 | 1.25 | 0.25 | 0.44 | 0.62 | 0.76 | 0.72 | 0.02 |
| 5.35 | 0.61 | 1.23 | 0.54 | 0.41 | 1.33 | 1.28 | 0.81 | 0.66 | 1.18 | 0.49 | 0.48 | 0.68 | 0.77 | 0.72 | 0 |
| 5.45 | 0.79 | 1.37 | 0.62 | 0.48 | 1.50 | 1.23 | 0.95 | 0.76 | 1.07 | 0.82 | 0.56 | 0.77 | 0.76 | 0.71 | 0.02 |
| 5.55 | 0.97 | 1.39 | 0.70 | 0.56 | 1.59 | 1.16 | 0.93 | 0.84 | 1.07 | 1.04 | 0.76 | 0.96 | 0.68 | 0.78 | 0.07 |
| 5.65 | 0.96 | 1.43 | 0.73 | 0.68 | 1.67 | 1.10 | 0.96 | 0.87 | 1.04 | 1.27 | 1.02 | 1.09 | 0.66 | 0.83 | 0.24 |
| 5.75 | 1.23 | 1.35 | 0.89 | 0.82 | 1.48 | 0.96 | 0.95 | 0.85 | 1.06 | 1.20 | 1.17 | 1.20 | 0.70 | 0.92 | 0.47 |
| 5.85 | 1.39 | 1.23 | 0.93 | 0.90 | 1.18 | 0.85 | 0.98 | 0.84 | 1.10 | 0.80 | 1.18 | 1.46 | 0.87 | 0.96 | 0.61 |
| 5.95 | 1.33 | 1.11 | 1.05 | 0.93 | 0.93 | 0.80 | 0.97 | 0.84 | 1.05 | 0.62 | 1.09 | 1.56 | 1.12 | 0.93 | 0.74 |

At 775 K:

| r (Å) | O–O | O–F | O–Mg | O–Zn | O–Sn | F–F | F–Mg | F–Zn | F–Sn | Mg–Mg | Mg–Zn | Mg–Sn | Zn–Zn | Zn–Sn | Sn–Sn |
| --- | --- | --- | --- | --- | --- | --- | --- | --- | --- | --- | --- | --- | --- | --- | --- |
| 1.65 | 0 | 0 | 0 | 0.01 | 0 | 0 | 0.01 | 0 | 0 | 0 | 0 | 0 | 0 | 0 | 0 |
| 1.75 | 0 | 0 | 0 | 0.56 | 0 | 0 | 0.58 | 0.26 | 0 | 0 | 0 | 0 | 0 | 0 | 0 |
| 1.85 | 0 | 0 | 0 | 5.85 | 0.08 | 0 | 4.77 | 2.35 | 0.01 | 0 | 0 | 0 | 0 | 0 | 0 |
| 1.95 | 0 | 0 | 0 | 10.87 | 3.17 | 0 | 8.83 | 4.96 | 0.33 | 0 | 0 | 0 | 0 | 0 | 0 |
| 2.05 | 0 | 0 | 0 | 8.81 | 10.77 | 0 | 7.28 | 4.78 | 1.22 | 0 | 0 | 0 | 0 | 0 | 0 |
| 2.15 | 0 | 0 | 0 | 4.09 | 12.74 | 0 | 3.66 | 3.31 | 1.70 | 0 | 0 | 0 | 0 | 0 | 0 |
| 2.25 | 0 | 0 | 0 | 1.53 | 8.08 | 0.04 | 1.59 | 1.86 | 1.50 | 0 | 0 | 0 | 0 | 0 | 0 |
| 2.35 | 0.06 | 0.01 | 0 | 0.44 | 3.02 | 0.25 | 0.63 | 1.17 | 1.19 | 0 | 0 | 0 | 0 | 0 | 0 |
| 2.45 | 0.41 | 0.19 | 0 | 0.30 | 1.61 | 0.79 | 0.25 | 0.70 | 0.93 | 0 | 0 | 0 | 0 | 0 | 0 |
| 2.55 | 1.64 | 0.60 | 0 | 0.08 | 0.52 | 1.64 | 0.09 | 0.49 | 0.82 | 0 | 0 | 0 | 0 | 0 | 0 |
| 2.65 | 4.09 | 1.28 | 0 | 0.06 | 0.39 | 2.56 | 0.03 | 0.34 | 0.84 | 0 | 0 | 0 | 0 | 0 | 0 |
| 2.75 | 5.05 | 1.76 | 0 | 0.02 | 0.38 | 3.04 | 0.03 | 0.22 | 0.93 | 0.03 | 0.02 | 0 | 0.01 | 0 | 0 |
| 2.85 | 3.96 | 2.01 | 0 | 0 | 0.33 | 3.00 | 0.05 | 0.20 | 1.07 | 0.12 | 0.06 | 0 | 0.06 | 0.03 | 0 |
| 2.95 | 1.71 | 2.09 | 0 | 0 | 0.38 | 2.56 | 0.10 | 0.19 | 1.08 | 0.64 | 0.22 | 0 | 0.26 | 0.12 | 0.04 |
| 3.05 | 0.87 | 2.00 | 0 | 0.01 | 0.42 | 1.97 | 0.18 | 0.21 | 1.06 | 0.97 | 0.64 | 0.03 | 0.65 | 0.53 | 0.34 |
| 3.15 | 1.38 | 1.85 | 0 | 0.02 | 0.33 | 1.48 | 0.34 | 0.27 | 1.10 | 1.27 | 1.16 | 0.13 | 1.08 | 1.44 | 0.76 |
| 3.25 | 2.12 | 1.59 | 0.01 | 0.02 | 0.26 | 1.05 | 0.51 | 0.36 | 0.99 | 1.35 | 1.62 | 0.41 | 1.69 | 2.43 | 2.07 |
| 3.35 | 2.41 | 1.17 | 0 | 0.07 | 0.12 | 0.72 | 0.73 | 0.49 | 0.87 | 1.96 | 1.96 | 1.08 | 2.22 | 3.28 | 2.23 |
| 3.45 | 2.28 | 0.85 | 0.03 | 0.15 | 0.07 | 0.57 | 0.94 | 0.65 | 0.84 | 4.41 | 2.20 | 1.70 | 2.47 | 3.37 | 1.74 |
| 3.55 | 1.85 | 0.68 | 0.17 | 0.30 | 0.05 | 0.46 | 1.23 | 0.87 | 0.79 | 5.97 | 2.92 | 1.96 | 2.71 | 3.00 | 1.60 |
| 3.65 | 0.89 | 0.51 | 0.39 | 0.48 | 0.07 | 0.47 | 1.47 | 1.02 | 0.82 | 5.93 | 3.37 | 2.06 | 2.62 | 2.84 | 1.15 |
| 3.75 | 0.52 | 0.53 | 0.79 | 0.75 | 0.17 | 0.53 | 1.43 | 1.20 | 0.87 | 4.29 | 3.57 | 1.82 | 2.15 | 2.39 | 1.26 |
| 3.85 | 0.28 | 0.65 | 1.21 | 1.03 | 0.28 | 0.72 | 1.36 | 1.23 | 0.90 | 2.01 | 2.83 | 1.30 | 1.81 | 2.20 | 1.28 |
| 3.95 | 0.38 | 0.71 | 1.47 | 1.41 | 0.57 | 0.78 | 1.21 | 1.21 | 0.90 | 0.76 | 1.87 | 1.36 | 1.22 | 1.98 | 1.57 |
| 4.05 | 0.35 | 0.75 | 1.58 | 1.75 | 0.78 | 0.76 | 1.10 | 1.12 | 0.92 | 0.28 | 1.14 | 1.23 | 0.74 | 1.71 | 1.42 |
| 4.15 | 0.33 | 0.75 | 1.82 | 1.96 | 0.95 | 0.73 | 1.08 | 1.11 | 0.92 | 0.22 | 0.70 | 1.10 | 0.56 | 1.46 | 1.54 |
| 4.25 | 0.42 | 0.78 | 2.05 | 2.26 | 1.08 | 0.68 | 1.09 | 1.09 | 0.99 | 0.25 | 0.58 | 0.96 | 0.40 | 1.16 | 1.43 |
| 4.35 | 0.52 | 0.77 | 2.28 | 2.13 | 1.17 | 0.70 | 1.20 | 1.18 | 0.98 | 0.33 | 0.56 | 0.79 | 0.29 | 1.01 | 1.30 |
| 4.45 | 0.52 | 0.79 | 2.25 | 1.95 | 1.31 | 0.74 | 1.39 | 1.27 | 0.93 | 0.56 | 0.59 | 0.54 | 0.18 | 0.78 | 1.23 |
| 4.55 | 0.51 | 0.86 | 1.96 | 1.84 | 1.32 | 0.80 | 1.44 | 1.37 | 0.98 | 0.70 | 0.60 | 0.42 | 0.14 | 0.71 | 1.02 |
| 4.65 | 0.53 | 0.93 | 1.23 | 1.45 | 1.30 | 0.92 | 1.36 | 1.36 | 1.04 | 0.81 | 0.57 | 0.49 | 0.15 | 0.61 | 0.83 |
| 4.75 | 0.65 | 1.00 | 0.85 | 1.10 | 1.25 | 1.03 | 1.27 | 1.30 | 1.14 | 0.63 | 0.47 | 0.60 | 0.19 | 0.70 | 0.66 |
| 4.85 | 0.65 | 1.06 | 0.72 | 0.90 | 0.98 | 1.13 | 1.10 | 1.17 | 1.23 | 0.37 | 0.45 | 0.82 | 0.30 | 0.72 | 0.49 |
| 4.95 | 0.46 | 1.06 | 0.85 | 0.73 | 0.77 | 1.21 | 0.90 | 1.00 | 1.28 | 0.18 | 0.44 | 0.82 | 0.43 | 0.77 | 0.31 |
| 5.05 | 0.42 | 1.05 | 0.87 | 0.64 | 0.85 | 1.25 | 0.79 | 0.83 | 1.36 | 0.12 | 0.42 | 0.76 | 0.57 | 0.84 | 0.18 |
| 5.15 | 0.30 | 1.08 | 0.88 | 0.57 | 1.05 | 1.27 | 0.67 | 0.73 | 1.31 | 0.11 | 0.42 | 0.69 | 0.65 | 0.81 | 0.07 |
| 5.25 | 0.38 | 1.12 | 0.73 | 0.50 | 1.15 | 1.26 | 0.70 | 0.68 | 1.24 | 0.31 | 0.39 | 0.66 | 0.77 | 0.72 | 0.02 |
| 5.35 | 0.56 | 1.25 | 0.64 | 0.48 | 1.20 | 1.27 | 0.77 | 0.69 | 1.18 | 0.46 | 0.51 | 0.70 | 0.74 | 0.74 | 0.02 |
| 5.45 | 0.65 | 1.35 | 0.68 | 0.54 | 1.45 | 1.25 | 0.90 | 0.75 | 1.10 | 0.73 | 0.54 | 0.79 | 0.71 | 0.70 | 0.05 |
| 5.55 | 0.88 | 1.38 | 0.62 | 0.56 | 1.49 | 1.19 | 0.99 | 0.81 | 1.09 | 1.02 | 0.73 | 0.92 | 0.67 | 0.77 | 0.10 |
| 5.65 | 1.00 | 1.39 | 0.85 | 0.69 | 1.64 | 1.11 | 0.93 | 0.84 | 1.11 | 1.11 | 0.92 | 1.08 | 0.66 | 0.82 | 0.22 |
| 5.75 | 1.33 | 1.34 | 0.88 | 0.73 | 1.44 | 0.99 | 0.95 | 0.89 | 1.06 | 1.05 | 1.08 | 1.19 | 0.84 | 0.85 | 0.36 |
| 5.85 | 1.45 | 1.31 | 0.90 | 0.87 | 1.27 | 0.91 | 0.98 | 0.84 | 1.05 | 0.89 | 1.11 | 1.40 | 0.90 | 0.95 | 0.57 |
| 5.95 | 1.33 | 1.18 | 1.04 | 0.93 | 0.98 | 0.82 | 0.99 | 0.88 | 1.02 | 0.71 | 1.14 | 1.50 | 1.06 | 0.93 | 0.82 |

At 925 K:

| r (Å) | O–O | O–F | O–Mg | O–Zn | O–Sn | F–F | F–Mg | F–Zn | F–Sn | Mg–Mg | Mg–Zn | Mg–Sn | Zn–Zn | Zn–Sn | Sn–Sn |
| --- | --- | --- | --- | --- | --- | --- | --- | --- | --- | --- | --- | --- | --- | --- | --- |
| 1.65 | 0 | 0 | 0 | 0.01 | 0 | 0 | 0.04 | 0.01 | 0 | 0 | 0 | 0 | 0 | 0 | 0 |
| 1.75 | 0 | 0 | 0 | 0.81 | 0 | 0 | 0.98 | 0.43 | 0 | 0 | 0 | 0 | 0 | 0 | 0 |
| 1.85 | 0 | 0 | 0 | 6.07 | 0.19 | 0 | 4.85 | 2.62 | 0.02 | 0 | 0 | 0 | 0 | 0 | 0 |
| 1.95 | 0 | 0 | 0 | 11.04 | 3.12 | 0 | 8.18 | 4.77 | 0.33 | 0 | 0 | 0 | 0 | 0 | 0 |
| 2.05 | 0 | 0 | 0 | 7.85 | 11.21 | 0 | 6.39 | 4.48 | 1.22 | 0 | 0 | 0 | 0 | 0 | 0 |
| 2.15 | 0 | 0 | 0 | 3.99 | 12.61 | 0.01 | 3.79 | 2.95 | 1.59 | 0 | 0 | 0 | 0 | 0 | 0 |
| 2.25 | 0 | 0 | 0 | 1.70 | 7.46 | 0.09 | 1.78 | 1.84 | 1.44 | 0 | 0 | 0 | 0 | 0 | 0 |
| 2.35 | 0.03 | 0.06 | 0 | 0.80 | 3.30 | 0.33 | 0.80 | 1.14 | 1.27 | 0 | 0 | 0 | 0 | 0 | 0 |
| 2.45 | 0.47 | 0.27 | 0 | 0.28 | 1.33 | 0.90 | 0.42 | 0.75 | 1.02 | 0 | 0 | 0 | 0 | 0 | 0 |
| 2.55 | 1.45 | 0.65 | 0 | 0.12 | 0.60 | 1.70 | 0.23 | 0.55 | 0.91 | 0 | 0 | 0 | 0.01 | 0 | 0 |
| 2.65 | 3.78 | 1.27 | 0 | 0.06 | 0.49 | 2.35 | 0.12 | 0.38 | 0.90 | 0 | 0.01 | 0 | 0 | 0 | 0.01 |
| 2.75 | 4.98 | 1.71 | 0 | 0.05 | 0.41 | 2.83 | 0.10 | 0.30 | 0.95 | 0.01 | 0.03 | 0 | 0.04 | 0.01 | 0.01 |
| 2.85 | 3.96 | 2.02 | 0 | 0.02 | 0.33 | 2.78 | 0.11 | 0.27 | 1.05 | 0.09 | 0.10 | 0.01 | 0.11 | 0.04 | 0.03 |
| 2.95 | 2.30 | 2.08 | 0 | 0.04 | 0.30 | 2.50 | 0.16 | 0.29 | 1.02 | 0.43 | 0.18 | 0 | 0.28 | 0.21 | 0.10 |
| 3.05 | 1.68 | 1.90 | 0 | 0.04 | 0.28 | 2.03 | 0.24 | 0.28 | 1.04 | 0.91 | 0.56 | 0.02 | 0.82 | 0.58 | 0.43 |
| 3.15 | 1.69 | 1.74 | 0 | 0.04 | 0.36 | 1.55 | 0.38 | 0.33 | 1.00 | 1.08 | 1.09 | 0.19 | 1.14 | 1.30 | 0.90 |
| 3.25 | 1.72 | 1.49 | 0.02 | 0.04 | 0.32 | 1.12 | 0.54 | 0.42 | 0.92 | 1.54 | 1.60 | 0.45 | 1.58 | 2.35 | 1.81 |
| 3.35 | 1.99 | 1.18 | 0.03 | 0.15 | 0.21 | 0.81 | 0.73 | 0.52 | 0.93 | 2.65 | 1.97 | 0.88 | 2.07 | 3.16 | 2.29 |
| 3.45 | 2.02 | 0.93 | 0.12 | 0.22 | 0.07 | 0.62 | 0.92 | 0.64 | 0.85 | 4.11 | 2.53 | 1.47 | 2.31 | 3.20 | 1.73 |
| 3.55 | 1.44 | 0.69 | 0.15 | 0.37 | 0.12 | 0.55 | 1.15 | 0.85 | 0.86 | 5.44 | 3.18 | 1.77 | 2.42 | 3.13 | 1.45 |
| 3.65 | 1.08 | 0.62 | 0.39 | 0.48 | 0.09 | 0.52 | 1.29 | 0.94 | 0.86 | 5.38 | 3.31 | 1.99 | 2.36 | 2.77 | 1.28 |
| 3.75 | 0.73 | 0.60 | 0.80 | 0.68 | 0.24 | 0.57 | 1.32 | 1.07 | 0.85 | 3.81 | 3.07 | 1.66 | 2.10 | 2.59 | 1.31 |
| 3.85 | 0.29 | 0.61 | 0.88 | 0.97 | 0.40 | 0.69 | 1.36 | 1.16 | 0.90 | 2.52 | 2.70 | 1.69 | 1.69 | 2.24 | 1.22 |
| 3.95 | 0.37 | 0.69 | 1.38 | 1.28 | 0.56 | 0.72 | 1.28 | 1.17 | 0.85 | 1.15 | 1.88 | 1.50 | 1.33 | 1.99 | 1.52 |
| 4.05 | 0.23 | 0.74 | 1.69 | 1.56 | 0.83 | 0.73 | 1.21 | 1.12 | 0.92 | 0.62 | 1.29 | 1.36 | 0.91 | 1.78 | 1.68 |
| 4.15 | 0.36 | 0.72 | 1.99 | 1.80 | 1.07 | 0.71 | 1.13 | 1.16 | 0.94 | 0.38 | 0.83 | 1.21 | 0.70 | 1.39 | 1.41 |
| 4.25 | 0.37 | 0.73 | 2.05 | 2.01 | 1.01 | 0.71 | 1.16 | 1.13 | 0.93 | 0.36 | 0.69 | 0.94 | 0.46 | 1.19 | 1.50 |
| 4.35 | 0.33 | 0.78 | 1.99 | 2.08 | 1.21 | 0.69 | 1.22 | 1.20 | 0.96 | 0.50 | 0.60 | 0.70 | 0.39 | 1.00 | 1.26 |
| 4.45 | 0.46 | 0.84 | 2.21 | 2.02 | 1.16 | 0.75 | 1.29 | 1.29 | 0.96 | 0.60 | 0.64 | 0.59 | 0.26 | 0.75 | 1.31 |
| 4.55 | 0.45 | 0.81 | 1.74 | 1.85 | 1.18 | 0.82 | 1.34 | 1.32 | 1.00 | 0.61 | 0.54 | 0.50 | 0.20 | 0.70 | 0.99 |
| 4.65 | 0.68 | 0.92 | 1.46 | 1.53 | 1.23 | 0.93 | 1.39 | 1.33 | 1.07 | 0.60 | 0.55 | 0.51 | 0.19 | 0.68 | 0.71 |
| 4.75 | 0.66 | 1.03 | 1.05 | 1.20 | 1.24 | 1.01 | 1.22 | 1.27 | 1.13 | 0.54 | 0.50 | 0.52 | 0.21 | 0.65 | 0.66 |
| 4.85 | 0.50 | 1.00 | 0.85 | 1.00 | 1.04 | 1.12 | 1.07 | 1.13 | 1.20 | 0.35 | 0.48 | 0.63 | 0.28 | 0.70 | 0.43 |
| 4.95 | 0.52 | 1.10 | 0.80 | 0.74 | 0.98 | 1.17 | 0.91 | 0.97 | 1.25 | 0.22 | 0.43 | 0.72 | 0.44 | 0.80 | 0.32 |
| 5.05 | 0.58 | 1.06 | 0.81 | 0.63 | 0.91 | 1.24 | 0.82 | 0.87 | 1.30 | 0.20 | 0.39 | 0.72 | 0.52 | 0.78 | 0.15 |
| 5.15 | 0.46 | 1.11 | 0.80 | 0.54 | 1.13 | 1.24 | 0.72 | 0.80 | 1.31 | 0.17 | 0.42 | 0.73 | 0.66 | 0.78 | 0.10 |
| 5.25 | 0.48 | 1.19 | 0.67 | 0.50 | 1.18 | 1.25 | 0.77 | 0.73 | 1.21 | 0.30 | 0.47 | 0.71 | 0.67 | 0.76 | 0.10 |
| 5.35 | 0.58 | 1.21 | 0.78 | 0.56 | 1.27 | 1.25 | 0.84 | 0.75 | 1.18 | 0.49 | 0.49 | 0.80 | 0.71 | 0.79 | 0.07 |
| 5.45 | 0.79 | 1.34 | 0.76 | 0.51 | 1.36 | 1.24 | 0.92 | 0.77 | 1.12 | 0.69 | 0.57 | 0.88 | 0.73 | 0.70 | 0.10 |
| 5.55 | 0.75 | 1.35 | 0.84 | 0.66 | 1.27 | 1.19 | 0.95 | 0.81 | 1.10 | 0.93 | 0.73 | 0.92 | 0.76 | 0.77 | 0.16 |
| 5.65 | 0.99 | 1.39 | 0.83 | 0.69 | 1.32 | 1.14 | 0.97 | 0.84 | 1.10 | 1.03 | 0.80 | 1.02 | 0.74 | 0.78 | 0.31 |
| 5.75 | 1.24 | 1.34 | 0.91 | 0.79 | 1.26 | 1.04 | 0.94 | 0.86 | 1.09 | 0.94 | 0.95 | 1.19 | 0.77 | 0.88 | 0.52 |
| 5.85 | 1.17 | 1.26 | 0.89 | 0.89 | 1.23 | 0.94 | 0.97 | 0.85 | 1.03 | 0.83 | 1.03 | 1.31 | 0.96 | 0.83 | 0.64 |
| 5.95 | 1.26 | 1.15 | 0.99 | 0.90 | 1.08 | 0.88 | 0.91 | 0.88 | 1.05 | 0.69 | 1.07 | 1.53 | 1.09 | 0.94 | 0.87 |

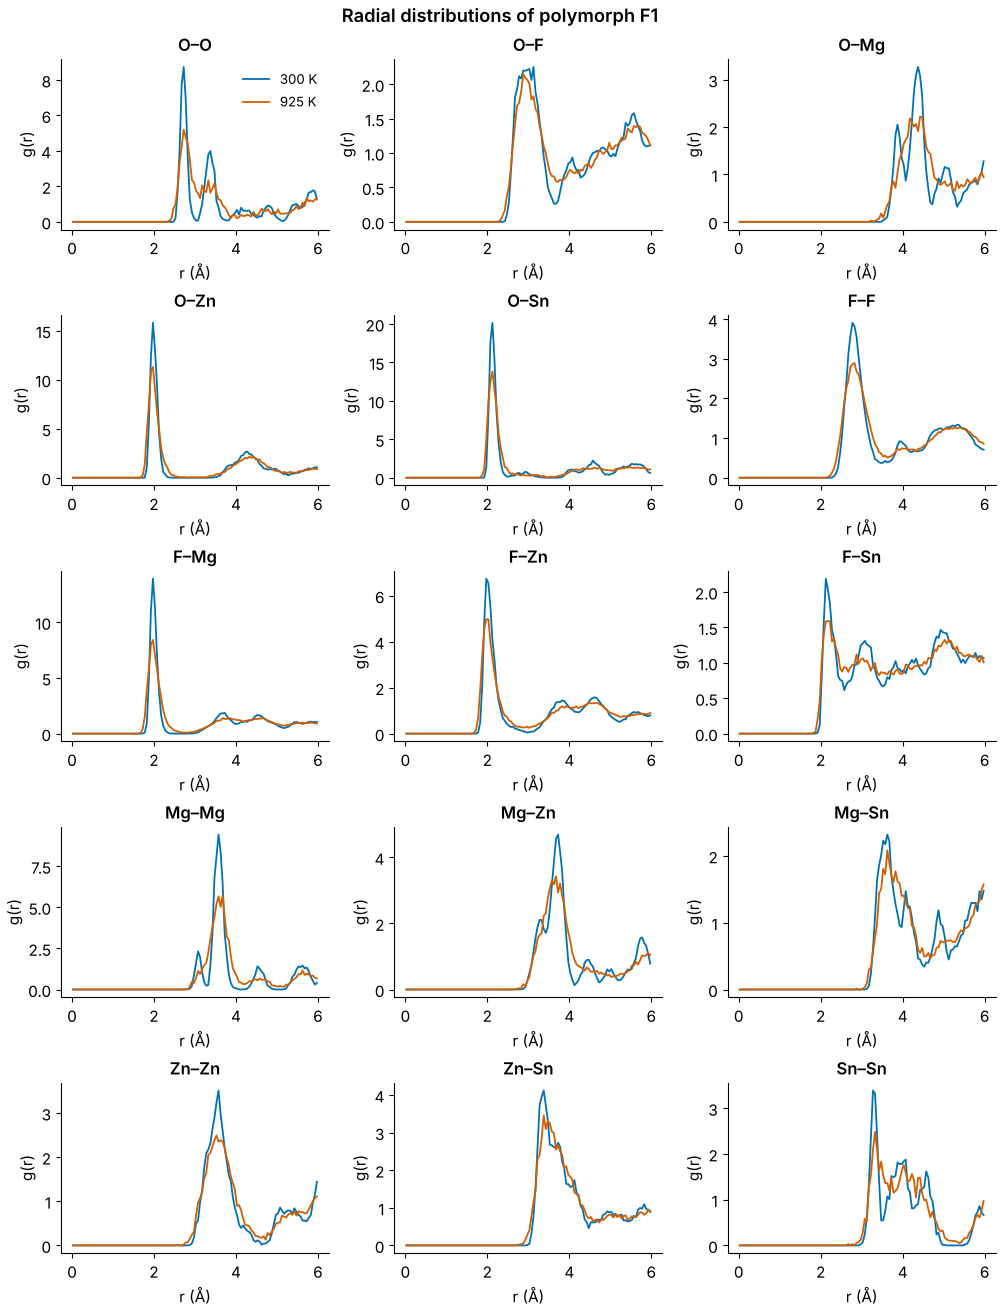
The radial distribution of each pair of elements in polymorph F1, at 300 and 925 K.

The number of neighbours is the integral of 4πr²ρ g(r) out to the minimum after the first peak, on the finer steps. A peak under 0.8 doesn't count, and a pair is left out unless g(r), smoothed, then falls to under 1 and under 0.6 of the peak within the range gathered.

| T (K) | Pair | Peak (Å) | Height | Minimum (Å) | Of the second round the first | Of the first round the second |
| --- | --- | --- | --- | --- | --- | --- |
| 300 | O–O | 2.73 | 8.7 | 3.05 | 1.00 | 1.00 |
| 450 | O–O | 2.78 | 7.0 | 3.05 | 1.01 | 1.01 |
| 600 | O–O | 2.73 | 6.6 | 3.05 | 1.00 | 1.00 |
| 925 | O–O | 2.73 | 5.2 | 4.05 | 2.11 | 2.11 |
| 300 | O–F | 3.03 | 2.2 | 3.70 | 8.22 | 1.17 |
| 450 | O–F | 2.88 | 2.3 | 3.70 | 8.23 | 1.18 |
| 600 | O–F | 2.98 | 2.2 | 3.70 | 8.20 | 1.17 |
| 775 | O–F | 2.93 | 2.1 | 3.75 | 8.37 | 1.20 |
| 925 | O–F | 2.88 | 2.1 | 3.75 | 8.34 | 1.19 |
| 450 | O–Mg | 4.38 | 2.8 | 4.80 | 3.15 | 2.52 |
| 600 | O–Mg | 4.38 | 2.6 | 5.40 | 4.28 | 3.42 |
| 775 | O–Mg | 4.33 | 2.3 | 5.45 | 4.34 | 3.47 |
| 925 | O–Mg | 4.42 | 2.2 | 5.30 | 4.01 | 3.21 |
| 300 | O–Zn | 1.98 | 15.8 | 2.55 | 2.00 | 1.00 |
| 450 | O–Zn | 1.98 | 14.5 | 2.70 | 2.00 | 1.00 |
| 600 | O–Zn | 1.98 | 11.9 | 2.95 | 2.00 | 1.00 |
| 775 | O–Zn | 1.98 | 10.9 | 2.95 | 2.00 | 1.00 |
| 925 | O–Zn | 1.98 | 11.3 | 2.90 | 2.00 | 1.00 |
| 300 | O–Sn | 2.12 | 20.1 | 3.55 | 2.00 | 1.60 |
| 450 | O–Sn | 2.12 | 17.4 | 3.60 | 2.00 | 1.60 |
| 600 | O–Sn | 2.12 | 14.8 | 3.60 | 2.00 | 1.60 |
| 775 | O–Sn | 2.12 | 13.2 | 3.60 | 2.00 | 1.60 |
| 925 | O–Sn | 2.12 | 13.8 | 3.55 | 1.98 | 1.59 |
| 300 | F–F | 2.78 | 3.9 | 3.55 | 8.88 | 8.88 |
| 450 | F–F | 2.78 | 3.6 | 3.60 | 9.01 | 9.01 |
| 600 | F–F | 2.78 | 3.4 | 3.60 | 8.98 | 8.98 |
| 775 | F–F | 2.78 | 3.1 | 3.60 | 8.97 | 8.97 |
| 925 | F–F | 2.83 | 2.9 | 3.65 | 9.14 | 9.14 |
| 300 | F–Mg | 1.98 | 13.9 | 2.70 | 1.07 | 6.00 |
| 450 | F–Mg | 1.98 | 11.8 | 2.70 | 1.07 | 6.00 |
| 600 | F–Mg | 1.98 | 10.4 | 2.75 | 1.07 | 6.00 |
| 775 | F–Mg | 1.98 | 9.0 | 2.75 | 1.07 | 6.00 |
| 925 | F–Mg | 1.98 | 8.4 | 2.80 | 1.07 | 6.01 |
| 300 | F–Zn | 1.98 | 6.7 | 3.00 | 1.42 | 4.99 |
| 450 | F–Zn | 1.98 | 6.3 | 3.00 | 1.42 | 4.98 |
| 600 | F–Zn | 1.98 | 5.9 | 2.95 | 1.41 | 4.94 |
| 775 | F–Zn | 1.98 | 5.2 | 2.95 | 1.40 | 4.92 |
| 925 | F–Zn | 1.98 | 5.0 | 2.95 | 1.40 | 4.89 |
| 300 | F–Sn | 2.12 | 2.2 | 2.60 | 0.38 | 2.13 |
| 450 | F–Sn | 2.18 | 2.0 | 2.60 | 0.38 | 2.10 |
| 600 | F–Sn | 2.18 | 1.9 | 2.60 | 0.37 | 2.10 |
| 775 | F–Sn | 2.18 | 1.7 | 3.55 | 1.19 | 6.69 |
| 925 | F–Sn | 2.18 | 1.6 | 3.55 | 1.19 | 6.64 |
| 300 | Mg–Mg | 3.08 | 2.3 | 3.30 | 0.40 | 0.40 |
| 600 | Mg–Mg | 3.62 | 6.5 | 4.15 | 3.61 | 3.61 |
| 775 | Mg–Mg | 3.62 | 6.1 | 5.10 | 4.41 | 4.41 |
| 925 | Mg–Mg | 3.68 | 5.7 | 5.10 | 4.41 | 4.41 |
| 300 | Mg–Zn | 3.73 | 4.7 | 4.15 | 4.81 | 3.01 |
| 450 | Mg–Zn | 3.68 | 4.3 | 5.25 | 6.65 | 4.15 |
| 600 | Mg–Zn | 3.68 | 4.2 | 5.20 | 6.53 | 4.08 |
| 775 | Mg–Zn | 3.73 | 3.8 | 5.15 | 6.43 | 4.02 |
| 925 | Mg–Zn | 3.68 | 3.4 | 5.10 | 6.35 | 3.97 |
| 300 | Mg–Sn | 3.62 | 2.3 | 4.55 | 2.32 | 2.32 |
| 450 | Mg–Sn | 3.62 | 2.2 | 4.60 | 2.36 | 2.36 |
| 600 | Mg–Sn | 3.62 | 2.1 | 4.55 | 2.30 | 2.30 |
| 775 | Mg–Sn | 3.58 | 2.1 | 4.60 | 2.34 | 2.34 |
| 925 | Mg–Sn | 3.62 | 2.1 | 4.70 | 2.45 | 2.45 |
| 300 | Zn–Zn | 3.58 | 3.5 | 4.70 | 4.25 | 4.25 |
| 450 | Zn–Zn | 3.53 | 3.3 | 4.65 | 4.24 | 4.24 |
| 600 | Zn–Zn | 3.58 | 3.1 | 4.65 | 4.23 | 4.23 |
| 775 | Zn–Zn | 3.58 | 2.8 | 4.60 | 4.20 | 4.20 |
| 925 | Zn–Zn | 3.53 | 2.5 | 4.65 | 4.22 | 4.22 |
| 300 | Zn–Sn | 3.38 | 4.1 | 4.50 | 3.85 | 6.16 |
| 450 | Zn–Sn | 3.33 | 3.8 | 4.60 | 3.98 | 6.37 |
| 600 | Zn–Sn | 3.43 | 3.7 | 4.70 | 4.10 | 6.56 |
| 775 | Zn–Sn | 3.43 | 3.5 | 4.70 | 4.09 | 6.54 |
| 925 | Zn–Sn | 3.38 | 3.5 | 4.75 | 4.14 | 6.62 |
| 300 | Sn–Sn | 3.28 | 3.4 | 3.55 | 0.86 | 0.86 |
| 450 | Sn–Sn | 3.33 | 3.0 | 3.60 | 0.92 | 0.92 |
| 775 | Sn–Sn | 3.28 | 2.4 | 5.30 | 3.59 | 3.59 |

### Vibrational spectra

Each element's spectrum is the power of the Fourier transform of its velocities, in overlapping windows of 4 ps, with the frequencies corrected for the time step. For comparison the 1200 harmonic modes of the same box were found at 0 K by finite displacements, up to 18.5 THz, and none is imaginary beyond 0.3i THz. The difference between the two is from expansion and anharmonic motion.

The spectrum of O in 1/THz, smoothed by a Gaussian of σ = 0.15 THz, up to 21.1 THz and without the empty rows:

| THz | Harmonic | 300 K | 450 K | 600 K | 775 K | 925 K |
| --- | --- | --- | --- | --- | --- | --- |
| 0.12 | 0.002 | 0.000 | 0.000 | 0.000 | 0.000 | 0.000 |
| 0.38 | 0.000 | 0.001 | 0.001 | 0.001 | 0.001 | 0.002 |
| 0.62 | 0.004 | 0.004 | 0.004 | 0.003 | 0.003 | 0.005 |
| 0.88 | 0.017 | 0.009 | 0.009 | 0.008 | 0.007 | 0.010 |
| 1.12 | 0.012 | 0.010 | 0.013 | 0.012 | 0.011 | 0.015 |
| 1.38 | 0.012 | 0.013 | 0.017 | 0.016 | 0.015 | 0.019 |
| 1.62 | 0.016 | 0.016 | 0.020 | 0.019 | 0.020 | 0.022 |
| 1.88 | 0.019 | 0.018 | 0.022 | 0.020 | 0.021 | 0.022 |
| 2.12 | 0.021 | 0.020 | 0.023 | 0.021 | 0.020 | 0.022 |
| 2.38 | 0.021 | 0.020 | 0.022 | 0.021 | 0.020 | 0.022 |
| 2.62 | 0.018 | 0.020 | 0.021 | 0.020 | 0.021 | 0.022 |
| 2.88 | 0.022 | 0.021 | 0.021 | 0.020 | 0.021 | 0.023 |
| 3.12 | 0.020 | 0.020 | 0.021 | 0.020 | 0.021 | 0.022 |
| 3.38 | 0.018 | 0.018 | 0.021 | 0.018 | 0.020 | 0.021 |
| 3.62 | 0.017 | 0.016 | 0.018 | 0.016 | 0.019 | 0.020 |
| 3.88 | 0.013 | 0.015 | 0.015 | 0.016 | 0.019 | 0.021 |
| 4.12 | 0.012 | 0.014 | 0.015 | 0.017 | 0.019 | 0.022 |
| 4.38 | 0.012 | 0.014 | 0.017 | 0.018 | 0.019 | 0.024 |
| 4.62 | 0.012 | 0.015 | 0.018 | 0.018 | 0.019 | 0.024 |
| 4.88 | 0.013 | 0.016 | 0.018 | 0.018 | 0.020 | 0.023 |
| 5.12 | 0.016 | 0.016 | 0.019 | 0.020 | 0.022 | 0.023 |
| 5.38 | 0.017 | 0.018 | 0.020 | 0.020 | 0.024 | 0.024 |
| 5.62 | 0.017 | 0.019 | 0.019 | 0.019 | 0.026 | 0.025 |
| 5.88 | 0.015 | 0.018 | 0.019 | 0.020 | 0.027 | 0.027 |
| 6.12 | 0.014 | 0.018 | 0.020 | 0.021 | 0.026 | 0.029 |
| 6.38 | 0.014 | 0.019 | 0.021 | 0.024 | 0.027 | 0.030 |
| 6.62 | 0.018 | 0.023 | 0.022 | 0.029 | 0.030 | 0.033 |
| 6.88 | 0.021 | 0.025 | 0.026 | 0.033 | 0.032 | 0.036 |
| 7.12 | 0.028 | 0.027 | 0.032 | 0.034 | 0.035 | 0.037 |
| 7.38 | 0.031 | 0.030 | 0.035 | 0.035 | 0.038 | 0.039 |
| 7.62 | 0.030 | 0.034 | 0.038 | 0.036 | 0.045 | 0.039 |
| 7.88 | 0.024 | 0.038 | 0.039 | 0.036 | 0.049 | 0.040 |
| 8.12 | 0.024 | 0.039 | 0.039 | 0.037 | 0.046 | 0.043 |
| 8.38 | 0.032 | 0.036 | 0.040 | 0.038 | 0.044 | 0.046 |
| 8.62 | 0.035 | 0.036 | 0.044 | 0.039 | 0.044 | 0.048 |
| 8.88 | 0.028 | 0.040 | 0.045 | 0.043 | 0.046 | 0.048 |
| 9.12 | 0.031 | 0.044 | 0.043 | 0.048 | 0.047 | 0.048 |
| 9.38 | 0.036 | 0.045 | 0.044 | 0.050 | 0.049 | 0.048 |
| 9.62 | 0.038 | 0.048 | 0.050 | 0.049 | 0.051 | 0.049 |
| 9.88 | 0.045 | 0.052 | 0.054 | 0.051 | 0.052 | 0.050 |
| 10.12 | 0.062 | 0.052 | 0.057 | 0.056 | 0.055 | 0.052 |
| 10.38 | 0.054 | 0.052 | 0.058 | 0.060 | 0.057 | 0.055 |
| 10.62 | 0.067 | 0.053 | 0.055 | 0.060 | 0.059 | 0.059 |
| 10.88 | 0.064 | 0.050 | 0.053 | 0.062 | 0.062 | 0.063 |
| 11.12 | 0.047 | 0.051 | 0.059 | 0.065 | 0.066 | 0.068 |
| 11.38 | 0.042 | 0.061 | 0.067 | 0.069 | 0.070 | 0.068 |
| 11.62 | 0.048 | 0.068 | 0.075 | 0.072 | 0.072 | 0.064 |
| 11.88 | 0.068 | 0.071 | 0.078 | 0.076 | 0.078 | 0.065 |
| 12.12 | 0.074 | 0.076 | 0.076 | 0.074 | 0.081 | 0.071 |
| 12.38 | 0.075 | 0.078 | 0.077 | 0.074 | 0.077 | 0.072 |
| 12.62 | 0.099 | 0.080 | 0.079 | 0.079 | 0.074 | 0.071 |
| 12.88 | 0.100 | 0.084 | 0.078 | 0.081 | 0.073 | 0.074 |
| 13.12 | 0.080 | 0.084 | 0.077 | 0.080 | 0.076 | 0.077 |
| 13.38 | 0.078 | 0.082 | 0.082 | 0.082 | 0.080 | 0.078 |
| 13.62 | 0.074 | 0.088 | 0.090 | 0.088 | 0.081 | 0.080 |
| 13.88 | 0.086 | 0.094 | 0.092 | 0.090 | 0.082 | 0.082 |
| 14.12 | 0.112 | 0.092 | 0.089 | 0.089 | 0.087 | 0.083 |
| 14.38 | 0.109 | 0.087 | 0.087 | 0.086 | 0.090 | 0.083 |
| 14.62 | 0.111 | 0.085 | 0.084 | 0.088 | 0.095 | 0.081 |
| 14.88 | 0.087 | 0.090 | 0.088 | 0.095 | 0.096 | 0.084 |
| 15.12 | 0.093 | 0.096 | 0.097 | 0.099 | 0.097 | 0.086 |
| 15.38 | 0.114 | 0.101 | 0.105 | 0.098 | 0.099 | 0.089 |
| 15.62 | 0.111 | 0.097 | 0.107 | 0.096 | 0.095 | 0.093 |
| 15.88 | 0.086 | 0.094 | 0.104 | 0.095 | 0.090 | 0.093 |
| 16.12 | 0.104 | 0.095 | 0.099 | 0.095 | 0.090 | 0.092 |
| 16.38 | 0.103 | 0.098 | 0.099 | 0.093 | 0.090 | 0.088 |
| 16.62 | 0.097 | 0.096 | 0.098 | 0.091 | 0.090 | 0.085 |
| 16.88 | 0.097 | 0.097 | 0.096 | 0.091 | 0.086 | 0.086 |
| 17.12 | 0.056 | 0.102 | 0.096 | 0.089 | 0.083 | 0.081 |
| 17.38 | 0.128 | 0.106 | 0.092 | 0.088 | 0.079 | 0.077 |
| 17.62 | 0.117 | 0.106 | 0.085 | 0.086 | 0.071 | 0.072 |
| 17.88 | 0.082 | 0.105 | 0.079 | 0.083 | 0.061 | 0.065 |
| 18.12 | 0.163 | 0.108 | 0.069 | 0.071 | 0.052 | 0.058 |
| 18.38 | 0.222 | 0.097 | 0.059 | 0.055 | 0.045 | 0.051 |
| 18.62 | 0.087 | 0.066 | 0.045 | 0.043 | 0.036 | 0.042 |
| 18.88 | 0.005 | 0.035 | 0.030 | 0.032 | 0.029 | 0.034 |
| 19.12 | 0.000 | 0.020 | 0.021 | 0.023 | 0.025 | 0.028 |
| 19.38 | 0.000 | 0.014 | 0.017 | 0.017 | 0.020 | 0.024 |
| 19.62 | 0.000 | 0.010 | 0.014 | 0.015 | 0.017 | 0.020 |
| 19.88 | 0.000 | 0.008 | 0.011 | 0.012 | 0.014 | 0.017 |
| 20.12 | 0.000 | 0.006 | 0.009 | 0.010 | 0.011 | 0.014 |
| 20.38 | 0.000 | 0.005 | 0.008 | 0.009 | 0.010 | 0.012 |
| 20.62 | 0.000 | 0.004 | 0.007 | 0.008 | 0.009 | 0.010 |
| 20.88 | 0.000 | 0.004 | 0.006 | 0.007 | 0.008 | 0.009 |
| 21.12 | 0.000 | 0.003 | 0.005 | 0.006 | 0.007 | 0.008 |

The spectrum of F in 1/THz, smoothed by a Gaussian of σ = 0.15 THz, up to 21.1 THz and without the empty rows:

| THz | Harmonic | 300 K | 450 K | 600 K | 775 K | 925 K |
| --- | --- | --- | --- | --- | --- | --- |
| 0.12 | 0.003 | 0.000 | 0.000 | 0.000 | 0.000 | 0.001 |
| 0.38 | 0.000 | 0.001 | 0.001 | 0.001 | 0.001 | 0.003 |
| 0.62 | 0.002 | 0.003 | 0.003 | 0.003 | 0.003 | 0.007 |
| 0.88 | 0.009 | 0.006 | 0.007 | 0.007 | 0.007 | 0.012 |
| 1.12 | 0.010 | 0.009 | 0.012 | 0.011 | 0.012 | 0.018 |
| 1.38 | 0.013 | 0.013 | 0.017 | 0.016 | 0.018 | 0.025 |
| 1.62 | 0.017 | 0.018 | 0.021 | 0.022 | 0.023 | 0.030 |
| 1.88 | 0.021 | 0.021 | 0.027 | 0.027 | 0.028 | 0.034 |
| 2.12 | 0.022 | 0.024 | 0.031 | 0.032 | 0.033 | 0.039 |
| 2.38 | 0.024 | 0.028 | 0.036 | 0.038 | 0.038 | 0.047 |
| 2.62 | 0.029 | 0.036 | 0.040 | 0.045 | 0.045 | 0.056 |
| 2.88 | 0.036 | 0.044 | 0.046 | 0.052 | 0.054 | 0.064 |
| 3.12 | 0.041 | 0.051 | 0.056 | 0.061 | 0.066 | 0.071 |
| 3.38 | 0.052 | 0.063 | 0.068 | 0.075 | 0.079 | 0.081 |
| 3.62 | 0.072 | 0.077 | 0.081 | 0.088 | 0.094 | 0.092 |
| 3.88 | 0.088 | 0.092 | 0.092 | 0.096 | 0.105 | 0.100 |
| 4.12 | 0.096 | 0.105 | 0.103 | 0.103 | 0.109 | 0.103 |
| 4.38 | 0.110 | 0.114 | 0.112 | 0.107 | 0.111 | 0.104 |
| 4.62 | 0.115 | 0.120 | 0.113 | 0.107 | 0.111 | 0.106 |
| 4.88 | 0.112 | 0.116 | 0.108 | 0.107 | 0.109 | 0.106 |
| 5.12 | 0.110 | 0.108 | 0.109 | 0.108 | 0.108 | 0.105 |
| 5.38 | 0.098 | 0.109 | 0.111 | 0.108 | 0.105 | 0.103 |
| 5.62 | 0.109 | 0.110 | 0.105 | 0.104 | 0.103 | 0.101 |
| 5.88 | 0.103 | 0.106 | 0.099 | 0.099 | 0.102 | 0.098 |
| 6.12 | 0.087 | 0.100 | 0.095 | 0.095 | 0.098 | 0.094 |
| 6.38 | 0.089 | 0.093 | 0.090 | 0.093 | 0.094 | 0.093 |
| 6.62 | 0.082 | 0.089 | 0.084 | 0.091 | 0.092 | 0.093 |
| 6.88 | 0.081 | 0.088 | 0.084 | 0.092 | 0.092 | 0.093 |
| 7.12 | 0.085 | 0.089 | 0.090 | 0.092 | 0.092 | 0.092 |
| 7.38 | 0.097 | 0.089 | 0.093 | 0.090 | 0.089 | 0.087 |
| 7.62 | 0.101 | 0.090 | 0.092 | 0.090 | 0.085 | 0.082 |
| 7.88 | 0.084 | 0.092 | 0.090 | 0.087 | 0.084 | 0.079 |
| 8.12 | 0.083 | 0.090 | 0.086 | 0.081 | 0.082 | 0.079 |
| 8.38 | 0.094 | 0.085 | 0.083 | 0.077 | 0.078 | 0.077 |
| 8.62 | 0.096 | 0.080 | 0.081 | 0.076 | 0.075 | 0.074 |
| 8.88 | 0.088 | 0.077 | 0.079 | 0.075 | 0.073 | 0.071 |
| 9.12 | 0.078 | 0.077 | 0.075 | 0.073 | 0.072 | 0.070 |
| 9.38 | 0.078 | 0.075 | 0.074 | 0.070 | 0.069 | 0.069 |
| 9.62 | 0.082 | 0.070 | 0.072 | 0.068 | 0.066 | 0.066 |
| 9.88 | 0.075 | 0.066 | 0.068 | 0.065 | 0.065 | 0.064 |
| 10.12 | 0.069 | 0.063 | 0.065 | 0.064 | 0.063 | 0.062 |
| 10.38 | 0.054 | 0.061 | 0.062 | 0.063 | 0.062 | 0.060 |
| 10.62 | 0.058 | 0.060 | 0.060 | 0.062 | 0.059 | 0.059 |
| 10.88 | 0.059 | 0.058 | 0.057 | 0.060 | 0.056 | 0.058 |
| 11.12 | 0.059 | 0.055 | 0.055 | 0.057 | 0.055 | 0.055 |
| 11.38 | 0.056 | 0.055 | 0.054 | 0.055 | 0.055 | 0.051 |
| 11.62 | 0.054 | 0.056 | 0.053 | 0.053 | 0.053 | 0.049 |
| 11.88 | 0.057 | 0.052 | 0.051 | 0.052 | 0.052 | 0.047 |
| 12.12 | 0.047 | 0.050 | 0.050 | 0.051 | 0.049 | 0.046 |
| 12.38 | 0.044 | 0.049 | 0.048 | 0.049 | 0.047 | 0.045 |
| 12.62 | 0.054 | 0.048 | 0.047 | 0.047 | 0.046 | 0.043 |
| 12.88 | 0.053 | 0.047 | 0.045 | 0.045 | 0.044 | 0.042 |
| 13.12 | 0.044 | 0.046 | 0.044 | 0.044 | 0.042 | 0.041 |
| 13.38 | 0.046 | 0.046 | 0.043 | 0.043 | 0.041 | 0.040 |
| 13.62 | 0.048 | 0.044 | 0.045 | 0.043 | 0.040 | 0.040 |
| 13.88 | 0.048 | 0.043 | 0.045 | 0.042 | 0.040 | 0.039 |
| 14.12 | 0.054 | 0.041 | 0.043 | 0.041 | 0.040 | 0.038 |
| 14.38 | 0.046 | 0.040 | 0.042 | 0.040 | 0.038 | 0.034 |
| 14.62 | 0.037 | 0.041 | 0.040 | 0.039 | 0.036 | 0.032 |
| 14.88 | 0.042 | 0.042 | 0.038 | 0.037 | 0.033 | 0.031 |
| 15.12 | 0.052 | 0.040 | 0.036 | 0.033 | 0.031 | 0.029 |
| 15.38 | 0.050 | 0.036 | 0.032 | 0.030 | 0.028 | 0.026 |
| 15.62 | 0.046 | 0.030 | 0.029 | 0.026 | 0.025 | 0.024 |
| 15.88 | 0.034 | 0.026 | 0.025 | 0.023 | 0.021 | 0.021 |
| 16.12 | 0.029 | 0.023 | 0.021 | 0.020 | 0.018 | 0.019 |
| 16.38 | 0.025 | 0.019 | 0.018 | 0.017 | 0.016 | 0.017 |
| 16.62 | 0.017 | 0.015 | 0.015 | 0.015 | 0.014 | 0.015 |
| 16.88 | 0.011 | 0.012 | 0.013 | 0.013 | 0.012 | 0.013 |
| 17.12 | 0.005 | 0.010 | 0.010 | 0.011 | 0.011 | 0.012 |
| 17.38 | 0.007 | 0.009 | 0.009 | 0.009 | 0.009 | 0.011 |
| 17.62 | 0.008 | 0.007 | 0.007 | 0.008 | 0.008 | 0.009 |
| 17.88 | 0.004 | 0.005 | 0.006 | 0.007 | 0.007 | 0.008 |
| 18.12 | 0.003 | 0.004 | 0.005 | 0.006 | 0.006 | 0.007 |
| 18.38 | 0.003 | 0.004 | 0.004 | 0.005 | 0.006 | 0.006 |
| 18.62 | 0.001 | 0.003 | 0.004 | 0.004 | 0.005 | 0.006 |
| 18.88 | 0.000 | 0.002 | 0.003 | 0.004 | 0.004 | 0.005 |
| 19.12 | 0.000 | 0.002 | 0.003 | 0.003 | 0.004 | 0.004 |
| 19.38 | 0.000 | 0.002 | 0.002 | 0.003 | 0.004 | 0.004 |
| 19.62 | 0.000 | 0.002 | 0.002 | 0.003 | 0.003 | 0.004 |
| 19.88 | 0.000 | 0.001 | 0.002 | 0.002 | 0.003 | 0.003 |
| 20.12 | 0.000 | 0.001 | 0.002 | 0.002 | 0.003 | 0.003 |
| 20.38 | 0.000 | 0.001 | 0.002 | 0.002 | 0.002 | 0.003 |
| 20.62 | 0.000 | 0.001 | 0.002 | 0.002 | 0.002 | 0.003 |
| 20.88 | 0.000 | 0.001 | 0.001 | 0.002 | 0.002 | 0.002 |
| 21.12 | 0.000 | 0.001 | 0.001 | 0.002 | 0.002 | 0.002 |

The spectrum of Mg in 1/THz, smoothed by a Gaussian of σ = 0.15 THz, up to 21.1 THz and without the empty rows:

| THz | Harmonic | 300 K | 450 K | 600 K | 775 K | 925 K |
| --- | --- | --- | --- | --- | --- | --- |
| 0.12 | 0.003 | 0.000 | 0.000 | 0.000 | 0.000 | 0.000 |
| 0.38 | 0.000 | 0.000 | 0.001 | 0.001 | 0.001 | 0.002 |
| 0.62 | 0.002 | 0.003 | 0.002 | 0.003 | 0.003 | 0.004 |
| 0.88 | 0.007 | 0.006 | 0.006 | 0.006 | 0.006 | 0.009 |
| 1.12 | 0.008 | 0.008 | 0.011 | 0.009 | 0.010 | 0.014 |
| 1.38 | 0.011 | 0.011 | 0.014 | 0.013 | 0.014 | 0.017 |
| 1.62 | 0.014 | 0.014 | 0.016 | 0.016 | 0.017 | 0.020 |
| 1.88 | 0.016 | 0.015 | 0.019 | 0.018 | 0.019 | 0.022 |
| 2.12 | 0.016 | 0.016 | 0.021 | 0.021 | 0.021 | 0.026 |
| 2.38 | 0.017 | 0.019 | 0.023 | 0.024 | 0.024 | 0.030 |
| 2.62 | 0.021 | 0.023 | 0.026 | 0.026 | 0.026 | 0.033 |
| 2.88 | 0.024 | 0.026 | 0.028 | 0.028 | 0.029 | 0.034 |
| 3.12 | 0.023 | 0.026 | 0.029 | 0.030 | 0.032 | 0.036 |
| 3.38 | 0.025 | 0.028 | 0.031 | 0.034 | 0.036 | 0.039 |
| 3.62 | 0.029 | 0.031 | 0.036 | 0.037 | 0.040 | 0.043 |
| 3.88 | 0.030 | 0.037 | 0.039 | 0.040 | 0.044 | 0.047 |
| 4.12 | 0.038 | 0.041 | 0.041 | 0.041 | 0.044 | 0.049 |
| 4.38 | 0.038 | 0.045 | 0.043 | 0.042 | 0.044 | 0.049 |
| 4.62 | 0.038 | 0.048 | 0.043 | 0.045 | 0.047 | 0.051 |
| 4.88 | 0.041 | 0.048 | 0.044 | 0.049 | 0.051 | 0.055 |
| 5.12 | 0.044 | 0.049 | 0.049 | 0.053 | 0.057 | 0.059 |
| 5.38 | 0.045 | 0.055 | 0.055 | 0.057 | 0.062 | 0.063 |
| 5.62 | 0.056 | 0.061 | 0.058 | 0.059 | 0.065 | 0.066 |
| 5.88 | 0.055 | 0.063 | 0.060 | 0.059 | 0.069 | 0.069 |
| 6.12 | 0.049 | 0.061 | 0.060 | 0.061 | 0.072 | 0.071 |
| 6.38 | 0.056 | 0.058 | 0.060 | 0.064 | 0.073 | 0.076 |
| 6.62 | 0.051 | 0.058 | 0.062 | 0.069 | 0.073 | 0.079 |
| 6.88 | 0.054 | 0.061 | 0.066 | 0.076 | 0.078 | 0.080 |
| 7.12 | 0.054 | 0.068 | 0.073 | 0.081 | 0.086 | 0.084 |
| 7.38 | 0.073 | 0.074 | 0.082 | 0.083 | 0.086 | 0.088 |
| 7.62 | 0.074 | 0.080 | 0.086 | 0.087 | 0.080 | 0.087 |
| 7.88 | 0.068 | 0.085 | 0.083 | 0.085 | 0.082 | 0.085 |
| 8.12 | 0.080 | 0.084 | 0.081 | 0.080 | 0.085 | 0.083 |
| 8.38 | 0.082 | 0.082 | 0.082 | 0.080 | 0.084 | 0.085 |
| 8.62 | 0.075 | 0.080 | 0.083 | 0.084 | 0.082 | 0.084 |
| 8.88 | 0.077 | 0.079 | 0.083 | 0.088 | 0.083 | 0.084 |
| 9.12 | 0.075 | 0.085 | 0.085 | 0.085 | 0.085 | 0.087 |
| 9.38 | 0.085 | 0.088 | 0.088 | 0.084 | 0.087 | 0.084 |
| 9.62 | 0.091 | 0.084 | 0.087 | 0.086 | 0.087 | 0.083 |
| 9.88 | 0.075 | 0.079 | 0.084 | 0.085 | 0.086 | 0.085 |
| 10.12 | 0.072 | 0.080 | 0.086 | 0.089 | 0.086 | 0.086 |
| 10.38 | 0.064 | 0.086 | 0.090 | 0.095 | 0.089 | 0.087 |
| 10.62 | 0.073 | 0.099 | 0.095 | 0.097 | 0.091 | 0.090 |
| 10.88 | 0.093 | 0.107 | 0.098 | 0.098 | 0.090 | 0.090 |
| 11.12 | 0.114 | 0.107 | 0.101 | 0.100 | 0.093 | 0.089 |
| 11.38 | 0.120 | 0.113 | 0.102 | 0.102 | 0.098 | 0.088 |
| 11.62 | 0.130 | 0.113 | 0.102 | 0.100 | 0.096 | 0.086 |
| 11.88 | 0.121 | 0.106 | 0.102 | 0.097 | 0.092 | 0.083 |
| 12.12 | 0.095 | 0.110 | 0.103 | 0.096 | 0.087 | 0.077 |
| 12.38 | 0.117 | 0.112 | 0.098 | 0.090 | 0.079 | 0.071 |
| 12.62 | 0.157 | 0.099 | 0.086 | 0.078 | 0.072 | 0.065 |
| 12.88 | 0.135 | 0.079 | 0.074 | 0.068 | 0.065 | 0.061 |
| 13.12 | 0.083 | 0.065 | 0.064 | 0.062 | 0.060 | 0.060 |
| 13.38 | 0.061 | 0.056 | 0.058 | 0.059 | 0.058 | 0.058 |
| 13.62 | 0.049 | 0.052 | 0.059 | 0.058 | 0.058 | 0.054 |
| 13.88 | 0.046 | 0.051 | 0.058 | 0.056 | 0.057 | 0.050 |
| 14.12 | 0.055 | 0.050 | 0.056 | 0.054 | 0.056 | 0.048 |
| 14.38 | 0.054 | 0.053 | 0.057 | 0.054 | 0.055 | 0.044 |
| 14.62 | 0.045 | 0.055 | 0.056 | 0.053 | 0.051 | 0.042 |
| 14.88 | 0.057 | 0.056 | 0.054 | 0.051 | 0.046 | 0.043 |
| 15.12 | 0.075 | 0.059 | 0.052 | 0.047 | 0.043 | 0.041 |
| 15.38 | 0.065 | 0.056 | 0.048 | 0.042 | 0.041 | 0.038 |
| 15.62 | 0.062 | 0.049 | 0.043 | 0.038 | 0.037 | 0.035 |
| 15.88 | 0.082 | 0.042 | 0.039 | 0.035 | 0.032 | 0.032 |
| 16.12 | 0.062 | 0.038 | 0.035 | 0.033 | 0.029 | 0.029 |
| 16.38 | 0.040 | 0.034 | 0.032 | 0.029 | 0.027 | 0.027 |
| 16.62 | 0.034 | 0.030 | 0.029 | 0.026 | 0.024 | 0.024 |
| 16.88 | 0.028 | 0.025 | 0.024 | 0.022 | 0.021 | 0.021 |
| 17.12 | 0.017 | 0.021 | 0.020 | 0.018 | 0.018 | 0.019 |
| 17.38 | 0.022 | 0.017 | 0.016 | 0.016 | 0.016 | 0.017 |
| 17.62 | 0.026 | 0.013 | 0.013 | 0.014 | 0.014 | 0.015 |
| 17.88 | 0.011 | 0.010 | 0.010 | 0.011 | 0.012 | 0.013 |
| 18.12 | 0.005 | 0.008 | 0.009 | 0.010 | 0.010 | 0.011 |
| 18.38 | 0.004 | 0.006 | 0.008 | 0.009 | 0.009 | 0.010 |
| 18.62 | 0.001 | 0.005 | 0.007 | 0.008 | 0.009 | 0.009 |
| 18.88 | 0.000 | 0.004 | 0.006 | 0.007 | 0.008 | 0.008 |
| 19.12 | 0.000 | 0.004 | 0.005 | 0.006 | 0.007 | 0.007 |
| 19.38 | 0.000 | 0.003 | 0.004 | 0.005 | 0.006 | 0.007 |
| 19.62 | 0.000 | 0.003 | 0.004 | 0.005 | 0.006 | 0.007 |
| 19.88 | 0.000 | 0.002 | 0.004 | 0.004 | 0.005 | 0.006 |
| 20.12 | 0.000 | 0.002 | 0.003 | 0.004 | 0.005 | 0.006 |
| 20.38 | 0.000 | 0.002 | 0.003 | 0.004 | 0.004 | 0.005 |
| 20.62 | 0.000 | 0.002 | 0.003 | 0.003 | 0.004 | 0.005 |
| 20.88 | 0.000 | 0.002 | 0.003 | 0.003 | 0.004 | 0.004 |
| 21.12 | 0.000 | 0.002 | 0.003 | 0.003 | 0.004 | 0.004 |

The spectrum of Zn in 1/THz, smoothed by a Gaussian of σ = 0.15 THz, up to 21.1 THz and without the empty rows:

| THz | Harmonic | 300 K | 450 K | 600 K | 775 K | 925 K |
| --- | --- | --- | --- | --- | --- | --- |
| 0.12 | 0.009 | 0.000 | 0.000 | 0.001 | 0.001 | 0.002 |
| 0.38 | 0.001 | 0.002 | 0.003 | 0.003 | 0.004 | 0.007 |
| 0.62 | 0.008 | 0.011 | 0.011 | 0.012 | 0.013 | 0.020 |
| 0.88 | 0.035 | 0.024 | 0.026 | 0.028 | 0.028 | 0.042 |
| 1.12 | 0.044 | 0.037 | 0.047 | 0.048 | 0.050 | 0.070 |
| 1.38 | 0.060 | 0.057 | 0.072 | 0.074 | 0.076 | 0.099 |
| 1.62 | 0.081 | 0.079 | 0.093 | 0.097 | 0.100 | 0.119 |
| 1.88 | 0.093 | 0.092 | 0.111 | 0.109 | 0.118 | 0.133 |
| 2.12 | 0.096 | 0.104 | 0.129 | 0.127 | 0.131 | 0.147 |
| 2.38 | 0.108 | 0.123 | 0.147 | 0.154 | 0.148 | 0.164 |
| 2.62 | 0.139 | 0.151 | 0.159 | 0.171 | 0.165 | 0.175 |
| 2.88 | 0.168 | 0.166 | 0.162 | 0.175 | 0.171 | 0.174 |
| 3.12 | 0.158 | 0.167 | 0.167 | 0.178 | 0.171 | 0.169 |
| 3.38 | 0.158 | 0.170 | 0.176 | 0.181 | 0.173 | 0.164 |
| 3.62 | 0.166 | 0.166 | 0.176 | 0.173 | 0.176 | 0.164 |
| 3.88 | 0.165 | 0.165 | 0.167 | 0.164 | 0.176 | 0.165 |
| 4.12 | 0.158 | 0.167 | 0.161 | 0.160 | 0.166 | 0.159 |
| 4.38 | 0.152 | 0.166 | 0.157 | 0.154 | 0.155 | 0.149 |
| 4.62 | 0.144 | 0.163 | 0.151 | 0.145 | 0.147 | 0.140 |
| 4.88 | 0.149 | 0.153 | 0.143 | 0.138 | 0.141 | 0.130 |
| 5.12 | 0.150 | 0.146 | 0.138 | 0.133 | 0.134 | 0.119 |
| 5.38 | 0.148 | 0.141 | 0.131 | 0.125 | 0.124 | 0.109 |
| 5.62 | 0.143 | 0.132 | 0.118 | 0.116 | 0.115 | 0.104 |
| 5.88 | 0.116 | 0.122 | 0.108 | 0.107 | 0.106 | 0.100 |
| 6.12 | 0.107 | 0.113 | 0.104 | 0.101 | 0.099 | 0.093 |
| 6.38 | 0.113 | 0.102 | 0.099 | 0.093 | 0.094 | 0.085 |
| 6.62 | 0.102 | 0.094 | 0.087 | 0.086 | 0.087 | 0.080 |
| 6.88 | 0.086 | 0.087 | 0.081 | 0.081 | 0.079 | 0.074 |
| 7.12 | 0.074 | 0.079 | 0.078 | 0.075 | 0.071 | 0.067 |
| 7.38 | 0.081 | 0.070 | 0.071 | 0.066 | 0.063 | 0.060 |
| 7.62 | 0.080 | 0.062 | 0.061 | 0.058 | 0.056 | 0.052 |
| 7.88 | 0.060 | 0.058 | 0.051 | 0.052 | 0.049 | 0.044 |
| 8.12 | 0.049 | 0.052 | 0.045 | 0.044 | 0.041 | 0.039 |
| 8.38 | 0.049 | 0.044 | 0.040 | 0.037 | 0.036 | 0.036 |
| 8.62 | 0.046 | 0.037 | 0.035 | 0.033 | 0.032 | 0.032 |
| 8.88 | 0.035 | 0.030 | 0.031 | 0.030 | 0.029 | 0.029 |
| 9.12 | 0.028 | 0.028 | 0.027 | 0.026 | 0.027 | 0.027 |
| 9.38 | 0.029 | 0.027 | 0.025 | 0.024 | 0.024 | 0.025 |
| 9.62 | 0.028 | 0.023 | 0.023 | 0.022 | 0.023 | 0.022 |
| 9.88 | 0.020 | 0.020 | 0.020 | 0.021 | 0.021 | 0.021 |
| 10.12 | 0.017 | 0.019 | 0.019 | 0.020 | 0.020 | 0.020 |
| 10.38 | 0.014 | 0.018 | 0.018 | 0.020 | 0.019 | 0.019 |
| 10.62 | 0.016 | 0.018 | 0.018 | 0.019 | 0.018 | 0.019 |
| 10.88 | 0.017 | 0.018 | 0.017 | 0.018 | 0.018 | 0.018 |
| 11.12 | 0.017 | 0.017 | 0.016 | 0.017 | 0.017 | 0.017 |
| 11.38 | 0.018 | 0.017 | 0.016 | 0.016 | 0.017 | 0.016 |
| 11.62 | 0.018 | 0.016 | 0.015 | 0.015 | 0.016 | 0.015 |
| 11.88 | 0.015 | 0.014 | 0.014 | 0.015 | 0.015 | 0.015 |
| 12.12 | 0.011 | 0.013 | 0.014 | 0.015 | 0.015 | 0.014 |
| 12.38 | 0.010 | 0.013 | 0.014 | 0.014 | 0.013 | 0.014 |
| 12.62 | 0.011 | 0.014 | 0.013 | 0.014 | 0.013 | 0.013 |
| 12.88 | 0.011 | 0.015 | 0.013 | 0.013 | 0.012 | 0.012 |
| 13.12 | 0.011 | 0.014 | 0.012 | 0.012 | 0.012 | 0.011 |
| 13.38 | 0.015 | 0.013 | 0.012 | 0.011 | 0.011 | 0.011 |
| 13.62 | 0.018 | 0.012 | 0.012 | 0.011 | 0.010 | 0.011 |
| 13.88 | 0.015 | 0.011 | 0.011 | 0.010 | 0.010 | 0.010 |
| 14.12 | 0.015 | 0.010 | 0.010 | 0.010 | 0.010 | 0.010 |
| 14.38 | 0.010 | 0.009 | 0.009 | 0.009 | 0.009 | 0.009 |
| 14.62 | 0.008 | 0.008 | 0.009 | 0.008 | 0.009 | 0.009 |
| 14.88 | 0.008 | 0.008 | 0.008 | 0.008 | 0.008 | 0.008 |
| 15.12 | 0.008 | 0.008 | 0.008 | 0.008 | 0.008 | 0.008 |
| 15.38 | 0.008 | 0.007 | 0.008 | 0.008 | 0.008 | 0.008 |
| 15.62 | 0.008 | 0.007 | 0.007 | 0.007 | 0.007 | 0.007 |
| 15.88 | 0.006 | 0.007 | 0.007 | 0.007 | 0.006 | 0.007 |
| 16.12 | 0.006 | 0.006 | 0.006 | 0.006 | 0.006 | 0.006 |
| 16.38 | 0.009 | 0.006 | 0.006 | 0.006 | 0.006 | 0.006 |
| 16.62 | 0.007 | 0.005 | 0.005 | 0.005 | 0.005 | 0.006 |
| 16.88 | 0.004 | 0.005 | 0.005 | 0.005 | 0.005 | 0.005 |
| 17.12 | 0.002 | 0.005 | 0.005 | 0.004 | 0.004 | 0.005 |
| 17.38 | 0.004 | 0.005 | 0.004 | 0.004 | 0.004 | 0.005 |
| 17.62 | 0.004 | 0.004 | 0.004 | 0.004 | 0.004 | 0.004 |
| 17.88 | 0.003 | 0.004 | 0.003 | 0.004 | 0.003 | 0.004 |
| 18.12 | 0.005 | 0.004 | 0.003 | 0.003 | 0.003 | 0.003 |
| 18.38 | 0.007 | 0.003 | 0.002 | 0.003 | 0.003 | 0.003 |
| 18.62 | 0.002 | 0.002 | 0.002 | 0.002 | 0.002 | 0.003 |
| 18.88 | 0.000 | 0.001 | 0.002 | 0.002 | 0.002 | 0.002 |
| 19.12 | 0.000 | 0.001 | 0.001 | 0.002 | 0.002 | 0.002 |
| 19.38 | 0.000 | 0.001 | 0.001 | 0.001 | 0.002 | 0.002 |
| 19.62 | 0.000 | 0.001 | 0.001 | 0.001 | 0.001 | 0.002 |
| 19.88 | 0.000 | 0.001 | 0.001 | 0.001 | 0.001 | 0.001 |
| 20.12 | 0.000 | 0.001 | 0.001 | 0.001 | 0.001 | 0.001 |
| 20.38 | 0.000 | 0.000 | 0.001 | 0.001 | 0.001 | 0.001 |
| 20.62 | 0.000 | 0.000 | 0.001 | 0.001 | 0.001 | 0.001 |
| 20.88 | 0.000 | 0.000 | 0.001 | 0.001 | 0.001 | 0.001 |
| 21.12 | 0.000 | 0.000 | 0.001 | 0.001 | 0.001 | 0.001 |

The spectrum of Sn in 1/THz, smoothed by a Gaussian of σ = 0.15 THz, up to 21.1 THz and without the empty rows:

| THz | Harmonic | 300 K | 450 K | 600 K | 775 K | 925 K |
| --- | --- | --- | --- | --- | --- | --- |
| 0.12 | 0.017 | 0.001 | 0.001 | 0.002 | 0.002 | 0.005 |
| 0.38 | 0.002 | 0.008 | 0.008 | 0.008 | 0.009 | 0.018 |
| 0.62 | 0.026 | 0.038 | 0.033 | 0.031 | 0.033 | 0.051 |
| 0.88 | 0.104 | 0.081 | 0.076 | 0.079 | 0.078 | 0.109 |
| 1.12 | 0.113 | 0.113 | 0.138 | 0.143 | 0.145 | 0.187 |
| 1.38 | 0.170 | 0.171 | 0.224 | 0.220 | 0.233 | 0.271 |
| 1.62 | 0.262 | 0.259 | 0.308 | 0.299 | 0.311 | 0.326 |
| 1.88 | 0.319 | 0.311 | 0.353 | 0.337 | 0.338 | 0.332 |
| 2.12 | 0.315 | 0.315 | 0.345 | 0.337 | 0.325 | 0.314 |
| 2.38 | 0.287 | 0.296 | 0.308 | 0.316 | 0.303 | 0.290 |
| 2.62 | 0.269 | 0.288 | 0.276 | 0.277 | 0.270 | 0.258 |
| 2.88 | 0.269 | 0.265 | 0.236 | 0.234 | 0.226 | 0.216 |
| 3.12 | 0.203 | 0.212 | 0.195 | 0.197 | 0.187 | 0.176 |
| 3.38 | 0.158 | 0.173 | 0.167 | 0.167 | 0.155 | 0.146 |
| 3.62 | 0.153 | 0.140 | 0.132 | 0.135 | 0.127 | 0.122 |
| 3.88 | 0.121 | 0.117 | 0.103 | 0.106 | 0.109 | 0.103 |
| 4.12 | 0.101 | 0.104 | 0.089 | 0.090 | 0.096 | 0.090 |
| 4.38 | 0.086 | 0.091 | 0.081 | 0.080 | 0.086 | 0.083 |
| 4.62 | 0.075 | 0.083 | 0.073 | 0.073 | 0.080 | 0.076 |
| 4.88 | 0.076 | 0.076 | 0.066 | 0.069 | 0.076 | 0.068 |
| 5.12 | 0.072 | 0.068 | 0.064 | 0.068 | 0.072 | 0.062 |
| 5.38 | 0.066 | 0.066 | 0.065 | 0.064 | 0.070 | 0.060 |
| 5.62 | 0.068 | 0.065 | 0.060 | 0.059 | 0.066 | 0.061 |
| 5.88 | 0.058 | 0.060 | 0.053 | 0.056 | 0.060 | 0.057 |
| 6.12 | 0.053 | 0.057 | 0.050 | 0.053 | 0.054 | 0.050 |
| 6.38 | 0.051 | 0.055 | 0.049 | 0.049 | 0.048 | 0.043 |
| 6.62 | 0.049 | 0.054 | 0.044 | 0.045 | 0.042 | 0.039 |
| 6.88 | 0.053 | 0.047 | 0.038 | 0.039 | 0.036 | 0.034 |
| 7.12 | 0.042 | 0.037 | 0.034 | 0.032 | 0.030 | 0.030 |
| 7.38 | 0.031 | 0.028 | 0.027 | 0.025 | 0.024 | 0.026 |
| 7.62 | 0.025 | 0.022 | 0.021 | 0.021 | 0.021 | 0.022 |
| 7.88 | 0.018 | 0.019 | 0.018 | 0.018 | 0.018 | 0.019 |
| 8.12 | 0.014 | 0.017 | 0.015 | 0.016 | 0.016 | 0.016 |
| 8.38 | 0.014 | 0.014 | 0.014 | 0.013 | 0.014 | 0.014 |
| 8.62 | 0.014 | 0.013 | 0.013 | 0.012 | 0.012 | 0.012 |
| 8.88 | 0.012 | 0.012 | 0.012 | 0.011 | 0.011 | 0.011 |
| 9.12 | 0.012 | 0.012 | 0.011 | 0.010 | 0.010 | 0.010 |
| 9.38 | 0.012 | 0.011 | 0.010 | 0.009 | 0.010 | 0.009 |
| 9.62 | 0.012 | 0.009 | 0.009 | 0.009 | 0.009 | 0.009 |
| 9.88 | 0.009 | 0.008 | 0.009 | 0.009 | 0.009 | 0.008 |
| 10.12 | 0.009 | 0.008 | 0.008 | 0.008 | 0.008 | 0.008 |
| 10.38 | 0.007 | 0.008 | 0.007 | 0.008 | 0.008 | 0.008 |
| 10.62 | 0.007 | 0.008 | 0.007 | 0.008 | 0.008 | 0.007 |
| 10.88 | 0.007 | 0.008 | 0.007 | 0.007 | 0.007 | 0.007 |
| 11.12 | 0.008 | 0.007 | 0.007 | 0.007 | 0.007 | 0.006 |
| 11.38 | 0.007 | 0.007 | 0.006 | 0.007 | 0.007 | 0.006 |
| 11.62 | 0.006 | 0.007 | 0.006 | 0.006 | 0.007 | 0.006 |
| 11.88 | 0.006 | 0.006 | 0.006 | 0.006 | 0.006 | 0.006 |
| 12.12 | 0.006 | 0.006 | 0.006 | 0.006 | 0.006 | 0.006 |
| 12.38 | 0.005 | 0.006 | 0.006 | 0.006 | 0.006 | 0.005 |
| 12.62 | 0.006 | 0.005 | 0.005 | 0.005 | 0.005 | 0.005 |
| 12.88 | 0.006 | 0.005 | 0.005 | 0.005 | 0.005 | 0.005 |
| 13.12 | 0.005 | 0.005 | 0.005 | 0.005 | 0.005 | 0.005 |
| 13.38 | 0.005 | 0.005 | 0.005 | 0.005 | 0.005 | 0.004 |
| 13.62 | 0.005 | 0.005 | 0.005 | 0.005 | 0.005 | 0.004 |
| 13.88 | 0.006 | 0.005 | 0.005 | 0.005 | 0.005 | 0.005 |
| 14.12 | 0.006 | 0.005 | 0.005 | 0.005 | 0.005 | 0.005 |
| 14.38 | 0.006 | 0.005 | 0.005 | 0.005 | 0.005 | 0.004 |
| 14.62 | 0.006 | 0.005 | 0.005 | 0.005 | 0.005 | 0.004 |
| 14.88 | 0.005 | 0.005 | 0.005 | 0.006 | 0.005 | 0.004 |
| 15.12 | 0.005 | 0.006 | 0.005 | 0.006 | 0.005 | 0.004 |
| 15.38 | 0.007 | 0.006 | 0.005 | 0.005 | 0.005 | 0.004 |
| 15.62 | 0.006 | 0.006 | 0.005 | 0.005 | 0.005 | 0.004 |
| 15.88 | 0.004 | 0.005 | 0.005 | 0.004 | 0.004 | 0.004 |
| 16.12 | 0.006 | 0.005 | 0.004 | 0.004 | 0.004 | 0.004 |
| 16.38 | 0.006 | 0.004 | 0.004 | 0.003 | 0.003 | 0.003 |
| 16.62 | 0.004 | 0.004 | 0.003 | 0.003 | 0.003 | 0.003 |
| 16.88 | 0.004 | 0.003 | 0.003 | 0.003 | 0.002 | 0.003 |
| 17.12 | 0.002 | 0.002 | 0.002 | 0.002 | 0.002 | 0.002 |
| 17.38 | 0.002 | 0.002 | 0.002 | 0.002 | 0.002 | 0.002 |
| 17.62 | 0.002 | 0.002 | 0.002 | 0.002 | 0.002 | 0.002 |
| 17.88 | 0.001 | 0.002 | 0.001 | 0.002 | 0.002 | 0.002 |
| 18.12 | 0.002 | 0.002 | 0.001 | 0.002 | 0.001 | 0.001 |
| 18.38 | 0.003 | 0.002 | 0.001 | 0.001 | 0.001 | 0.001 |
| 18.62 | 0.001 | 0.001 | 0.001 | 0.001 | 0.001 | 0.001 |
| 18.88 | 0.000 | 0.001 | 0.001 | 0.001 | 0.001 | 0.001 |
| 19.12 | 0.000 | 0.000 | 0.001 | 0.001 | 0.001 | 0.001 |
| 19.38 | 0.000 | 0.000 | 0.000 | 0.001 | 0.001 | 0.001 |
| 19.62 | 0.000 | 0.000 | 0.000 | 0.000 | 0.001 | 0.001 |
| 19.88 | 0.000 | 0.000 | 0.000 | 0.000 | 0.000 | 0.001 |

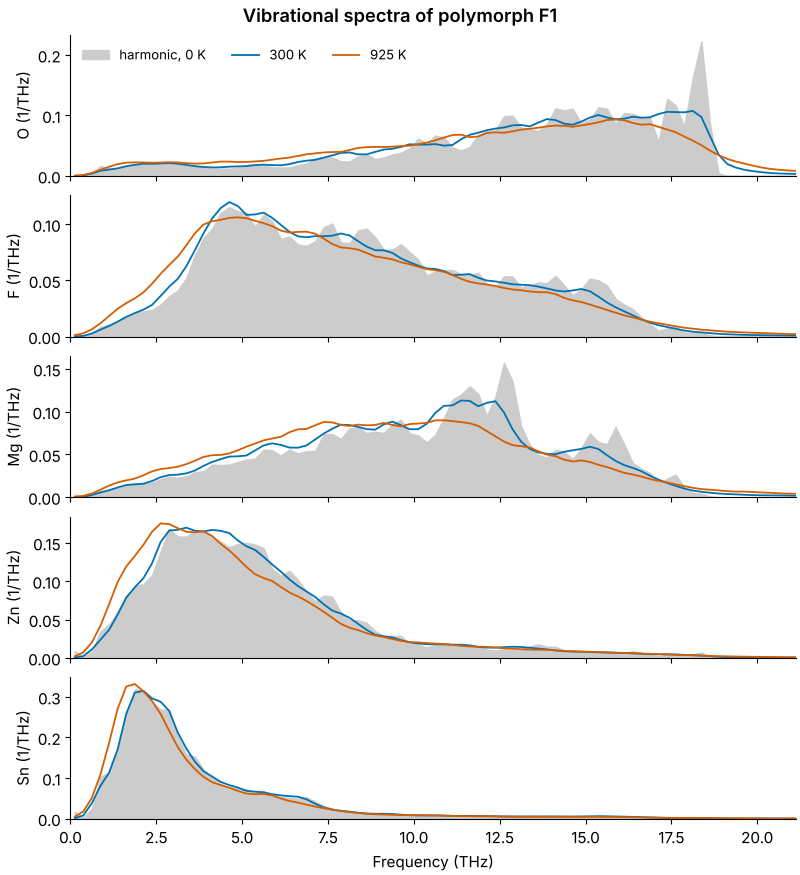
Each element's vibrational spectrum in polymorph F1, from its velocities at 300 and 925 K, over the harmonic spectrum of the same box at 0 K (grey). Each curve has an area of 1.

Each element's mean frequency is the first moment of its spectrum before smoothing, from 0.2 THz to a quarter above the highest harmonic mode. Broad tails count in it, so it can rise while the peaks fall. The table has it in THz, with the error from the scatter between parts of the run, and its change from the harmonic one.

| Element | Harmonic | 300 K | 450 K | 600 K | 775 K | 925 K |
| --- | --- | --- | --- | --- | --- | --- |
| O | 13.22 | 13.05 ± 0.05 (−1.3%) | 12.73 ± 0.06 (−3.7%) | 12.73 ± 0.03 (−3.7%) | 12.49 ± 0.01 (−5.6%) | 12.43 ± 0.03 (−6.0%) |
| F | 8.49 | 8.31 ± 0.03 (−2.1%) | 8.26 ± 0.04 (−2.7%) | 8.22 ± 0.02 (−3.2%) | 8.13 ± 0.04 (−4.3%) | 8.02 ± 0.02 (−5.5%) |
| Mg | 10.40 | 10.09 ± 0.04 (−2.9%) | 10.00 ± 0.04 (−3.8%) | 9.91 ± 0.02 (−4.7%) | 9.78 ± 0.04 (−6.0%) | 9.58 ± 0.05 (−7.9%) |
| Zn | 5.48 | 5.45 ± 0.02 (−0.5%) | 5.31 ± 0.04 (−3.0%) | 5.29 ± 0.03 (−3.5%) | 5.27 ± 0.06 (−3.9%) | 5.15 ± 0.03 (−5.9%) |
| Sn | 3.74 | 3.75 ± 0.04 (+0.3%) | 3.58 ± 0.04 (−4.1%) | 3.62 ± 0.02 (−3.3%) | 3.62 ± 0.08 (−3.2%) | 3.48 ± 0.05 (−6.9%) |

## NMR shieldings of Mg5Zn8Sn5O4F28, polymorph F1

A magnetic field drives currents in the electrons, whose own field at a nucleus is −σB. The shielding tensor σ has principal values σ₁₁ ≤ σ₂₂ ≤ σ₃₃. Their mean is the isotropic shielding, which places a line under fast spinning. The span σ₃₃ − σ₁₁ and the skew, 3(mean − σ₂₂)/span, give the shape of a powder's line at rest. A spectrum shows shifts and not shieldings, δ = σ(reference) − σ, so each reference here is calculated too.

VASP finds the currents by linear response with gauge-including projectors (GIPAW), at a cutoff of 600 eV and with scalar relativity. It has that response neither for hybrids nor with the kinetic-energy density, so the functional is r²SCAN-L, the form of r²SCAN that takes the density's Laplacian in its place, on the structures as r²SCAN+rVV10 relaxed them. Its gaps are too narrow, which tends to stretch the differences between sites. The k-meshes are moved off Γ, which makes them converge faster, and each crystal is run on two. Their difference is the error bar, which leaves out the functional's error, vibrations and spin–orbit coupling. That last omission matters at and beside Sn.

VASP lists each atom's tensor without and with the field of the sample's own magnetisation. The first is used here, and that field is added for a sphere from the valence electrons' susceptibility, since spherical cores add nothing to another nucleus's isotropic shielding. VASP has two approximations to that susceptibility, and this is the one called vGv, whereas its own second column takes pGv. The tensors are then averaged over the crystal's symmetry, of which VASP may use only a part.

Ordering of polymorph F1: F1-1, P1, 50 atoms, standing for orderings with 100% of the polymorph's weight at 300 K. Taken as metals: Sn.

For reference, ZnF2, MgF2, SnO2, SnF2 and Sn are relaxed in the same way and put through the same calculation. They made up the lowest mixture of competing phases at 0 K in the learned potential of the structure search. DFT may favour another mixture, so a sample that split could hold other phases, with other spectra.

### Mg5Zn8Sn5O4F28, polymorph F1, ordering F1-1

Within 0.02 Å its space group is P1, and its cell of 50 atoms has these vectors in Å, which fix x, y and z: a₁ = (6.4602, 0.0000, 0.0000); a₂ = (0.9132, 9.9482, 0.0000); a₃ = (0.0529, 3.4377, 9.9032). Each atom's number in VASP's tables for this cell (a supercell has its own), its site and its fractional coordinates are:

```
  1 O1    0.79618 0.59592 0.31374
  2 O2    0.41329 0.54070 0.82294
  3 O3    0.36158 0.53930 0.50091
  4 O4    0.19282 0.37197 0.72829
  5 F1    0.85543 0.50290 0.10998
  6 F2    0.86921 0.48612 0.86563
  7 F3    0.60009 0.33125 0.34357
  8 F4    0.20008 0.37239 0.04431
  9 F5    0.39846 0.12689 0.27358
 10 F6    0.40607 0.11733 0.97199
 11 F7    0.74600 0.01970 0.15996
 12 F8    0.93389 0.22447 0.23907
 13 F9    0.84696 0.80388 0.73247
 14 F10   0.43599 0.54413 0.12108
 15 F11   0.59474 0.31379 0.05546
 16 F12   0.15451 0.95981 0.88874
 17 F13   0.47836 0.84523 0.09010
 18 F14   0.47349 0.77061 0.60296
 19 F15   0.94544 0.20683 0.94564
 20 F16   0.52818 0.74928 0.90449
 21 F17   0.18431 0.39173 0.31023
 22 F18   0.76714 0.56180 0.61597
 23 F19   0.73869 0.99523 0.88531
 24 F20   0.71496 0.01695 0.46597
 25 F21   0.50146 0.00387 0.68984
 26 F22   0.62674 0.29350 0.74755
 27 F23   0.91207 0.79536 0.09038
 28 F24   0.93745 0.80706 0.38884
 29 F25   0.96199 0.33847 0.53182
 30 F26   0.48274 0.84534 0.34704
 31 F27   0.13490 0.00426 0.47386
 32 F28   0.14227 0.98129 0.17138
 33 Mg1   0.40634 0.33242 0.20340
 34 Mg2   0.89313 0.33924 0.04640
 35 Mg3   0.44734 0.99920 0.16809
 36 Mg4   0.44984 0.95727 0.88885
 37 Mg5   0.94956 0.00129 0.01553
 38 Zn1   0.93547 0.01718 0.32043
 39 Zn2   0.40764 0.32787 0.88314
 40 Zn3   0.66041 0.64907 0.76438
 41 Zn4   0.67001 0.66814 0.12626
 42 Zn5   0.42920 0.96874 0.47342
 43 Zn6   0.90029 0.35462 0.73687
 44 Zn7   0.87731 0.38813 0.33287
 45 Zn8   0.60754 0.63817 0.44065
 46 Sn1   0.83830 0.02527 0.66944
 47 Sn2   0.22647 0.63067 0.94576
 48 Sn3   0.32609 0.31807 0.55897
 49 Sn4   0.09203 0.68090 0.28373
 50 Sn5   0.19745 0.60910 0.64547
```

| Site | Atoms in the cell | Neighbours (within 1.2 times either atom's nearest, as they are or scaled by covalent radii, with no atom but hydrogen between; a cation among anions lists only those) |
| --- | --- | --- |
| O1 | 1 | 3 Zn at 1.92–2.04 Å; 1 Sn at 2.14 Å |
| O2 | 1 | 2 Zn at 1.99–2.01 Å; 2 Sn at 2.11–2.21 Å |
| O3 | 1 | 1 Zn at 1.94 Å; 2 Sn at 2.11–2.13 Å |
| O4 | 1 | 2 Zn at 1.91–2.05 Å; 2 Sn at 2.17–2.24 Å |
| F1 | 1 | 1 Mg at 1.95 Å; 2 Zn at 2.00–2.24 Å |
| F2 | 1 | 1 Mg at 1.98 Å; 2 Zn at 2.02–2.17 Å |
| F3 | 1 | 1 Zn at 1.92 Å; 1 Mg at 1.93 Å |
| F4 | 1 | 2 Mg at 2.04–2.05 Å; 1 Zn at 2.28 Å; 1 Sn at 2.47 Å |
| F5 | 1 | 2 Mg at 1.95 Å; 1 Zn at 2.17 Å |
| F6 | 1 | 1 Zn at 2.00 Å; 2 Mg at 2.01–2.05 Å |
| F7 | 1 | 2 Mg at 1.96–2.04 Å; 1 Zn at 2.08 Å |
| F8 | 1 | 2 Zn at 1.96–2.17 Å; 1 Mg at 1.97 Å |
| F9 | 1 | 1 Zn at 1.99 Å; 1 Sn at 2.09 Å |
| F10 | 1 | 1 Mg at 2.03 Å; 1 Zn at 2.05 Å; 1 Sn at 2.17 Å |
| F11 | 1 | 2 Mg at 1.97–2.01 Å; 1 Zn at 2.14 Å |
| F12 | 1 | 2 Mg at 1.91–1.98 Å |
| F13 | 1 | 2 Mg at 1.96–2.04 Å; 1 Zn at 1.99 Å; 1 F at 2.44 Å |
| F14 | 1 | 2 Zn at 2.00–2.05 Å; 1 Sn at 2.46 Å |
| F15 | 1 | 2 Mg at 1.94–1.95 Å; 1 Zn at 2.21 Å |
| F16 | 1 | 1 Mg at 2.05 Å; 2 Zn at 2.16–2.36 Å; 1 Sn at 2.34 Å; 1 F at 2.44 Å |
| F17 | 1 | 1 Mg at 1.98 Å; 1 Zn at 2.00 Å |
| F18 | 1 | 3 Zn at 2.00–2.14 Å |
| F19 | 1 | 2 Mg at 1.94–1.95 Å; 1 Sn at 2.28 Å |
| F20 | 1 | 2 Zn at 1.94–2.08 Å; 1 Sn at 2.31 Å |
| F21 | 1 | 1 Mg at 2.02 Å; 1 Sn at 2.21 Å |
| F22 | 1 | 2 Zn at 1.91–2.09 Å |
| F23 | 1 | 1 Mg at 1.98 Å; 1 Zn at 2.06 Å; 1 Sn at 2.24 Å |
| F24 | 1 | 1 Zn at 1.98 Å; 1 Sn at 2.11 Å |
| F25 | 1 | 2 Zn at 2.04–2.24 Å; 1 Sn at 2.35 Å |
| F26 | 1 | 1 Mg at 2.00 Å; 2 Zn at 2.07–2.09 Å |
| F27 | 1 | 2 Zn at 1.90–2.03 Å |
| F28 | 1 | 2 Mg at 1.99–2.01 Å; 1 Zn at 2.15 Å |
| Mg1 | 1 | 6 F at 1.93–2.05 Å |
| Mg2 | 1 | 6 F at 1.95–2.04 Å |
| Mg3 | 1 | 6 F at 1.95–2.01 Å |
| Mg4 | 1 | 6 F at 1.91–2.05 Å |
| Mg5 | 1 | 6 F at 1.94–2.04 Å |
| Zn1 | 1 | 6 F at 1.96–2.15 Å |
| Zn2 | 1 | 4 F at 2.00–2.28 Å; 2 O at 2.01–2.05 Å |
| Zn3 | 1 | 5 F at 1.99–2.16 Å; 1 O at 1.99 Å |
| Zn4 | 1 | 5 F at 1.99–2.36 Å; 1 O at 2.01 Å |
| Zn5 | 1 | 5 F at 1.90–2.17 Å |
| Zn6 | 1 | 1 O at 1.91 Å; 5 F at 1.91–2.24 Å |
| Zn7 | 1 | 5 F at 1.92–2.24 Å; 1 O at 2.04 Å |
| Zn8 | 1 | 2 O at 1.92–1.94 Å; 2 F at 2.00–2.07 Å |
| Sn1 | 1 | 4 F at 2.09–2.31 Å |
| Sn2 | 1 | 1 O at 2.11 Å; 3 F at 2.17–2.47 Å |
| Sn3 | 1 | 2 O at 2.13–2.17 Å; 1 F at 2.35 Å |
| Sn4 | 1 | 2 F at 2.11–2.24 Å; 1 O at 2.14 Å |
| Sn5 | 1 | 3 O at 2.11–2.24 Å; 1 F at 2.46 Å |

The main mesh makes the crystal repeat after at least 12.9 Å, with 8 k-points. On it r²SCAN-L's least direct gap is 3.21 eV. VASP's susceptibility, in 10⁻⁶ cm³ per mole of cells, and its tensors, in ppm, are:

```
Approximate magnetic susceptibility, vGv (10^-6 cm^3/mole)
     1       -320.691268          2.241119          2.180649
     2          2.322888       -328.314191          2.597768
     3          2.203369          2.408533       -322.260442

CSA tensor (J. Mason, Solid State Nucl. Magn. Reson. 2, 285 (1993))
  for chemical shielding  (including the isotropic core contribution)
  BDIR labels direction of applied magnetic field (i.e. B0)
  For BDIR==1, B0 along x-axis, etc.
  Induced field listed along cartesian directions for each BDIR
 ------------------------------------------------------------------------------------------
                 EXCLUDING G=0 CONTRIBUTION              INCLUDING G=0 CONTRIBUTION
 ------------------------------------------------------------------------------------------
  ion  BDIR            X           Y           Z                X           Y           Z
          (   iso_shield        span        skew ) (   iso_shield        span        skew )
 ------------------------------------------------------------------------------------------
    1     1     217.7052     44.3063    -15.0680         225.8952     44.2112    -15.1355
          2      40.2416    147.0122    -14.5633          40.1662    155.3432    -14.6080
          3      -7.4061     -1.5440    133.7073          -7.4723     -1.5779    141.8941
          (     166.1416    113.0540      0.8781 ) (     174.3775    112.8915      0.8802 )
    2     1      35.5134    -17.4684     -2.9506          43.7034    -17.5634     -3.0181
          2      -6.0092     34.3694      7.0080          -6.0847     42.7004      6.9634
          3      18.7091      4.0927     19.9344          18.6429      4.0588     28.1212
          (      29.9391     34.9366     -0.0963 ) (      38.1750     35.0152     -0.0862 )
    3     1      37.0954     -5.7068     32.7283          45.2854     -5.8019     32.6608
          2       1.1334    101.8068     -2.7747           1.0580    110.1378     -2.8194
          3      -7.5506     -7.6735     34.0096          -7.6169     -7.7074     42.1964
          (      57.6373     79.5778      0.3730 ) (      65.8732     79.6662      0.3775 )
    4     1      28.4939     -5.7127     -7.5822          36.6840     -5.8078     -7.6496
          2       0.0460     94.6524     32.0380          -0.0294    102.9834     31.9933
          3      34.0720     46.1162     37.3724          34.0058     46.0823     45.5592
          (      53.5063    105.7987      0.4649 ) (      61.7422    105.8099      0.4659 )
    5     1     274.0404    -11.6069     -6.2146         282.2305    -11.7020     -6.2821
          2     -16.2469    287.8947     19.4396         -16.3224    296.2257     19.3949
          3      -1.5950     19.7622    296.3332          -1.6612     19.7283    304.5200
          (     286.0895     52.3993      0.3836 ) (     294.3254     52.4570      0.3837 )
    6     1     294.2549     -3.9987     14.6576         302.4449     -4.0937     14.5901
          2     -16.2781    294.4593     11.2942         -16.3536    302.7903     11.2495
          3      14.6942     15.2222    301.7179          14.6280     15.1883    309.9047
          (     296.8107     43.2799     -0.5293 ) (     305.0467     43.1424     -0.5392 )
    7     1     339.9368      6.8945    -13.4428         348.1268      6.7994    -13.5103
          2       1.0909    304.1108     13.5171           1.0154    312.4418     13.4725
          3     -14.1661      8.6995    323.9928         -14.2324      8.6656    332.1795
          (     322.6801     51.0667     -0.0231 ) (     330.9160     50.9785     -0.0158 )
    8     1     254.8512     -1.1204    -21.8462         263.0412     -1.2154    -21.9136
          2      -3.6546    300.5057    -11.9977          -3.7301    308.8367    -12.0424
          3     -29.7176    -19.0444    264.4351         -29.7838    -19.0783    272.6218
          (     273.2640     76.0440     -0.3062 ) (     281.4999     76.2613     -0.3076 )
    9     1     332.4058      4.2039     -1.9844         340.5958      4.1088     -2.0519
          2       3.6832    346.7116    -15.4628           3.6077    355.0426    -15.5074
          3      -3.3383    -16.2764    355.1441          -3.4045    -16.3103    363.3308
          (     344.7538     36.7566      0.7820 ) (     352.9898     36.7505      0.7895 )
   10     1     331.0986      4.3163      0.5961         339.2886      4.2213      0.5286
          2       5.8149    365.3251    -15.1954           5.7394    373.6561    -15.2400
          3       2.3504    -11.4359    347.9139           2.2842    -11.4698    356.1007
          (     348.1125     43.3283      0.4283 ) (     356.3485     43.3935      0.4352 )
   11     1     346.9936      0.3570     13.1182         355.1836      0.2619     13.0508
          2       0.3233    330.5708      8.1302           0.2478    338.9018      8.0856
          3      14.2389      7.7919    342.6347          14.1727      7.7580    350.8215
          (     340.0664     35.2506      0.3449 ) (     348.3023     35.0640      0.3388 )
   12     1     327.1065      3.7736     -1.0230         335.2965      3.6785     -1.0905
          2       4.1222    364.4692      4.6242           4.0468    372.8002      4.5795
          3      -0.6890      5.5039    332.5778          -0.7552      5.4700    340.7646
          (     341.3845     39.2694      0.7035 ) (     349.6204     39.3816      0.7023 )
   13     1     225.0086     14.6459     -6.2972         233.1986     14.5509     -6.3647
          2      19.2763    342.4933    -42.5735          19.2008    350.8243    -42.6182
          3     -10.0392    -47.5232    214.9170         -10.1054    -47.5571    223.1038
          (     260.8063    159.0817      0.7179 ) (     269.0422    159.2465      0.7173 )
   14     1     279.7476     19.5221     46.8499         287.9377     19.4270     46.7824
          2      28.0703    237.1809    -44.9254          27.9948    245.5119    -44.9701
          3      44.6849    -38.1822    254.7186          44.6187    -38.2161    262.9053
          (     257.2157    135.3032     -0.4196 ) (     265.4516    135.1488     -0.4206 )
   15     1     333.4590     -3.6906     18.0486         341.6490     -3.7856     17.9812
          2      -2.4218    321.3980      5.4650          -2.4973    329.7290      5.4203
          3      19.4613      1.3731    338.5527          19.3951      1.3392    346.7395
          (     331.1366     40.7439      0.5057 ) (     339.3725     40.6206      0.4991 )
   16     1     332.3340     -2.4947     17.1909         340.5240     -2.5898     17.1234
          2      -2.5512    320.4038     -0.2217          -2.6267    328.7348     -0.2664
          3      17.3822     -3.3790    321.0369          17.3159     -3.4129    329.2237
          (     324.5916     36.7585      0.3733 ) (     332.8275     36.6588      0.3687 )
   17     1     319.9406     -9.1670      1.5162         328.1306     -9.2621      1.4487
          2     -14.2245    339.9700      4.5902         -14.3000    348.3010      4.5456
          3       3.8390      5.1621    322.5292           3.7728      5.1282    330.7160
          (     327.4800     33.3395      0.3035 ) (     335.7159     33.4890      0.3118 )
   18     1     240.9922     30.9361     28.1679         249.1822     30.8410     28.1004
          2      37.4710    240.0150    -18.6303          37.3955    248.3461    -18.6750
          3       9.1225    -35.9246    247.7046           9.0563    -35.9585    255.8913
          (     242.9039     88.7347     -0.6881 ) (     251.1399     88.6593     -0.6850 )
   19     1     322.0965      5.3115      1.7348         330.2865      5.2164      1.6674
          2       5.6571    337.1286    -14.7152           5.5816    345.4596    -14.7599
          3      -0.2606    -18.3545    353.5042          -0.3269    -18.3884    361.6909
          (     337.5764     45.0763      0.5028 ) (     345.8123     45.0331      0.5100 )
   20     1     264.4331     45.8241    -27.1157         272.6232     45.7291    -27.1832
          2      33.5367    216.1517     18.4098          33.4612    224.4827     18.3651
          3     -28.1793     23.2224    204.3615         -28.2455     23.1885    212.5482
          (     228.3154    123.0382     -0.0244 ) (     236.5513    122.9351     -0.0247 )
   21     1     277.7008     -5.9961      4.2441         285.8908     -6.0912      4.1766
          2      -7.1612    227.6960     -2.3160          -7.2366    236.0271     -2.3607
          3      -0.5318    -11.8505    260.5838          -0.5980    -11.8844    268.7706
          (     255.3269     53.4575     -0.3448 ) (     263.5628     53.3701     -0.3446 )
   22     1     268.2442    -16.7730     32.4094         276.4342    -16.8681     32.3419
          2     -25.7042    247.7944      2.0296         -25.7797    256.1254      1.9849
          3      24.1076     -3.3461    263.7402          24.0414     -3.3800    271.9269
          (     259.9262     73.0923      0.2591 ) (     268.1622     73.0518      0.2578 )
   23     1     259.4717     -8.8702    -25.7655         267.6617     -8.9652    -25.8330
          2      -9.6158    236.2517      7.4744          -9.6913    244.5827      7.4298
          3     -25.7148     11.1818    332.6173         -25.7811     11.1479    340.8041
          (     276.1135    109.0417      0.6288 ) (     284.3495    109.0038      0.6295 )
   24     1     268.2745     10.1232     25.4344         276.4646     10.0282     25.3669
          2       7.5145    233.4247     42.5826           7.4390    241.7557     42.5380
          3      28.2986     41.6808    318.7649          28.2324     41.6469    326.9517
          (     273.4881    130.2251      0.3530 ) (     281.7240    130.0137      0.3532 )
   25     1     276.5819      6.7134      4.0563         284.7720      6.6183      3.9888
          2       8.7516    183.7959     -1.4935           8.6761    192.1269     -1.5381
          3      -3.9298     10.1718    201.8404          -3.9961     10.1379    210.0271
          (     220.7394     95.0186      0.5668 ) (     228.9753     94.8441      0.5696 )
   26     1     300.9930     -3.9895     10.0559         309.1831     -4.0846      9.9884
          2     -15.5481    254.9842     12.0209         -15.6235    263.3152     11.9762
          3       5.4671     10.1009    286.2088           5.4008     10.0670    294.3955
          (     280.7287     56.0103     -0.4170 ) (     288.9646     55.8751     -0.4176 )
   27     1     238.7735      2.6257     46.4086         246.9635      2.5307     46.3411
          2       6.1446    198.1112    -47.3653           6.0691    206.4422    -47.4099
          3      46.4810    -36.7348    257.2968          46.4148    -36.7687    265.4836
          (     231.3939    138.8806      0.1561 ) (     239.6298    138.7548      0.1569 )
   28     1     194.7422    -25.3411    -40.2209         202.9322    -25.4361    -40.2883
          2     -17.5987    268.1362     28.9512         -17.6742    276.4672     28.9065
          3     -37.0359     22.1646    201.6079         -37.1021     22.1307    209.7946
          (     221.4954    129.9969      0.1328 ) (     229.7313    130.2060      0.1322 )
   29     1     243.7520    -10.0651      3.3957         251.9420    -10.1602      3.3282
          2      -0.4758    125.1142     15.3529          -0.5513    133.4452     15.3082
          3       8.7444     22.8102    226.9258           8.6782     22.7763    235.1126
          (     198.5973    124.3864     -0.7269 ) (     206.8333    124.2025     -0.7278 )
   30     1     286.5107     -5.3734     -3.5212         294.7007     -5.4685     -3.5887
          2     -10.0478    337.2206      0.5492         -10.1233    345.5516      0.5045
          3      -0.3147     -3.5331    328.5105          -0.3810     -3.5670    336.6972
          (     317.4139     53.2503     -0.6229 ) (     325.6499     53.4462     -0.6180 )
   31     1     338.2780     -7.3773     -9.4420         346.4680     -7.4723     -9.5095
          2      -1.6459    291.8014      6.2491          -1.7214    300.1324      6.2045
          3      -1.0652     14.5277    340.8606          -1.1314     14.4938    349.0473
          (     323.6467     57.7176     -0.5543 ) (     331.8826     57.6490     -0.5488 )
   32     1     314.2241     -2.5627    -17.6594         322.4142     -2.6578    -17.7269
          2      -4.9167    321.3619     -0.4989          -4.9922    329.6929     -0.5436
          3     -20.0578     -0.0592    313.0632         -20.1240     -0.0931    321.2499
          (     316.2164     38.5694     -0.3811 ) (     324.4523     38.7374     -0.3867 )
   33     1     561.4051      0.0443      1.8622         569.5951     -0.0507      1.7947
          2      -0.4703    566.2766      2.8750          -0.5458    574.6076      2.8304
          3       2.3383      1.6707    568.6683           2.2721      1.6368    576.8550
          (     565.4500      9.6535      0.0575 ) (     573.6859      9.5963      0.0225 )
   34     1     557.4910      0.6668     -0.6049         565.6810      0.5717     -0.6723
          2       0.7952    562.5580      4.7708           0.7198    570.8890      4.7262
          3      -0.2678      4.8627    566.4197          -0.3341      4.8287    574.6064
          (     562.1562     12.5243      0.6036 ) (     570.3921     12.4916      0.5938 )
   35     1     563.6286      0.0088     -0.6455         571.8186     -0.0863     -0.7129
          2      -0.4053    562.7155      5.9572          -0.4808    571.0465      5.9125
          3      -0.1804      6.3658    565.1771          -0.2466      6.3319    573.3639
          (     563.8404     12.5983      0.0571 ) (     572.0764     12.5086      0.0724 )
   36     1     582.2706      0.3729     -4.6051         590.4606      0.2779     -4.6725
          2       0.0126    551.4552      1.4889          -0.0628    559.7863      1.4442
          3      -4.3238      2.2713    558.4924          -4.3900      2.2374    566.6792
          (     564.0728     32.1530      0.5472 ) (     572.3087     32.0214      0.5578 )
   37     1     559.0170      1.4857      0.0543         567.2071      1.3907     -0.0132
          2       1.2616    568.1437      1.4779           1.1861    576.4747      1.4333
          3       1.1870      0.6246    566.2902           1.1208      0.5907    574.4770
          (     564.4836     10.0635     -0.3970 ) (     572.7196     10.0884     -0.3968 )
   38     1    1808.7942     13.8388     17.5766        1816.9842     13.7437     17.5091
          2      15.0104   1904.4020    -27.4145          14.9349   1912.7330    -27.4591
          3      10.7004    -28.2573   1878.6709          10.6342    -28.2912   1886.8576
          (    1863.9557    120.3551     -0.0867 ) (    1872.1916    120.4225     -0.0840 )
   39     1    1771.5108     -3.7603     31.8008        1779.7009     -3.8554     31.7333
          2       1.8137   1865.8717    -30.1085           1.7382   1874.2027    -30.1532
          3      21.1315    -37.9856   1824.6672          21.0653    -38.0195   1832.8539
          (    1820.6833    127.8044      0.1050 ) (    1828.9192    127.8805      0.1078 )
   40     1    1863.6540     39.8195    -17.0772        1871.8440     39.7244    -17.1447
          2      39.2463   1812.5015    -29.3771          39.1709   1820.8325    -29.4218
          3     -14.9467    -28.7231   1757.0856         -15.0129    -28.7570   1765.2724
          (    1811.0804    146.4909      0.2788 ) (    1819.3163    146.4936      0.2766 )
   41     1    1789.7433    -42.4029     71.0201        1797.9333    -42.4980     70.9527
          2     -40.1292   1808.0799    -16.5223         -40.2047   1816.4109    -16.5669
          3      69.6938    -17.9482   1822.1288          69.6275    -17.9821   1830.3156
          (    1806.6507    168.9785      0.1779 ) (    1814.8866    168.9716      0.1776 )
   42     1    1998.1440    -16.8335      3.8971        2006.3340    -16.9286      3.8296
          2     -17.0583   1790.5617    -15.3649         -17.1338   1798.8927    -15.4095
          3       8.0029    -18.3773   1729.5398           7.9367    -18.4112   1737.7265
          (    1839.4151    274.5388      0.5034 ) (    1847.6511    274.5628      0.5023 )
   43     1    2024.8826     55.1711    -30.2347        2033.0726     55.0760    -30.3022
          2      46.0779   1685.7801    -16.4275          46.0024   1694.1111    -16.4721
          3     -37.5702    -16.9410   1614.0048         -37.6364    -16.9749   1622.1915
          (    1774.8891    426.3427      0.6655 ) (    1783.1251    426.3551      0.6646 )
   44     1    1842.6171     30.2974     15.6722        1850.8071     30.2023     15.6047
          2      18.9543   1802.8593    -15.4621          18.8788   1811.1903    -15.5068
          3      14.1635    -15.6142   1692.0973          14.0973    -15.6481   1700.2841
          (    1779.1912    166.9048     -0.2863 ) (    1787.4272    166.8510     -0.2888 )
   45     1    1781.1811    -35.8782   -132.7588        1789.3712    -35.9732   -132.8262
          2      -9.9902   1591.0984     20.1901         -10.0657   1599.4294     20.1455
          3    -130.8431     19.1463   1711.7332        -130.9093     19.1124   1719.9199
          (    1694.6709    297.9451      0.8498 ) (    1702.9068    297.8762      0.8513 )
   46     1    3824.7362    208.6090    -74.5170        3832.9262    208.5139    -74.5845
          2     202.0322   3985.9403   -134.6520         201.9568   3994.2713   -134.6966
          3     -83.3888   -137.0436   3644.0784         -83.4551   -137.0775   3652.2652
          (    3818.2516    576.1553      0.6883 ) (    3826.4876    576.2331      0.6879 )
   47     1    3576.0067   -445.4164   -206.5441        3584.1967   -445.5114   -206.6116
          2    -451.7672   3486.6228    224.2411        -451.8427   3494.9539    224.1964
          3    -196.8733    202.7167   3375.2176        -196.9395    202.6828   3383.4044
          (    3479.2824   1022.5164      0.6448 ) (    3487.5183   1022.6456      0.6449 )
   48     1    2859.3873   -117.1396    -86.0476        2867.5773   -117.2347    -86.1151
          2    -203.7945   3909.6016     72.7176        -203.8700   3917.9326     72.6730
          3    -204.6245    110.5606   2937.1040        -204.6907    110.5267   2945.2907
          (    3235.3643   1203.1815      0.5449 ) (    3243.6002   1203.4131      0.5447 )
   49     1    3933.9788     36.7587   -129.7867        3942.1689     36.6636   -129.8542
          2     -19.2063   3213.8274     14.5256         -19.2818   3222.1584     14.4809
          3     -93.5831    -22.4233   3306.3626         -93.6494    -22.4572   3314.5494
          (    3484.7229    739.7467      0.8012 ) (    3492.9589    739.6279      0.8016 )
   50     1    3036.2357   -504.2874   -173.6422        3044.4257   -504.3824   -173.7096
          2    -359.3212   3251.0967     23.8332        -359.3967   3259.4277     23.7886
          3    -117.0960    -10.9103   2925.4558        -117.1622    -10.9442   2933.6426
          (    3070.9294    949.8050      0.3557 ) (    3079.1653    950.0569      0.3555 )
```

The susceptibility's mean is -323.8. For a cell of 636.5 Å³ that is -0.845×10⁻⁶ by volume, so the sample's own field adds −(8π/3) × (-0.845) = 7.08 ppm. Atom 1's tensor without that term has the diagonal 217.71, 147.01, 133.71, whose mean is 166.14. With the term, and averaged over like atoms, O1 has 173.22 ppm. Like atoms differ by at most 0.00 ppm before they are averaged.

| Site | σ₁₁ | σ₂₂ | σ₃₃ | Isotropic |
| --- | --- | --- | --- | --- |
| O1 | 133.3 | 140.1 | 246.2 | 173.2 |
| O2 | 19.0 | 38.0 | 54.0 | 37.0 |
| O3 | 29.9 | 54.7 | 109.6 | 64.7 |
| O4 | 15.9 | 44.1 | 121.7 | 60.6 |
| F1 | 270.3 | 286.5 | 322.7 | 293.2 |
| F2 | 278.5 | 311.6 | 321.6 | 303.9 |
| F3 | 304.1 | 330.0 | 355.1 | 329.8 |
| F4 | 238.3 | 288.1 | 314.6 | 280.3 |
| F5 | 338.2 | 342.2 | 375.1 | 351.8 |
| F6 | 336.6 | 348.9 | 380.1 | 355.2 |
| F7 | 331.6 | 343.1 | 366.7 | 347.1 |
| F8 | 333.4 | 339.3 | 372.8 | 348.5 |
| F9 | 207.3 | 229.8 | 366.6 | 267.9 |
| F10 | 187.2 | 283.3 | 322.4 | 264.3 |
| F11 | 321.3 | 331.4 | 361.9 | 338.2 |
| F12 | 315.6 | 327.2 | 352.3 | 331.7 |
| F13 | 319.6 | 331.1 | 353.0 | 334.6 |
| F14 | 195.5 | 270.2 | 284.2 | 250.0 |
| F15 | 325.9 | 337.0 | 371.0 | 344.7 |
| F16 | 173.4 | 236.4 | 296.4 | 235.4 |
| F17 | 232.7 | 268.5 | 286.0 | 262.4 |
| F18 | 233.6 | 260.7 | 306.7 | 267.0 |
| F19 | 240.1 | 260.3 | 349.1 | 283.2 |
| F20 | 223.2 | 265.2 | 353.2 | 280.6 |
| F21 | 189.4 | 209.8 | 284.2 | 227.8 |
| F22 | 256.0 | 295.6 | 311.8 | 287.8 |
| F23 | 172.7 | 231.2 | 311.5 | 238.5 |
| F24 | 166.4 | 222.9 | 296.5 | 228.6 |
| F25 | 128.5 | 235.8 | 252.7 | 205.7 |
| F26 | 292.3 | 335.5 | 345.7 | 324.5 |
| F27 | 296.6 | 341.3 | 354.2 | 330.7 |
| F28 | 301.4 | 328.3 | 340.1 | 323.3 |
| Mg1 | 567.7 | 572.5 | 577.4 | 572.5 |
| Mg2 | 564.2 | 566.8 | 576.7 | 569.2 |
| Mg3 | 564.8 | 570.6 | 577.3 | 570.9 |
| Mg4 | 558.1 | 565.2 | 590.1 | 571.1 |
| Mg5 | 565.8 | 572.9 | 575.9 | 571.6 |
| Zn1 | 1809.1 | 1874.4 | 1929.6 | 1871.0 |
| Zn2 | 1766.1 | 1823.2 | 1894.0 | 1827.8 |
| Zn3 | 1751.7 | 1804.6 | 1898.2 | 1818.2 |
| Zn4 | 1734.2 | 1803.7 | 1903.2 | 1813.7 |
| Zn5 | 1732.2 | 1800.5 | 2006.7 | 1846.5 |
| Zn6 | 1616.0 | 1687.5 | 2042.4 | 1782.0 |
| Zn7 | 1694.8 | 1802.3 | 1861.7 | 1786.3 |
| Zn8 | 1595.1 | 1617.2 | 1892.9 | 1701.7 |
| Sn1 | 3603.3 | 3693.2 | 4179.5 | 3825.3 |
| Sn2 | 3085.0 | 3266.5 | 4107.6 | 3486.4 |
| Sn3 | 2750.0 | 3023.9 | 3953.4 | 3242.4 |
| Sn4 | 3220.8 | 3294.2 | 3960.4 | 3491.8 |
| Sn5 | 2659.3 | 2965.4 | 3609.3 | 3078.0 |

The coarser mesh makes the crystal repeat after at least 10 Å, with 2 k-points. On it r²SCAN-L's least direct gap is 3.13 eV. VASP's susceptibility, in 10⁻⁶ cm³ per mole of cells, and its tensors, in ppm, are:

```
Approximate magnetic susceptibility, vGv (10^-6 cm^3/mole)
     1       -328.483142          0.090311          2.881333
     2         -0.067702       -329.241588          1.242248
     3          3.826422          1.459486       -327.310762

CSA tensor (J. Mason, Solid State Nucl. Magn. Reson. 2, 285 (1993))
  for chemical shielding  (including the isotropic core contribution)
  BDIR labels direction of applied magnetic field (i.e. B0)
  For BDIR==1, B0 along x-axis, etc.
  Induced field listed along cartesian directions for each BDIR
 ------------------------------------------------------------------------------------------
                 EXCLUDING G=0 CONTRIBUTION              INCLUDING G=0 CONTRIBUTION
 ------------------------------------------------------------------------------------------
  ion  BDIR            X           Y           Z                X           Y           Z
          (   iso_shield        span        skew ) (   iso_shield        span        skew )
 ------------------------------------------------------------------------------------------
    1     1     213.7888     48.1980    -23.7214         222.2708     48.3082    -23.8216
          2      36.1756    162.9185    -12.4252          36.2536    171.3829    -12.4482
          3      -2.8667     -4.0031    133.0398          -2.9915     -4.0329    141.3565
          (     169.9157    109.1830      0.8457 ) (     178.3367    109.4724      0.8445 )
    2     1      13.5508    -74.7271      4.6908          22.0328    -74.6169      4.5905
          2     -51.4029    -26.9371     40.1753         -51.3250    -18.4727     40.1523
          3      13.4922     31.1957     18.3953          13.3675     31.1659     26.7120
          (       1.6697    148.9573     -0.4685 ) (      10.0907    148.7894     -0.4658 )
    3     1     -98.1510   -125.3293     74.5100         -89.6690   -125.2190     74.4098
          2     -97.0110    -10.0630     48.3540         -96.9331     -1.5986     48.3310
          3      33.0784     28.9169     23.9044          32.9536     28.8871     32.2212
          (     -28.1032    259.4161     -0.8328 ) (     -19.6822    259.2021     -0.8318 )
    4     1      31.7650    -35.2863    -26.5825          40.2471    -35.1761    -26.6828
          2      -9.9571     91.1995     45.5536          -9.8791     99.6639     45.5306
          3      33.9877     64.7233     83.6015          33.8629     64.6935     91.9182
          (      68.8554    131.4341      0.4513 ) (      77.2764    131.2087      0.4551 )
    5     1     278.2029     -3.5946     -2.4731         286.6849     -3.4844     -2.5734
          2     -18.7202    284.0076     14.3980         -18.6423    292.4720     14.3749
          3      -1.0392     19.5143    293.2070          -1.1640     19.4845    301.5237
          (     285.1392     42.9763      0.2622 ) (     293.5602     42.7620      0.2722 )
    6     1     298.0425     14.0581     22.7020         306.5245     14.1683     22.6017
          2     -19.3564    286.9698      5.0891         -19.2784    295.4342      5.0661
          3      21.5742     15.2707    295.9233          21.4494     15.2409    304.2401
          (     293.6452     50.2315      0.1461 ) (     302.0662     49.9791      0.1480 )
    7     1     352.1510      4.9957    -21.7736         360.6330      5.1059    -21.8738
          2      21.9998    296.3729     13.5388          22.0777    304.8372     13.5158
          3     -22.9852     13.6168    323.4037         -23.1100     13.5870    331.7204
          (     323.9758     81.1213      0.0220 ) (     332.3969     81.3032      0.0251 )
    8     1     231.8403     -3.7357    -17.0623         240.3224     -3.6255    -17.1625
          2      -7.5151    298.0392    -11.2089          -7.4372    306.5036    -11.2320
          3     -31.5220    -22.0575    263.2452         -31.6467    -22.0873    271.5619
          (     264.3749     88.4352     -0.2470 ) (     272.7959     88.5463     -0.2466 )
    9     1     313.6839     -4.9781      0.7071         322.1659     -4.8679      0.6068
          2       5.5356    339.7048    -16.3415           5.6136    348.1692    -16.3645
          3      -3.1454    -11.8234    348.2342          -3.2701    -11.8532    356.5509
          (     333.8743     45.0740      0.3063 ) (     342.2953     45.0022      0.3092 )
   10     1     321.8394      7.5734      2.2812         330.3214      7.6836      2.1809
          2       7.0692    361.5038    -11.6947           7.1471    369.9682    -11.7178
          3       3.9646     -6.1403    337.9724           3.8399     -6.1701    346.2891
          (     340.4385     46.0578      0.2428 ) (     348.8596     46.0753      0.2520 )
   11     1     346.7392      4.4910     10.7624         355.2212      4.6012     10.6622
          2       6.5905    328.5237      9.9663           6.6684    336.9881      9.9433
          3      11.0652     11.9174    340.8792          10.9404     11.8876    349.1959
          (     338.7140     37.1228      0.3161 ) (     347.1351     37.0174      0.3144 )
   12     1     312.5319      7.5262     -1.9580         321.0139      7.6364     -2.0582
          2       5.1505    357.2596      4.5588           5.2284    365.7240      4.5357
          3      -2.8389     10.3828    321.8032          -2.9637     10.3530    330.1200
          (     330.5316     48.9568      0.5473 ) (     338.9526     49.0552      0.5459 )
   13     1     217.4608      5.1848      4.5334         225.9428      5.2950      4.4331
          2      15.1381    336.3508    -35.6663          15.2160    344.8152    -35.6893
          3      -5.1010    -37.4058    209.8259          -5.2257    -37.4356    218.1426
          (     254.5458    147.1905      0.7646 ) (     262.9669    147.3379      0.7635 )
   14     1     260.8311     -2.5828     55.1693         269.3131     -2.4726     55.0690
          2       6.5524    201.4999    -36.6612           6.6304    209.9643    -36.6842
          3      50.1253    -28.9332    244.5368          50.0005    -28.9630    252.8535
          (     235.6226    137.0313      0.2484 ) (     244.0436    136.9189      0.2449 )
   15     1     335.0569     -3.2432     16.5838         343.5389     -3.1330     16.4836
          2       3.0710    318.3389      6.3693           3.1489    326.8032      6.3462
          3      14.9753      4.6496    337.5642          14.8506      4.6199    345.8809
          (     330.3200     37.4288      0.5732 ) (     338.7410     37.1719      0.5770 )
   16     1     310.1976     -2.5433     23.5306         318.6796     -2.4331     23.4303
          2      -0.3433    317.6146     -2.1210          -0.2654    326.0790     -2.1440
          3      16.3639     -1.2958    314.0324          16.2391     -1.3256    322.3491
          (     313.9482     40.4144     -0.2473 ) (     322.3692     40.1670     -0.2527 )
   17     1     320.0222     -2.3413     -0.3588         328.5043     -2.2311     -0.4591
          2      -9.2916    336.7708      9.5021          -9.2137    345.2351      9.4791
          3       3.3324      7.2402    320.0083           3.2076      7.2104    328.3250
          (     325.6004     27.3283      0.4569 ) (     334.0215     27.1945      0.4715 )
   18     1     235.3588     30.1112     10.3528         243.8408     30.2214     10.2526
          2      37.5521    230.3920    -13.2570          37.6300    238.8564    -13.2801
          3      12.1504    -19.8507    249.5138          12.0256    -19.8805    257.8306
          (     238.4216     75.4239     -0.6835 ) (     246.8426     75.6142     -0.6754 )
   19     1     303.2146      0.0108      5.2131         311.6966      0.1210      5.1129
          2       9.5796    331.3539    -15.0451           9.6576    339.8182    -15.0682
          3       2.8661    -11.4280    344.7162           2.7413    -11.4578    353.0329
          (     326.4282     51.4479      0.0849 ) (     334.8492     51.3549      0.0851 )
   20     1     257.9946     56.9735    -25.9926         266.4767     57.0838    -26.0928
          2      30.7970    209.9341     21.6353          30.8749    218.3985     21.6122
          3     -26.2869     25.1744    201.1564         -26.4117     25.1447    209.4731
          (     223.0284    127.8594     -0.0676 ) (     231.4494    128.1254     -0.0661 )
   21     1     253.4385     -5.4121     23.8623         261.9205     -5.3019     23.7621
          2      -8.2064    219.4573     -6.3489          -8.1284    227.9217     -6.3719
          3       3.9675    -11.0590    249.6813           3.8428    -11.0888    257.9980
          (     240.8590     51.2002      0.1845 ) (     249.2801     51.0228      0.1792 )
   22     1     265.5123     -7.9501     26.2167         273.9943     -7.8399     26.1165
          2     -25.3720    269.5824     -6.0947         -25.2941    278.0468     -6.1178
          3      21.4451     -4.7349    267.8619          21.3203     -4.7647    276.1786
          (     267.6522     58.9471      0.1887 ) (     276.0733     58.6617      0.1909 )
   23     1     254.4031     -4.9475    -31.6487         262.8851     -4.8373    -31.7489
          2       0.1939    232.4479      9.4918           0.2719    240.9123      9.4687
          3     -29.3592     14.0950    328.7789         -29.4839     14.0652    337.0956
          (     271.8766    110.0889      0.7671 ) (     280.2977    110.0356      0.7675 )
   24     1     267.8732     18.1884     24.1872         276.3553     18.2986     24.0870
          2      14.5695    222.1633     47.3301          14.6475    230.6276     47.3071
          3      28.2523     44.8071    315.8345          28.1275     44.7774    324.1512
          (     268.6237    143.6944      0.2529 ) (     277.0447    143.5510      0.2509 )
   25     1     249.0410      3.8515     16.0599         257.5231      3.9618     15.9597
          2      12.3940    189.4145     -8.1185          12.4720    197.8789     -8.1416
          3      -5.1334     15.0993    187.5265          -5.2582     15.0695    195.8432
          (     208.6607     65.8283      0.8295 ) (     217.0817     65.9179      0.8301 )
   26     1     309.4683      9.1864      4.8508         317.9503      9.2966      4.7506
          2       3.7281    261.2847     11.4438           3.8060    269.7490     11.4207
          3      -1.0532      6.9062    274.7101          -1.1780      6.8765    283.0268
          (     281.8210     54.4244      0.1722 ) (     290.2421     54.4796      0.1763 )
   27     1     226.9230    -11.8446     51.3758         235.4050    -11.7344     51.2756
          2      -0.9362    185.5078    -46.9640          -0.8583    193.9722    -46.9870
          3      47.6049    -37.0460    254.6883          47.4801    -37.0758    263.0051
          (     222.3730    143.6823      0.4213 ) (     230.7941    143.5532      0.4179 )
   28     1     133.4165    -87.4542    -37.6492         141.8986    -87.3440    -37.7495
          2     -60.8247    210.7304     47.9364         -60.7468    219.1947     47.9133
          3     -25.9564     47.8273    194.5064         -26.0812     47.7975    202.8231
          (     179.5511    201.7780      0.2895 ) (     187.9721    201.6237      0.2913 )
   29     1     242.4840    -11.2140     -1.3931         250.9660    -11.1038     -1.4934
          2      -4.9122    129.8294     22.8111          -4.8342    138.2937     22.7881
          3       0.5926     13.0639    205.1124           0.4678     13.0341    213.4291
          (     192.4753    117.8799     -0.4213 ) (     200.8963    117.8735     -0.4183 )
   30     1     281.2076     -0.6235     -1.3540         289.6896     -0.5133     -1.4543
          2      -5.4599    333.6367      1.6225          -5.3820    342.1010      1.5994
          3       4.9993     -5.5652    314.2623           4.8745     -5.5950    322.5791
          (     309.7022     53.0864     -0.2503 ) (     318.1232     53.0390     -0.2439 )
   31     1     345.9395    -14.7523     -9.2671         354.4216    -14.6421     -9.3674
          2      -2.4409    286.8106      4.5940          -2.3630    295.2750      4.5709
          3      -3.6498     26.6057    343.1460          -3.7746     26.5760    351.4627
          (     325.2987     73.2154     -0.5432 ) (     333.7198     73.1931     -0.5383 )
   32     1     297.8430     -6.9216    -20.2243         306.3250     -6.8114    -20.3245
          2      -3.9397    318.5593      2.6801          -3.8617    327.0237      2.6570
          3     -21.8461     -0.8698    312.0366         -21.9709     -0.8996    320.3533
          (     309.4796     46.3735     -0.5141 ) (     317.9007     46.4684     -0.5179 )
   33     1     561.0653      0.0425      1.7880         569.5473      0.1527      1.6878
          2      -0.3136    566.2133      2.6995          -0.2356    574.6777      2.6765
          3       1.9090      1.6536    568.5385           1.7843      1.6238    576.8552
          (     565.2724      9.5476      0.0363 ) (     573.6934      9.3172      0.0443 )
   34     1     559.9786      0.8044     -0.4417         568.4606      0.9146     -0.5420
          2       1.4176    563.1561      4.8993           1.4955    571.6204      4.8763
          3      -0.4575      4.8899    566.3654          -0.5823      4.8601    574.6822
          (     563.1667     11.3070      0.5837 ) (     571.5877     11.3300      0.5342 )
   35     1     563.2796     -0.1520     -0.4725         571.7616     -0.0418     -0.5728
          2       0.0595    562.9490      6.0643           0.1374    571.4134      6.0412
          3      -0.5667      6.5145    565.0028          -0.6915      6.4847    573.3195
          (     563.7438     12.7869      0.1112 ) (     572.1648     12.7339      0.0936 )
   36     1     582.3306      0.3693     -4.5793         590.8126      0.4795     -4.6796
          2      -0.2139    551.4581      1.6272          -0.1360    559.9225      1.6042
          3      -4.0587      2.3687    558.6469          -4.1835      2.3389    566.9636
          (     564.1452     32.2016      0.5310 ) (     572.5662     32.2589      0.5421 )
   37     1     559.0013      1.1117     -0.4949         567.4833      1.2219     -0.5951
          2       1.4817    568.4734      1.6651           1.5596    576.9378      1.6420
          3       0.8372      0.5912    566.3882           0.7125      0.5614    574.7050
          (     564.6210     10.2967     -0.3763 ) (     573.0420     10.2794     -0.3623 )
   38     1    1818.2570     11.2852     21.1626        1826.7391     11.3954     21.0623
          2      17.9579   1898.0087    -25.8834          18.0359   1906.4731    -25.9065
          3       9.9608    -26.5160   1879.9261           9.8361    -26.5458   1888.2428
          (    1865.3973    107.2497     -0.1257 ) (    1873.8183    107.2179     -0.1232 )
   39     1    1777.0324     -8.5917     44.0599        1785.5144     -8.4815     43.9597
          2       4.8852   1856.7793    -30.1158           4.9631   1865.2436    -30.1388
          3      26.9299    -35.3334   1821.2904          26.8051    -35.3632   1829.6071
          (    1818.3674    125.3722     -0.0273 ) (    1826.7884    125.2500     -0.0261 )
   40     1    1863.0147     45.5033    -16.9380        1871.4967     45.6135    -17.0382
          2      26.0078   1824.7794    -29.5453          26.0858   1833.2438    -29.5684
          3     -11.3508    -41.8189   1748.2588         -11.4755    -41.8487   1756.5755
          (    1812.0176    157.0305      0.0267 ) (    1820.4387    157.3102      0.0281 )
   41     1    1794.2288    -40.3236     66.6613        1802.7108    -40.2134     66.5611
          2     -41.5175   1809.4263    -21.0777         -41.4396   1817.8907    -21.1007
          3      69.6873    -19.1726   1829.4471          69.5626    -19.2024   1837.7638
          (    1811.0340    166.0227      0.2542 ) (    1819.4551    165.7170      0.2550 )
   42     1    1997.0923    -18.0064      7.5554        2005.5743    -17.8962      7.4552
          2     -16.8930   1791.5735    -16.9626         -16.8150   1800.0379    -16.9856
          3       5.3931    -16.9052   1730.2118           5.2684    -16.9349   1738.5285
          (    1839.6259    272.9603      0.4987 ) (    1848.0469    273.1052      0.4977 )
   43     1    2028.9190     57.4154    -27.0833        2037.4010     57.5256    -27.1836
          2      45.6467   1687.3052    -17.5667          45.7247   1695.7695    -17.5898
          3     -38.3909    -16.6855   1624.1938         -38.5156    -16.7152   1632.5105
          (    1780.1393    420.6082      0.6992 ) (    1788.5604    420.8322      0.6987 )
   44     1    1842.3087     28.1102     16.6440        1850.7907     28.2204     16.5437
          2      19.0165   1802.5349    -14.6469          19.0944   1810.9993    -14.6700
          3      13.3637    -16.8441   1695.4562          13.2389    -16.8739   1703.7729
          (    1780.0999    162.6371     -0.2893 ) (    1788.5210    162.8377     -0.2883 )
   45     1    1778.4703    -24.6322   -139.1420        1786.9523    -24.5220   -139.2422
          2     -24.3576   1601.3068     20.1334         -24.2796   1609.7712     20.1103
          3    -131.6401     13.0289   1695.2138        -131.7649     12.9991   1703.5305
          (    1691.6636    286.8371      0.9731 ) (    1700.0847    287.0348      0.9723 )
   46     1    3832.3655    203.1341    -70.1920        3840.8475    203.2443    -70.2923
          2     195.5652   3990.8788   -132.8629         195.6431   3999.3432   -132.8859
          3     -80.2097   -142.9849   3647.1448         -80.3345   -143.0147   3655.4615
          (    3823.4630    574.2388      0.6491 ) (    3831.8841    574.5118      0.6491 )
   47     1    3557.4411   -476.1279   -196.3074        3565.9232   -476.0177   -196.4077
          2    -468.7613   3458.0141    238.7837        -468.6833   3466.4785    238.7607
          3    -199.8132    225.5256   3375.8819        -199.9380    225.4959   3384.1986
          (    3463.7791   1081.6728      0.5737 ) (    3472.2001   1081.5034      0.5742 )
   48     1    2883.7687   -121.5529    -89.5284        2892.2507   -121.4427    -89.6287
          2    -188.1283   3909.8425     68.5398        -188.0504   3918.3069     68.5168
          3    -197.2046    100.6739   2966.5900        -197.3293    100.6441   2974.9067
          (    3253.4004   1173.1715      0.5324 ) (    3261.8214   1173.2720      0.5321 )
   49     1    3919.6160     34.9634   -137.9745        3928.0980     35.0736   -138.0747
          2     -12.9582   3205.4038     28.3836         -12.8802   3213.8682     28.3606
          3     -92.4650    -21.7482   3305.4118         -92.5898    -21.7780   3313.7285
          (    3476.8105    735.7434      0.7827 ) (    3485.2316    735.8004      0.7832 )
   50     1    3026.9236   -505.0212   -188.8785        3035.4056   -504.9110   -188.9788
          2    -357.4354   3255.8798     31.0404        -357.3574   3264.3442     31.0173
          3    -113.1950     11.3245   2936.8450        -113.3198     11.2947   2945.1617
          (    3073.2161    952.4831      0.3538 ) (    3081.6372    952.4189      0.3539 )
```

The susceptibility's mean is -328.3. For a cell of 636.5 Å³ that is -0.857×10⁻⁶ by volume, so the sample's own field adds −(8π/3) × (-0.857) = 7.18 ppm. Atom 1's tensor without that term has the diagonal 213.79, 162.92, 133.04, whose mean is 169.92. With the term, and averaged over like atoms, O1 has 177.09 ppm. Like atoms differ by at most 0.00 ppm before they are averaged.

| Site | σ₁₁ | σ₂₂ | σ₃₃ | Isotropic |
| --- | --- | --- | --- | --- |
| O1 | 137.8 | 146.3 | 247.1 | 177.1 |
| O2 | -77.2 | 32.0 | 71.7 | 8.8 |
| O3 | -186.6 | 51.0 | 72.8 | -20.9 |
| O4 | 20.3 | 56.2 | 151.6 | 76.0 |
| F1 | 272.8 | 288.5 | 315.7 | 292.3 |
| F2 | 277.0 | 298.4 | 327.1 | 300.8 |
| F3 | 290.9 | 330.5 | 372.1 | 331.2 |
| F4 | 223.6 | 278.9 | 312.2 | 271.6 |
| F5 | 320.8 | 336.4 | 365.9 | 341.1 |
| F6 | 326.5 | 343.8 | 372.5 | 347.6 |
| F7 | 329.3 | 342.0 | 366.3 | 345.9 |
| F8 | 317.7 | 328.8 | 366.7 | 337.7 |
| F9 | 206.9 | 224.2 | 354.1 | 261.7 |
| F10 | 180.0 | 231.5 | 316.9 | 242.8 |
| F11 | 322.4 | 330.4 | 359.7 | 337.5 |
| F12 | 299.3 | 324.5 | 339.6 | 321.1 |
| F13 | 321.3 | 328.5 | 348.5 | 332.8 |
| F14 | 199.3 | 262.7 | 274.8 | 245.6 |
| F15 | 308.6 | 332.1 | 360.1 | 333.6 |
| F16 | 164.8 | 233.1 | 292.7 | 230.2 |
| F17 | 224.0 | 245.0 | 275.1 | 248.0 |
| F18 | 247.3 | 271.1 | 306.1 | 274.8 |
| F19 | 238.1 | 250.9 | 348.2 | 279.1 |
| F20 | 210.0 | 263.7 | 353.6 | 275.8 |
| F21 | 192.0 | 197.6 | 257.8 | 215.8 |
| F22 | 263.4 | 285.9 | 317.8 | 289.0 |
| F23 | 167.8 | 209.4 | 311.4 | 229.5 |
| F24 | 95.6 | 167.2 | 297.4 | 186.7 |
| F25 | 132.5 | 216.2 | 250.3 | 199.7 |
| F26 | 288.1 | 321.3 | 341.2 | 316.9 |
| F27 | 289.3 | 345.6 | 362.5 | 332.5 |
| F28 | 289.4 | 324.6 | 335.9 | 316.7 |
| Mg1 | 567.8 | 572.4 | 577.2 | 572.4 |
| Mg2 | 565.8 | 568.2 | 577.1 | 570.3 |
| Mg3 | 564.8 | 570.4 | 577.5 | 570.9 |
| Mg4 | 558.1 | 565.6 | 590.3 | 571.3 |
| Mg5 | 566.0 | 573.1 | 576.3 | 571.8 |
| Zn1 | 1816.7 | 1877.0 | 1924.0 | 1872.6 |
| Zn2 | 1762.3 | 1826.6 | 1887.7 | 1825.5 |
| Zn3 | 1741.3 | 1817.8 | 1898.4 | 1819.2 |
| Zn4 | 1742.3 | 1804.1 | 1908.2 | 1818.2 |
| Zn5 | 1733.0 | 1801.5 | 2006.0 | 1846.8 |
| Zn6 | 1626.0 | 1689.3 | 2046.6 | 1787.3 |
| Zn7 | 1698.1 | 1803.0 | 1860.8 | 1787.3 |
| Zn8 | 1601.9 | 1605.8 | 1888.8 | 1698.8 |
| Sn1 | 3605.6 | 3706.4 | 4179.9 | 3830.6 |
| Sn2 | 3033.6 | 3264.0 | 4115.2 | 3471.0 |
| Sn3 | 2778.0 | 3052.4 | 3951.3 | 3260.6 |
| Sn4 | 3212.1 | 3292.0 | 3947.9 | 3484.0 |
| Sn5 | 2660.3 | 2968.1 | 3612.8 | 3080.4 |

| Site | Atoms | Isotropic shielding (ppm) | Span (ppm) | Skew |
| --- | --- | --- | --- | --- |
| O1 | 1 | 173.2 ± 3.9 | 112.9 ± 3.7 | +0.88 |
| O2 | 1 | 37.0 ± 28.2 | 35.0 ± 114.0 | -0.09 |
| O3 | 1 | 64.7 ± 85.6 | 79.7 ± 179.7 | +0.38 |
| O4 | 1 | 60.6 ± 15.4 | 105.8 ± 25.6 | +0.47 |
| F1 | 1 | 293.2 ± 0.8 | 52.4 ± 9.5 | +0.38 |
| F2 | 1 | 303.9 ± 3.1 | 43.1 ± 6.9 | -0.54 |
| F3 | 1 | 329.8 ± 1.4 | 50.9 ± 30.2 | -0.02 |
| F4 | 1 | 280.3 ± 8.8 | 76.3 ± 12.3 | -0.31 |
| F5 | 1 | 351.8 ± 10.8 | 36.8 ± 8.3 | +0.79 |
| F6 | 1 | 355.2 ± 7.6 | 43.5 ± 2.6 | +0.43 |
| F7 | 1 | 347.1 ± 1.3 | 35.1 ± 1.9 | +0.34 |
| F8 | 1 | 348.5 ± 10.8 | 39.4 ± 9.6 | +0.70 |
| F9 | 1 | 267.9 ± 6.2 | 159.3 ± 12.0 | +0.72 |
| F10 | 1 | 264.3 ± 21.5 | 135.2 ± 1.8 | -0.42 |
| F11 | 1 | 338.2 ± 0.7 | 40.6 ± 3.3 | +0.50 |
| F12 | 1 | 331.7 ± 10.5 | 36.7 ± 3.6 | +0.37 |
| F13 | 1 | 334.6 ± 1.8 | 33.5 ± 6.2 | +0.31 |
| F14 | 1 | 250.0 ± 4.4 | 88.7 ± 13.3 | -0.69 |
| F15 | 1 | 344.7 ± 11.0 | 45.1 ± 6.3 | +0.51 |
| F16 | 1 | 235.4 ± 5.2 | 122.9 ± 5.0 | -0.02 |
| F17 | 1 | 262.4 ± 14.4 | 53.3 ± 2.2 | -0.35 |
| F18 | 1 | 267.0 ± 7.8 | 73.0 ± 14.2 | +0.26 |
| F19 | 1 | 283.2 ± 4.1 | 109.0 ± 1.1 | +0.63 |
| F20 | 1 | 280.6 ± 4.8 | 130.0 ± 13.6 | +0.35 |
| F21 | 1 | 227.8 ± 12.0 | 94.8 ± 29.0 | +0.57 |
| F22 | 1 | 287.8 ± 1.2 | 55.8 ± 1.5 | -0.42 |
| F23 | 1 | 238.5 ± 8.9 | 138.8 ± 4.8 | +0.16 |
| F24 | 1 | 228.6 ± 41.8 | 130.2 ± 71.6 | +0.13 |
| F25 | 1 | 205.7 ± 6.0 | 124.2 ± 6.3 | -0.73 |
| F26 | 1 | 324.5 ± 7.6 | 53.5 ± 0.4 | -0.62 |
| F27 | 1 | 330.7 ± 1.8 | 57.6 ± 15.6 | -0.55 |
| F28 | 1 | 323.3 ± 6.6 | 38.7 ± 7.8 | -0.39 |
| Mg1 | 1 | 572.5 ± 0.1 | 9.6 ± 0.2 | +0.02 |
| Mg2 | 1 | 569.2 ± 1.1 | 12.5 ± 1.2 | +0.59 |
| Mg3 | 1 | 570.9 ± <0.1 | 12.5 ± 0.3 | +0.08 |
| Mg4 | 1 | 571.1 ± 0.2 | 32.0 ± 0.2 | +0.56 |
| Mg5 | 1 | 571.6 ± 0.2 | 10.1 ± 0.2 | -0.40 |
| Zn1 | 1 | 1871.0 ± 1.5 | 120.5 ± 13.2 | -0.08 |
| Zn2 | 1 | 1827.8 ± 2.2 | 127.9 ± 2.6 | +0.11 |
| Zn3 | 1 | 1818.2 ± 1.0 | 146.5 ± 10.6 | +0.28 |
| Zn4 | 1 | 1813.7 ± 4.5 | 169.0 ± 3.1 | +0.18 |
| Zn5 | 1 | 1846.5 ± 0.3 | 274.5 ± 1.5 | +0.50 |
| Zn6 | 1 | 1782.0 ± 5.4 | 426.3 ± 5.7 | +0.66 |
| Zn7 | 1 | 1786.3 ± 1.0 | 166.9 ± 4.2 | -0.29 |
| Zn8 | 1 | 1701.7 ± 2.9 | 297.8 ± 10.8 | +0.85 |
| Sn1 | 1 | 3825.3 ± 5.3 | 576.3 ± 1.9 | +0.69 |
| Sn2 | 1 | 3486.4 ± 15.4 | 1022.6 ± 59.1 | +0.64 |
| Sn3 | 1 | 3242.4 ± 18.1 | 1203.4 ± 30.1 | +0.54 |
| Sn4 | 1 | 3491.8 ± 7.8 | 739.6 ± 3.9 | +0.80 |
| Sn5 | 1 | 3078.0 ± 2.4 | 950.0 ± 2.6 | +0.36 |

### ZnF2, a competing phase

Within 0.02 Å its space group is P42/mnm, and its cell of 6 atoms has these vectors in Å, which fix x, y and z: a₁ = (0.0000, 0.0000, 3.1251); a₂ = (4.6868, 0.0000, 0.0000); a₃ = (0.0000, 4.6868, 0.0000). Each atom's number in VASP's tables for this cell (a supercell has its own), its site and its fractional coordinates are:

```
  1 F1    0.00000 0.69696 0.69696
  2 F1    0.50000 0.80304 0.19696
  3 F1    0.00000 0.30304 0.30304
  4 F1    0.50000 0.19696 0.80304
  5 Zn1   0.50000 0.50000 0.50000
  6 Zn1   0.00000 0.00000 0.00000
```

| Site | Atoms in the cell | Neighbours (within 1.2 times either atom's nearest, as they are or scaled by covalent radii, with no atom but hydrogen between; a cation among anions lists only those) |
| --- | --- | --- |
| F1 | 4 | 3 Zn at 2.01–2.04 Å |
| Zn1 | 2 | 6 F at 2.01–2.04 Å |

The main mesh makes the crystal repeat after at least 31.3 Å, with 490 k-points. On it r²SCAN-L's least direct gap is 4.14 eV. VASP's susceptibility, in 10⁻⁶ cm³ per mole of cells, and its tensors, in ppm, are:

```
Approximate magnetic susceptibility, vGv (10^-6 cm^3/mole)
     1        -39.022488          0.000000          0.000000
     2          0.000000        -39.022488          0.000000
     3          0.000000          0.000000        -37.708893

CSA tensor (J. Mason, Solid State Nucl. Magn. Reson. 2, 285 (1993))
  for chemical shielding  (including the isotropic core contribution)
  BDIR labels direction of applied magnetic field (i.e. B0)
  For BDIR==1, B0 along x-axis, etc.
  Induced field listed along cartesian directions for each BDIR
 ------------------------------------------------------------------------------------------
                 EXCLUDING G=0 CONTRIBUTION              INCLUDING G=0 CONTRIBUTION
 ------------------------------------------------------------------------------------------
  ion  BDIR            X           Y           Z                X           Y           Z
          (   iso_shield        span        skew ) (   iso_shield        span        skew )
 ------------------------------------------------------------------------------------------
    1     1     354.2654     24.3181     -0.0000         363.4649     24.3181     -0.0000
          2      24.3181    354.2654      0.0000          24.3181    363.4649      0.0000
          3      -0.0000     -0.0000    358.6413          -0.0000     -0.0000    367.7499
          (     355.7240     48.6363     -0.1799 ) (     364.8932     48.6363     -0.1762 )
    2     1     354.2654    -24.3181      0.0000         363.4649    -24.3181      0.0000
          2     -24.3181    354.2654     -0.0000         -24.3181    363.4649     -0.0000
          3      -0.0000      0.0000    358.6413          -0.0000      0.0000    367.7499
          (     355.7240     48.6363     -0.1799 ) (     364.8932     48.6363     -0.1762 )
    3     1     354.2654     24.3181     -0.0000         363.4649     24.3181     -0.0000
          2      24.3181    354.2654      0.0000          24.3181    363.4649      0.0000
          3      -0.0000     -0.0000    358.6413          -0.0000     -0.0000    367.7499
          (     355.7240     48.6363     -0.1799 ) (     364.8932     48.6363     -0.1762 )
    4     1     354.2654    -24.3181      0.0000         363.4649    -24.3181      0.0000
          2     -24.3181    354.2654     -0.0000         -24.3181    363.4649     -0.0000
          3      -0.0000      0.0000    358.6413          -0.0000      0.0000    367.7499
          (     355.7240     48.6363     -0.1799 ) (     364.8932     48.6363     -0.1762 )
    5     1    1823.4174    -15.4058      0.0000        1832.6169    -15.4058      0.0000
          2     -15.4058   1823.4174      0.0000         -15.4058   1832.6169      0.0000
          3       0.0000      0.0000   1888.1886           0.0000      0.0000   1897.2973
          (    1845.0078     80.1770      0.2314 ) (    1854.1770     80.0862      0.2305 )
    6     1    1823.4174     15.4058      0.0000        1832.6169     15.4058      0.0000
          2      15.4058   1823.4174      0.0000          15.4058   1832.6169      0.0000
          3       0.0000      0.0000   1888.1886           0.0000      0.0000   1897.2973
          (    1845.0078     80.1770      0.2314 ) (    1854.1770     80.0862      0.2305 )
```

The susceptibility's mean is -38.6. For a cell of 68.6 Å³ that is -0.933×10⁻⁶ by volume, so the sample's own field adds −(8π/3) × (-0.933) = 7.82 ppm. Atom 1's tensor without that term has the diagonal 354.27, 354.27, 358.64, whose mean is 355.72. With the term, and averaged over like atoms, F1 has 363.54 ppm. Like atoms differ by at most 0.00 ppm before they are averaged.

| Site | σ₁₁ | σ₂₂ | σ₃₃ | Isotropic |
| --- | --- | --- | --- | --- |
| F1 | 337.9 | 366.3 | 386.5 | 363.5 |
| Zn1 | 1815.9 | 1846.7 | 1895.8 | 1852.8 |

The coarser mesh makes the crystal repeat after at least 21.9 Å, with 175 k-points. On it r²SCAN-L's least direct gap is 4.38 eV. VASP's susceptibility, in 10⁻⁶ cm³ per mole of cells, and its tensors, in ppm, are:

```
Approximate magnetic susceptibility, vGv (10^-6 cm^3/mole)
     1        -38.275849          0.000000          0.000000
     2          0.000000        -38.275849          0.000000
     3          0.000000          0.000000        -36.960139

CSA tensor (J. Mason, Solid State Nucl. Magn. Reson. 2, 285 (1993))
  for chemical shielding  (including the isotropic core contribution)
  BDIR labels direction of applied magnetic field (i.e. B0)
  For BDIR==1, B0 along x-axis, etc.
  Induced field listed along cartesian directions for each BDIR
 ------------------------------------------------------------------------------------------
                 EXCLUDING G=0 CONTRIBUTION              INCLUDING G=0 CONTRIBUTION
 ------------------------------------------------------------------------------------------
  ion  BDIR            X           Y           Z                X           Y           Z
          (   iso_shield        span        skew ) (   iso_shield        span        skew )
 ------------------------------------------------------------------------------------------
    1     1     354.3125     24.3415      0.0000         363.4925     24.3415      0.0000
          2      24.3415    354.3125      0.0000          24.3415    363.4925      0.0000
          3      -0.0000     -0.0000    358.6360          -0.0000     -0.0000    367.6896
          (     355.7537     48.6831     -0.1776 ) (     364.8915     48.6831     -0.1724 )
    2     1     354.3125    -24.3415     -0.0000         363.4925    -24.3415     -0.0000
          2     -24.3415    354.3125      0.0000         -24.3415    363.4925      0.0000
          3      -0.0000     -0.0000    358.6360          -0.0000     -0.0000    367.6896
          (     355.7537     48.6831     -0.1776 ) (     364.8915     48.6831     -0.1724 )
    3     1     354.3125     24.3415      0.0000         363.4925     24.3415      0.0000
          2      24.3415    354.3125      0.0000          24.3415    363.4925      0.0000
          3       0.0000     -0.0000    358.6360           0.0000     -0.0000    367.6896
          (     355.7537     48.6831     -0.1776 ) (     364.8915     48.6831     -0.1724 )
    4     1     354.3125    -24.3415      0.0000         363.4925    -24.3415      0.0000
          2     -24.3415    354.3125      0.0000         -24.3415    363.4925      0.0000
          3      -0.0000      0.0000    358.6360          -0.0000      0.0000    367.6896
          (     355.7537     48.6831     -0.1776 ) (     364.8915     48.6831     -0.1724 )
    5     1    1823.4339    -15.4127      0.0000        1832.6138    -15.4127      0.0000
          2     -15.4127   1823.4339      0.0000         -15.4127   1832.6138      0.0000
          3       0.0000      0.0000   1888.1522           0.0000      0.0000   1897.2058
          (    1845.0067     80.1311      0.2306 ) (    1854.1445     80.0047      0.2294 )
    6     1    1823.4339     15.4127      0.0000        1832.6138     15.4127      0.0000
          2      15.4127   1823.4339      0.0000          15.4127   1832.6138      0.0000
          3       0.0000      0.0000   1888.1522           0.0000      0.0000   1897.2058
          (    1845.0067     80.1311      0.2306 ) (    1854.1445     80.0047      0.2294 )
```

The susceptibility's mean is -37.8. For a cell of 68.6 Å³ that is -0.915×10⁻⁶ by volume, so the sample's own field adds −(8π/3) × (-0.915) = 7.67 ppm. Atom 1's tensor without that term has the diagonal 354.31, 354.31, 358.64, whose mean is 355.75. With the term, and averaged over like atoms, F1 has 363.42 ppm. Like atoms differ by at most 0.00 ppm before they are averaged.

| Site | σ₁₁ | σ₂₂ | σ₃₃ | Isotropic |
| --- | --- | --- | --- | --- |
| F1 | 337.7 | 366.1 | 386.4 | 363.4 |
| Zn1 | 1815.8 | 1846.6 | 1895.6 | 1852.7 |

| Site | Atoms | Isotropic shielding (ppm) | Span (ppm) | Skew |
| --- | --- | --- | --- | --- |
| F1 | 4 | 363.5 ± 0.1 | 48.6 ± <0.1 | -0.17 |
| Zn1 | 2 | 1852.8 ± 0.2 | 79.9 ± <0.1 | +0.23 |

### MgF2, a competing phase

Within 0.02 Å its space group is P42/mnm, and its cell of 6 atoms has these vectors in Å, which fix x, y and z: a₁ = (0.0000, 0.0000, 3.0290); a₂ = (4.5949, 0.0000, 0.0000); a₃ = (0.0000, 4.5949, 0.0000). Each atom's number in VASP's tables for this cell (a supercell has its own), its site and its fractional coordinates are:

```
  1 F1    0.00000 0.19724 0.19724
  2 F1    0.50000 0.30276 0.69724
  3 F1    0.00000 0.80276 0.80276
  4 F1    0.50000 0.69724 0.30276
  5 Mg1   0.50000 0.00000 0.00000
  6 Mg1   0.00000 0.50000 0.50000
```

| Site | Atoms in the cell | Neighbours (within 1.2 times either atom's nearest, as they are or scaled by covalent radii, with no atom but hydrogen between; a cation among anions lists only those) |
| --- | --- | --- |
| F1 | 4 | 3 Mg at 1.97–1.98 Å |
| Mg1 | 2 | 6 F at 1.97–1.98 Å |

The main mesh makes the crystal repeat after at least 24.2 Å, with 288 k-points. On it r²SCAN-L's least direct gap is 8.09 eV. VASP's susceptibility, in 10⁻⁶ cm³ per mole of cells, and its tensors, in ppm, are:

```
Approximate magnetic susceptibility, vGv (10^-6 cm^3/mole)
     1        -35.208096          0.000000          0.000000
     2          0.000000        -35.208096          0.000000
     3          0.000000          0.000000        -35.796695

CSA tensor (J. Mason, Solid State Nucl. Magn. Reson. 2, 285 (1993))
  for chemical shielding  (including the isotropic core contribution)
  BDIR labels direction of applied magnetic field (i.e. B0)
  For BDIR==1, B0 along x-axis, etc.
  Induced field listed along cartesian directions for each BDIR
 ------------------------------------------------------------------------------------------
                 EXCLUDING G=0 CONTRIBUTION              INCLUDING G=0 CONTRIBUTION
 ------------------------------------------------------------------------------------------
  ion  BDIR            X           Y           Z                X           Y           Z
          (   iso_shield        span        skew ) (   iso_shield        span        skew )
 ------------------------------------------------------------------------------------------
    1     1     365.8009     15.8467     -0.0000         372.8261     15.8467     -0.0000
          2      15.8467    365.8009      0.0000          15.8467    372.8261      0.0000
          3      -0.0000      0.0000    363.5954          -0.0000      0.0000    370.7826
          (     365.0657     31.6934      0.1392 ) (     372.1450     31.6934      0.1290 )
    2     1     365.8009    -15.8467      0.0000         372.8261    -15.8467      0.0000
          2     -15.8467    365.8009      0.0000         -15.8467    372.8261      0.0000
          3      -0.0000     -0.0000    363.5954          -0.0000     -0.0000    370.7826
          (     365.0657     31.6934      0.1392 ) (     372.1450     31.6934      0.1290 )
    3     1     365.8009     15.8467     -0.0000         372.8261     15.8467     -0.0000
          2      15.8467    365.8009      0.0000          15.8467    372.8261      0.0000
          3      -0.0000      0.0000    363.5954          -0.0000      0.0000    370.7826
          (     365.0657     31.6934      0.1392 ) (     372.1450     31.6934      0.1290 )
    4     1     365.8009    -15.8467      0.0000         372.8261    -15.8467      0.0000
          2     -15.8467    365.8009      0.0000         -15.8467    372.8261      0.0000
          3      -0.0000     -0.0000    363.5954          -0.0000     -0.0000    370.7826
          (     365.0657     31.6934      0.1392 ) (     372.1450     31.6934      0.1290 )
    5     1     562.7738     -4.2476      0.0000         569.7991     -4.2476      0.0000
          2      -4.2476    562.7738      0.0000          -4.2476    569.7991      0.0000
          3       0.0000      0.0000    571.9917           0.0000      0.0000    579.1788
          (     565.8465     13.4655     -0.2618 ) (     572.9257     13.6274     -0.2468 )
    6     1     562.7738      4.2476      0.0000         569.7991      4.2476      0.0000
          2       4.2476    562.7738      0.0000           4.2476    569.7991      0.0000
          3       0.0000      0.0000    571.9917           0.0000      0.0000    579.1788
          (     565.8465     13.4655     -0.2618 ) (     572.9257     13.6274     -0.2468 )
```

The susceptibility's mean is -35.4. For a cell of 63.9 Å³ that is -0.919×10⁻⁶ by volume, so the sample's own field adds −(8π/3) × (-0.919) = 7.70 ppm. Atom 1's tensor without that term has the diagonal 365.80, 365.80, 363.60, whose mean is 365.07. With the term, and averaged over like atoms, F1 has 372.77 ppm. Like atoms differ by at most 0.00 ppm before they are averaged.

| Site | σ₁₁ | σ₂₂ | σ₃₃ | Isotropic |
| --- | --- | --- | --- | --- |
| F1 | 357.6 | 371.4 | 389.3 | 372.8 |
| Mg1 | 566.2 | 574.7 | 579.8 | 573.5 |

The coarser mesh makes the crystal repeat after at least 18.2 Å, with 96 k-points. On it r²SCAN-L's least direct gap is 8.42 eV. VASP's susceptibility, in 10⁻⁶ cm³ per mole of cells, and its tensors, in ppm, are:

```
Approximate magnetic susceptibility, vGv (10^-6 cm^3/mole)
     1        -35.454264          0.000000          0.000000
     2          0.000000        -35.454264          0.000000
     3          0.000000          0.000000        -35.630851

CSA tensor (J. Mason, Solid State Nucl. Magn. Reson. 2, 285 (1993))
  for chemical shielding  (including the isotropic core contribution)
  BDIR labels direction of applied magnetic field (i.e. B0)
  For BDIR==1, B0 along x-axis, etc.
  Induced field listed along cartesian directions for each BDIR
 ------------------------------------------------------------------------------------------
                 EXCLUDING G=0 CONTRIBUTION              INCLUDING G=0 CONTRIBUTION
 ------------------------------------------------------------------------------------------
  ion  BDIR            X           Y           Z                X           Y           Z
          (   iso_shield        span        skew ) (   iso_shield        span        skew )
 ------------------------------------------------------------------------------------------
    1     1     365.8874     15.8425      0.0000         372.9949     15.8425      0.0000
          2      15.8425    365.8874     -0.0000          15.8425    372.9949     -0.0000
          3       0.0000      0.0000    363.6696           0.0000      0.0000    370.8514
          (     365.1481     31.6851      0.1400 ) (     372.2804     31.6851      0.1353 )
    2     1     365.8874    -15.8425     -0.0000         372.9949    -15.8425     -0.0000
          2     -15.8425    365.8874      0.0000         -15.8425    372.9949      0.0000
          3       0.0000      0.0000    363.6696           0.0000      0.0000    370.8514
          (     365.1481     31.6851      0.1400 ) (     372.2804     31.6851      0.1353 )
    3     1     365.8874     15.8425      0.0000         372.9949     15.8425      0.0000
          2      15.8425    365.8874     -0.0000          15.8425    372.9949     -0.0000
          3       0.0000      0.0000    363.6696           0.0000      0.0000    370.8514
          (     365.1481     31.6851      0.1400 ) (     372.2804     31.6851      0.1353 )
    4     1     365.8874    -15.8425     -0.0000         372.9949    -15.8425     -0.0000
          2     -15.8425    365.8874      0.0000         -15.8425    372.9949      0.0000
          3       0.0000      0.0000    363.6696           0.0000      0.0000    370.8514
          (     365.1481     31.6851      0.1400 ) (     372.2804     31.6851      0.1353 )
    5     1     562.7673     -4.2447      0.0000         569.8749     -4.2447      0.0000
          2      -4.2447    562.7673      0.0000          -4.2447    569.8749      0.0000
          3       0.0000      0.0000    571.9604           0.0000      0.0000    579.1423
          (     565.8317     13.4378     -0.2635 ) (     572.9640     13.5121     -0.2566 )
    6     1     562.7673      4.2447      0.0000         569.8749      4.2447      0.0000
          2       4.2447    562.7673      0.0000           4.2447    569.8749      0.0000
          3       0.0000      0.0000    571.9604           0.0000      0.0000    579.1423
          (     565.8317     13.4378     -0.2635 ) (     572.9640     13.5121     -0.2566 )
```

The susceptibility's mean is -35.5. For a cell of 63.9 Å³ that is -0.922×10⁻⁶ by volume, so the sample's own field adds −(8π/3) × (-0.922) = 7.73 ppm. Atom 1's tensor without that term has the diagonal 365.89, 365.89, 363.67, whose mean is 365.15. With the term, and averaged over like atoms, F1 has 372.87 ppm. Like atoms differ by at most 0.00 ppm before they are averaged.

| Site | σ₁₁ | σ₂₂ | σ₃₃ | Isotropic |
| --- | --- | --- | --- | --- |
| F1 | 357.8 | 371.4 | 389.4 | 372.9 |
| Mg1 | 566.2 | 574.7 | 579.7 | 573.6 |

| Site | Atoms | Isotropic shielding (ppm) | Span (ppm) | Skew |
| --- | --- | --- | --- | --- |
| F1 | 4 | 372.8 ± 0.1 | 31.7 ± <0.1 | +0.13 |
| Mg1 | 2 | 573.5 ± <0.1 | 13.6 ± 0.1 | -0.25 |

### SnO2, a competing phase

Within 0.02 Å its space group is P42/mnm, and its cell of 6 atoms has these vectors in Å, which fix x, y and z: a₁ = (0.0000, 0.0000, 3.2004); a₂ = (4.7469, 0.0000, 0.0000); a₃ = (0.0000, 4.7469, 0.0000). Each atom's number in VASP's tables for this cell (a supercell has its own), its site and its fractional coordinates are:

```
  1 O1    0.50000 0.19420 0.80580
  2 O1    0.50000 0.80580 0.19420
  3 O1    0.00000 0.30580 0.30580
  4 O1    0.00000 0.69420 0.69420
  5 Sn1   0.50000 0.50000 0.50000
  6 Sn1   0.00000 0.00000 0.00000
```

| Site | Atoms in the cell | Neighbours (within 1.2 times either atom's nearest, as they are or scaled by covalent radii, with no atom but hydrogen between; a cation among anions lists only those) |
| --- | --- | --- |
| O1 | 4 | 3 Sn at 2.05–2.06 Å |
| Sn1 | 2 | 6 O at 2.05–2.06 Å |

The main mesh makes the crystal repeat after at least 47.5 Å, with 1500 k-points. On it r²SCAN-L's least direct gap is 1.66 eV. VASP's susceptibility, in 10⁻⁶ cm³ per mole of cells, and its tensors, in ppm, are:

```
Approximate magnetic susceptibility, vGv (10^-6 cm^3/mole)
     1        -50.304656          0.000000          0.000000
     2          0.000000        -50.304656          0.000000
     3          0.000000          0.000000        -50.660452

CSA tensor (J. Mason, Solid State Nucl. Magn. Reson. 2, 285 (1993))
  for chemical shielding  (including the isotropic core contribution)
  BDIR labels direction of applied magnetic field (i.e. B0)
  For BDIR==1, B0 along x-axis, etc.
  Induced field listed along cartesian directions for each BDIR
 ------------------------------------------------------------------------------------------
                 EXCLUDING G=0 CONTRIBUTION              INCLUDING G=0 CONTRIBUTION
 ------------------------------------------------------------------------------------------
  ion  BDIR            X           Y           Z                X           Y           Z
          (   iso_shield        span        skew ) (   iso_shield        span        skew )
 ------------------------------------------------------------------------------------------
    1     1     129.0619    -44.5341      0.0000         140.6489    -44.5341      0.0000
          2     -44.5341    129.0619     -0.0000         -44.5341    140.6489     -0.0000
          3       0.0000     -0.0000    144.9468           0.0000     -0.0000    156.4839
          (     134.3569     89.0682     -0.3567 ) (     145.9273     89.0682     -0.3556 )
    2     1     129.0619    -44.5341      0.0000         140.6489    -44.5341      0.0000
          2     -44.5341    129.0619     -0.0000         -44.5341    140.6489     -0.0000
          3       0.0000     -0.0000    144.9468           0.0000     -0.0000    156.4839
          (     134.3569     89.0682     -0.3567 ) (     145.9273     89.0682     -0.3556 )
    3     1     129.0619     44.5341      0.0000         140.6489     44.5341      0.0000
          2      44.5341    129.0619      0.0000          44.5341    140.6489      0.0000
          3      -0.0000      0.0000    144.9468          -0.0000      0.0000    156.4839
          (     134.3569     89.0682     -0.3567 ) (     145.9273     89.0682     -0.3556 )
    4     1     129.0619     44.5341      0.0000         140.6489     44.5341      0.0000
          2      44.5341    129.0619      0.0000          44.5341    140.6489      0.0000
          3      -0.0000      0.0000    144.9468          -0.0000      0.0000    156.4839
          (     134.3569     89.0682     -0.3567 ) (     145.9273     89.0682     -0.3556 )
    5     1    3244.1839     -6.3959      0.0000        3255.7710     -6.3959      0.0000
          2      -6.3959   3244.1839      0.0000          -6.3959   3255.7710      0.0000
          3       0.0000      0.0000   3345.3210           0.0000      0.0000   3356.8581
          (    3277.8963    107.5330      0.7621 ) (    3289.4667    107.4829      0.7620 )
    6     1    3244.1839      6.3959      0.0000        3255.7710      6.3959      0.0000
          2       6.3959   3244.1839      0.0000           6.3959   3255.7710      0.0000
          3       0.0000      0.0000   3345.3210           0.0000      0.0000   3356.8581
          (    3277.8963    107.5330      0.7621 ) (    3289.4667    107.4829      0.7620 )
```

The susceptibility's mean is -50.4. For a cell of 72.1 Å³ that is -1.161×10⁻⁶ by volume, so the sample's own field adds −(8π/3) × (-1.161) = 9.73 ppm. Atom 1's tensor without that term has the diagonal 129.06, 129.06, 144.95, whose mean is 134.36. With the term, and averaged over like atoms, O1 has 144.08 ppm. Like atoms differ by at most 0.00 ppm before they are averaged.

| Site | σ₁₁ | σ₂₂ | σ₃₃ | Isotropic |
| --- | --- | --- | --- | --- |
| O1 | 94.2 | 154.7 | 183.3 | 144.1 |
| Sn1 | 3247.5 | 3260.3 | 3355.1 | 3287.6 |

The coarser mesh makes the crystal repeat after at least 33.2 Å, with 539 k-points. On it r²SCAN-L's least direct gap is 1.87 eV. VASP's susceptibility, in 10⁻⁶ cm³ per mole of cells, and its tensors, in ppm, are:

```
Approximate magnetic susceptibility, vGv (10^-6 cm^3/mole)
     1        -48.815343          0.000000          0.000000
     2          0.000000        -48.815343          0.000000
     3          0.000000          0.000000        -50.282690

CSA tensor (J. Mason, Solid State Nucl. Magn. Reson. 2, 285 (1993))
  for chemical shielding  (including the isotropic core contribution)
  BDIR labels direction of applied magnetic field (i.e. B0)
  For BDIR==1, B0 along x-axis, etc.
  Induced field listed along cartesian directions for each BDIR
 ------------------------------------------------------------------------------------------
                 EXCLUDING G=0 CONTRIBUTION              INCLUDING G=0 CONTRIBUTION
 ------------------------------------------------------------------------------------------
  ion  BDIR            X           Y           Z                X           Y           Z
          (   iso_shield        span        skew ) (   iso_shield        span        skew )
 ------------------------------------------------------------------------------------------
    1     1     129.5887    -44.5616      0.0000         140.9787    -44.5616      0.0000
          2     -44.5616    129.5887     -0.0000         -44.5616    140.9787     -0.0000
          3      -0.0000      0.0000    145.7486          -0.0000      0.0000    157.3105
          (     134.9754     89.1231     -0.3626 ) (     146.4226     89.1231     -0.3665 )
    2     1     129.5887    -44.5616      0.0000         140.9787    -44.5616      0.0000
          2     -44.5616    129.5887     -0.0000         -44.5616    140.9787     -0.0000
          3      -0.0000      0.0000    145.7486          -0.0000      0.0000    157.3105
          (     134.9754     89.1231     -0.3626 ) (     146.4226     89.1231     -0.3665 )
    3     1     129.5887     44.5616      0.0000         140.9787     44.5616      0.0000
          2      44.5616    129.5887      0.0000          44.5616    140.9787      0.0000
          3       0.0000     -0.0000    145.7486           0.0000     -0.0000    157.3105
          (     134.9754     89.1231     -0.3626 ) (     146.4226     89.1231     -0.3665 )
    4     1     129.5887     44.5616      0.0000         140.9787     44.5616      0.0000
          2      44.5616    129.5887      0.0000          44.5616    140.9787      0.0000
          3       0.0000     -0.0000    145.7486           0.0000     -0.0000    157.3105
          (     134.9754     89.1231     -0.3626 ) (     146.4226     89.1231     -0.3665 )
    5     1    3244.4013     -6.3250      0.0000        3255.7912     -6.3250      0.0000
          2      -6.3250   3244.4013      0.0000          -6.3250   3255.7912      0.0000
          3       0.0000      0.0000   3345.4480           0.0000      0.0000   3357.0098
          (    3278.0835    107.3717      0.7644 ) (    3289.5308    107.5435      0.7647 )
    6     1    3244.4013      6.3250      0.0000        3255.7912      6.3250      0.0000
          2       6.3250   3244.4013      0.0000           6.3250   3255.7912      0.0000
          3       0.0000      0.0000   3345.4480           0.0000      0.0000   3357.0098
          (    3278.0835    107.3717      0.7644 ) (    3289.5308    107.5435      0.7647 )
```

The susceptibility's mean is -49.3. For a cell of 72.1 Å³ that is -1.135×10⁻⁶ by volume, so the sample's own field adds −(8π/3) × (-1.135) = 9.51 ppm. Atom 1's tensor without that term has the diagonal 129.59, 129.59, 145.75, whose mean is 134.98. With the term, and averaged over like atoms, O1 has 144.49 ppm. Like atoms differ by at most 0.00 ppm before they are averaged.

| Site | σ₁₁ | σ₂₂ | σ₃₃ | Isotropic |
| --- | --- | --- | --- | --- |
| O1 | 94.4 | 155.4 | 183.6 | 144.5 |
| Sn1 | 3247.5 | 3260.1 | 3355.1 | 3287.6 |

| Site | Atoms | Isotropic shielding (ppm) | Span (ppm) | Skew |
| --- | --- | --- | --- | --- |
| O1 | 4 | 144.1 ± 0.4 | 89.1 ± 0.1 | -0.36 |
| Sn1 | 2 | 3287.6 ± <0.1 | 107.6 ± 0.1 | +0.76 |

### SnF2, a competing phase

Within 0.02 Å its space group is C2/c, and its cell of 24 atoms has these vectors in Å, which fix x, y and z: a₁ = (0.0000, -4.7259, 0.0000); a₂ = (-6.5431, 2.3629, 0.0000); a₃ = (-2.1392, 2.3629, -12.9101). Each atom's number in VASP's tables for this cell (a supercell has its own), its site and its fractional coordinates are:

```
  1 F1    0.84550 0.97875 0.07830
  2 F1    0.78846 0.52126 0.42170
  3 F1    0.15450 0.02126 0.92170
  4 F1    0.21154 0.47875 0.57830
  5 F2    0.15820 0.18699 0.45523
  6 F2    0.51598 0.31302 0.04477
  7 F2    0.84180 0.81302 0.54477
  8 F2    0.48402 0.68699 0.95523
  9 F3    0.48552 0.78183 0.69102
 10 F3    0.01267 0.71818 0.80898
 11 F3    0.51448 0.21818 0.30898
 12 F3    0.98733 0.28183 0.19102
 13 F4    0.39127 0.40662 0.81952
 14 F4    0.16513 0.09338 0.68048
 15 F4    0.60873 0.59338 0.18048
 16 F4    0.83487 0.90662 0.31952
 17 Sn1   0.34452 0.45456 0.31345
 18 Sn1   0.57650 0.04544 0.18655
 19 Sn1   0.65548 0.54544 0.68655
 20 Sn1   0.42350 0.95456 0.81345
 21 Sn2   0.13571 0.81307 0.44316
 22 Sn2   0.87948 0.68693 0.05684
 23 Sn2   0.86429 0.18693 0.55684
 24 Sn2   0.12052 0.31307 0.94316
```

| Site | Atoms in the cell | Neighbours (within 1.2 times either atom's nearest, as they are or scaled by covalent radii, with no atom but hydrogen between; a cation among anions lists only those) |
| --- | --- | --- |
| F1 | 4 | 2 Sn at 2.17–2.29 Å |
| F2 | 4 | 2 Sn at 2.10–2.41 Å |
| F3 | 4 | 2 Sn at 2.08–2.33 Å |
| F4 | 4 | 2 Sn at 2.12–2.20 Å |
| Sn1 | 4 | 5 F at 2.08–2.41 Å |
| Sn2 | 4 | 3 F at 2.10–2.17 Å |

The main mesh makes the crystal repeat after at least 26.2 Å, with 48 k-points. On it r²SCAN-L's least direct gap is 3.46 eV. VASP's susceptibility, in 10⁻⁶ cm³ per mole of cells, and its tensors, in ppm, are:

```
Approximate magnetic susceptibility, vGv (10^-6 cm^3/mole)
     1       -180.791246          0.000000          4.949337
     2          0.000000       -171.912034          0.000000
     3          4.825619          0.000000       -169.861665

CSA tensor (J. Mason, Solid State Nucl. Magn. Reson. 2, 285 (1993))
  for chemical shielding  (including the isotropic core contribution)
  BDIR labels direction of applied magnetic field (i.e. B0)
  For BDIR==1, B0 along x-axis, etc.
  Induced field listed along cartesian directions for each BDIR
 ------------------------------------------------------------------------------------------
                 EXCLUDING G=0 CONTRIBUTION              INCLUDING G=0 CONTRIBUTION
 ------------------------------------------------------------------------------------------
  ion  BDIR            X           Y           Z                X           Y           Z
          (   iso_shield        span        skew ) (   iso_shield        span        skew )
 ------------------------------------------------------------------------------------------
    1     1     197.8482    -53.4351     15.7718         205.5733    -53.4351     15.6008
          2     -51.6629    184.4726    -50.3461         -51.6629    191.9995    -50.3461
          3       9.5448    -51.4689    174.6819           9.3838    -51.4689    182.0593
          (     185.6676    148.8313      0.2450 ) (     193.2107    148.8720      0.2414 )
    2     1     197.8482     53.4351     15.7718         205.5733     53.4351     15.6008
          2      51.6629    184.4726     50.3461          51.6629    191.9995     50.3461
          3       9.5448     51.4689    174.6819           9.3838     51.4689    182.0593
          (     185.6676    148.8313      0.2450 ) (     193.2107    148.8720      0.2414 )
    3     1     197.8482    -53.4351     15.7718         205.5733    -53.4351     15.6008
          2     -51.6629    184.4726    -50.3461         -51.6629    191.9995    -50.3461
          3       9.5448    -51.4689    174.6819           9.3838    -51.4689    182.0593
          (     185.6676    148.8313      0.2450 ) (     193.2107    148.8720      0.2414 )
    4     1     197.8482     53.4351     15.7718         205.5733     53.4351     15.6008
          2      51.6629    184.4726     50.3461          51.6629    191.9995     50.3461
          3       9.5448     51.4689    174.6819           9.3838     51.4689    182.0593
          (     185.6676    148.8313      0.2450 ) (     193.2107    148.8720      0.2414 )
    5     1     175.0580    -11.7850    -21.9638         182.7831    -11.7850    -22.1347
          2      -1.3443    200.8328    -49.7107          -1.3443    208.3597    -49.7107
          3     -16.5544    -54.7687    186.0504         -16.7154    -54.7687    193.4278
          (     187.3137    114.7805      0.1231 ) (     194.8569    114.8790      0.1175 )
    6     1     175.0580     11.7850    -21.9638         182.7831     11.7850    -22.1347
          2       1.3443    200.8328     49.7107           1.3443    208.3597     49.7107
          3     -16.5544     54.7687    186.0504         -16.7154     54.7687    193.4278
          (     187.3137    114.7805      0.1231 ) (     194.8569    114.8790      0.1175 )
    7     1     175.0580    -11.7850    -21.9638         182.7831    -11.7850    -22.1347
          2      -1.3443    200.8328    -49.7107          -1.3443    208.3597    -49.7107
          3     -16.5544    -54.7687    186.0504         -16.7154    -54.7687    193.4278
          (     187.3137    114.7805      0.1231 ) (     194.8569    114.8790      0.1175 )
    8     1     175.0580     11.7850    -21.9638         182.7831     11.7850    -22.1347
          2       1.3443    200.8328     49.7107           1.3443    208.3597     49.7107
          3     -16.5544     54.7687    186.0504         -16.7154     54.7687    193.4278
          (     187.3137    114.7805      0.1231 ) (     194.8569    114.8790      0.1175 )
    9     1     227.7539    -75.2656     32.4797         235.4790    -75.2656     32.3088
          2     -65.3603    170.2921    -30.0608         -65.3603    177.8190    -30.0608
          3      38.4697    -26.1735    166.7570          38.3087    -26.1735    174.1344
          (     188.2676    168.6814      0.6661 ) (     195.8108    168.6639      0.6664 )
   10     1     227.7539     75.2656     32.4797         235.4790     75.2656     32.3088
          2      65.3603    170.2921     30.0608          65.3603    177.8190     30.0608
          3      38.4697     26.1735    166.7570          38.3087     26.1735    174.1344
          (     188.2676    168.6814      0.6661 ) (     195.8108    168.6639      0.6664 )
   11     1     227.7539    -75.2656     32.4797         235.4790    -75.2656     32.3088
          2     -65.3603    170.2921    -30.0608         -65.3603    177.8190    -30.0608
          3      38.4697    -26.1735    166.7570          38.3087    -26.1735    174.1344
          (     188.2676    168.6814      0.6661 ) (     195.8108    168.6639      0.6664 )
   12     1     227.7539     75.2656     32.4797         235.4790     75.2656     32.3088
          2      65.3603    170.2921     30.0608          65.3603    177.8190     30.0608
          3      38.4697     26.1735    166.7570          38.3087     26.1735    174.1344
          (     188.2676    168.6814      0.6661 ) (     195.8108    168.6639      0.6664 )
   13     1     148.4719     24.4680    -15.4926         156.1970     24.4680    -15.6636
          2      24.8034    225.6520    -94.2179          24.8034    233.1789    -94.2179
          3     -12.9471    -99.9372    239.9791         -13.1082    -99.9372    247.3565
          (     204.7010    203.5985      0.8147 ) (     212.2441    203.4634      0.8156 )
   14     1     148.4719    -24.4680    -15.4926         156.1970    -24.4680    -15.6636
          2     -24.8034    225.6520     94.2179         -24.8034    233.1789     94.2179
          3     -12.9471     99.9372    239.9791         -13.1082     99.9372    247.3565
          (     204.7010    203.5985      0.8147 ) (     212.2441    203.4634      0.8156 )
   15     1     148.4719     24.4680    -15.4926         156.1970     24.4680    -15.6636
          2      24.8034    225.6520    -94.2179          24.8034    233.1789    -94.2179
          3     -12.9471    -99.9372    239.9791         -13.1082    -99.9372    247.3565
          (     204.7010    203.5985      0.8147 ) (     212.2441    203.4634      0.8156 )
   16     1     148.4719    -24.4680    -15.4926         156.1970    -24.4680    -15.6636
          2     -24.8034    225.6520     94.2179         -24.8034    233.1789     94.2179
          3     -12.9471     99.9372    239.9791         -13.1082     99.9372    247.3565
          (     204.7010    203.5985      0.8147 ) (     212.2441    203.4634      0.8156 )
   17     1    3820.3755   -239.7189     19.4480        3828.1006   -239.7189     19.2770
          2    -238.7471   3894.7315    -30.2441        -238.7471   3902.2584    -30.2441
          3      32.5542    -62.2881   3647.4812          32.3931    -62.2881   3654.8586
          (    3787.5294    493.6933      0.8653 ) (    3795.0725    493.7458      0.8654 )
   18     1    3820.3755    239.7189     19.4480        3828.1006    239.7189     19.2770
          2     238.7471   3894.7315     30.2441         238.7471   3902.2584     30.2441
          3      32.5542     62.2881   3647.4812          32.3931     62.2881   3654.8586
          (    3787.5294    493.6933      0.8653 ) (    3795.0725    493.7458      0.8654 )
   19     1    3820.3755   -239.7189     19.4480        3828.1006   -239.7189     19.2770
          2    -238.7471   3894.7315    -30.2441        -238.7471   3902.2584    -30.2441
          3      32.5542    -62.2881   3647.4812          32.3931    -62.2881   3654.8586
          (    3787.5294    493.6933      0.8653 ) (    3795.0725    493.7458      0.8654 )
   20     1    3820.3755    239.7189     19.4480        3828.1006    239.7189     19.2770
          2     238.7471   3894.7315     30.2441         238.7471   3902.2584     30.2441
          3      32.5542     62.2881   3647.4812          32.3931     62.2881   3654.8586
          (    3787.5294    493.6933      0.8653 ) (    3795.0725    493.7458      0.8654 )
   21     1    3549.9544     85.6205     20.7327        3557.6795     85.6205     20.5617
          2     111.9362   4071.5488    -11.1344         111.9362   4079.0757    -11.1344
          3      19.4585    -19.5686   3603.9938          19.2974    -19.5686   3611.3712
          (    3741.8323    564.5039      0.6995 ) (    3749.3755    564.2596      0.7011 )
   22     1    3549.9544    -85.6205     20.7327        3557.6795    -85.6205     20.5617
          2    -111.9362   4071.5488     11.1344        -111.9362   4079.0757     11.1344
          3      19.4585     19.5686   3603.9938          19.2974     19.5686   3611.3712
          (    3741.8323    564.5039      0.6995 ) (    3749.3755    564.2596      0.7011 )
   23     1    3549.9544     85.6205     20.7327        3557.6795     85.6205     20.5617
          2     111.9362   4071.5488    -11.1344         111.9362   4079.0757    -11.1344
          3      19.4585    -19.5686   3603.9938          19.2974    -19.5686   3611.3712
          (    3741.8323    564.5039      0.6995 ) (    3749.3755    564.2596      0.7011 )
   24     1    3549.9544    -85.6205     20.7327        3557.6795    -85.6205     20.5617
          2    -111.9362   4071.5488     11.1344        -111.9362   4079.0757     11.1344
          3      19.4585     19.5686   3603.9938          19.2974     19.5686   3611.3712
          (    3741.8323    564.5039      0.6995 ) (    3749.3755    564.2596      0.7011 )
```

The susceptibility's mean is -174.2. For a cell of 399.2 Å³ that is -0.725×10⁻⁶ by volume, so the sample's own field adds −(8π/3) × (-0.725) = 6.07 ppm. Atom 1's tensor without that term has the diagonal 197.85, 184.47, 174.68, whose mean is 185.67. With the term, and averaged over like atoms, F1 has 191.74 ppm. Like atoms differ by at most 0.00 ppm before they are averaged.

| Site | σ₁₁ | σ₂₂ | σ₃₃ | Isotropic |
| --- | --- | --- | --- | --- |
| F1 | 123.3 | 179.8 | 272.2 | 191.7 |
| F2 | 138.2 | 188.9 | 253.0 | 193.4 |
| F3 | 128.7 | 156.9 | 297.4 | 194.3 |
| F4 | 136.7 | 155.5 | 340.1 | 210.8 |
| Sn1 | 3617.9 | 3651.2 | 4111.7 | 3793.6 |
| Sn2 | 3531.7 | 3616.1 | 4095.9 | 3747.9 |

The coarser mesh makes the crystal repeat after at least 23.6 Å, with 40 k-points. On it r²SCAN-L's least direct gap is 3.48 eV. VASP's susceptibility, in 10⁻⁶ cm³ per mole of cells, and its tensors, in ppm, are:

```
Approximate magnetic susceptibility, vGv (10^-6 cm^3/mole)
     1       -181.016247          0.000000          5.472297
     2          0.000000       -172.033119          0.000000
     3          4.510791          0.000000       -169.994660

CSA tensor (J. Mason, Solid State Nucl. Magn. Reson. 2, 285 (1993))
  for chemical shielding  (including the isotropic core contribution)
  BDIR labels direction of applied magnetic field (i.e. B0)
  For BDIR==1, B0 along x-axis, etc.
  Induced field listed along cartesian directions for each BDIR
 ------------------------------------------------------------------------------------------
                 EXCLUDING G=0 CONTRIBUTION              INCLUDING G=0 CONTRIBUTION
 ------------------------------------------------------------------------------------------
  ion  BDIR            X           Y           Z                X           Y           Z
          (   iso_shield        span        skew ) (   iso_shield        span        skew )
 ------------------------------------------------------------------------------------------
    1     1     197.7740    -53.4112     15.7958         205.5124    -53.4112     15.5978
          2     -51.6551    184.4496    -50.3566         -51.6551    191.9884    -50.3566
          3       9.5802    -51.4897    174.6091           9.4267    -51.4897    181.9950
          (     185.6109    148.8303      0.2457 ) (     193.1653    148.8707      0.2420 )
    2     1     197.7740     53.4112     15.7958         205.5124     53.4112     15.5978
          2      51.6551    184.4496     50.3566          51.6551    191.9884     50.3566
          3       9.5802     51.4897    174.6091           9.4267     51.4897    181.9950
          (     185.6109    148.8303      0.2457 ) (     193.1653    148.8707      0.2420 )
    3     1     197.7740    -53.4112     15.7958         205.5124    -53.4112     15.5978
          2     -51.6551    184.4496    -50.3566         -51.6551    191.9884    -50.3566
          3       9.5802    -51.4897    174.6091           9.4267    -51.4897    181.9950
          (     185.6109    148.8303      0.2457 ) (     193.1653    148.8707      0.2420 )
    4     1     197.7740     53.4112     15.7958         205.5124     53.4112     15.5978
          2      51.6551    184.4496     50.3566          51.6551    191.9884     50.3566
          3       9.5802     51.4897    174.6091           9.4267     51.4897    181.9950
          (     185.6109    148.8303      0.2457 ) (     193.1653    148.8707      0.2420 )
    5     1     174.9463    -11.7964    -21.9835         182.6847    -11.7964    -22.1815
          2      -1.3463    200.7787    -49.7303          -1.3463    208.3175    -49.7303
          3     -16.5480    -54.7915    186.0062         -16.7015    -54.7915    193.3920
          (     187.2437    114.8339      0.1238 ) (     194.7981    114.9394      0.1180 )
    6     1     174.9463     11.7964    -21.9835         182.6847     11.7964    -22.1815
          2       1.3463    200.7787     49.7303           1.3463    208.3175     49.7303
          3     -16.5480     54.7915    186.0062         -16.7015     54.7915    193.3920
          (     187.2437    114.8339      0.1238 ) (     194.7981    114.9394      0.1180 )
    7     1     174.9463    -11.7964    -21.9835         182.6847    -11.7964    -22.1815
          2      -1.3463    200.7787    -49.7303          -1.3463    208.3175    -49.7303
          3     -16.5480    -54.7915    186.0062         -16.7015    -54.7915    193.3920
          (     187.2437    114.8339      0.1238 ) (     194.7981    114.9394      0.1180 )
    8     1     174.9463     11.7964    -21.9835         182.6847     11.7964    -22.1815
          2       1.3463    200.7787     49.7303           1.3463    208.3175     49.7303
          3     -16.5480     54.7915    186.0062         -16.7015     54.7915    193.3920
          (     187.2437    114.8339      0.1238 ) (     194.7981    114.9394      0.1180 )
    9     1     227.7591    -75.2458     32.4652         235.4975    -75.2458     32.2672
          2     -65.3349    170.2848    -30.0703         -65.3349    177.8236    -30.0703
          3      38.4692    -26.1838    166.7731          38.3157    -26.1838    174.1590
          (     188.2723    168.6517      0.6660 ) (     195.8267    168.6305      0.6663 )
   10     1     227.7591     75.2458     32.4652         235.4975     75.2458     32.2672
          2      65.3349    170.2848     30.0703          65.3349    177.8236     30.0703
          3      38.4692     26.1838    166.7731          38.3157     26.1838    174.1590
          (     188.2723    168.6517      0.6660 ) (     195.8267    168.6305      0.6663 )
   11     1     227.7591    -75.2458     32.4652         235.4975    -75.2458     32.2672
          2     -65.3349    170.2848    -30.0703         -65.3349    177.8236    -30.0703
          3      38.4692    -26.1838    166.7731          38.3157    -26.1838    174.1590
          (     188.2723    168.6517      0.6660 ) (     195.8267    168.6305      0.6663 )
   12     1     227.7591     75.2458     32.4652         235.4975     75.2458     32.2672
          2      65.3349    170.2848     30.0703          65.3349    177.8236     30.0703
          3      38.4692     26.1838    166.7731          38.3157     26.1838    174.1590
          (     188.2723    168.6517      0.6660 ) (     195.8267    168.6305      0.6663 )
   13     1     148.4823     24.4386    -15.5080         156.2207     24.4386    -15.7060
          2      24.8037    225.6139    -94.2646          24.8037    233.1527    -94.2646
          3     -12.9534    -99.9839    239.9367         -13.1068    -99.9839    247.3225
          (     204.6776    203.6494      0.8146 ) (     212.2320    203.5109      0.8156 )
   14     1     148.4823    -24.4386    -15.5080         156.2207    -24.4386    -15.7060
          2     -24.8037    225.6139     94.2646         -24.8037    233.1527     94.2646
          3     -12.9534     99.9839    239.9367         -13.1068     99.9839    247.3225
          (     204.6776    203.6494      0.8146 ) (     212.2320    203.5109      0.8156 )
   15     1     148.4823     24.4386    -15.5080         156.2207     24.4386    -15.7060
          2      24.8037    225.6139    -94.2646          24.8037    233.1527    -94.2646
          3     -12.9534    -99.9839    239.9367         -13.1068    -99.9839    247.3225
          (     204.6776    203.6494      0.8146 ) (     212.2320    203.5109      0.8156 )
   16     1     148.4823    -24.4386    -15.5080         156.2207    -24.4386    -15.7060
          2     -24.8037    225.6139     94.2646         -24.8037    233.1527     94.2646
          3     -12.9534     99.9839    239.9367         -13.1068     99.9839    247.3225
          (     204.6776    203.6494      0.8146 ) (     212.2320    203.5109      0.8156 )
   17     1    3820.3108   -239.6864     19.4158        3828.0492   -239.6864     19.2178
          2    -238.6735   3894.8326    -30.2331        -238.6735   3902.3714    -30.2331
          3      32.4864    -62.3094   3647.4804          32.3330    -62.3094   3654.8663
          (    3787.5413    493.6335      0.8653 ) (    3795.0956    493.6897      0.8653 )
   18     1    3820.3108    239.6864     19.4158        3828.0492    239.6864     19.2178
          2     238.6735   3894.8326     30.2331         238.6735   3902.3714     30.2331
          3      32.4864     62.3094   3647.4804          32.3330     62.3094   3654.8663
          (    3787.5413    493.6335      0.8653 ) (    3795.0956    493.6897      0.8653 )
   19     1    3820.3108   -239.6864     19.4158        3828.0492   -239.6864     19.2178
          2    -238.6735   3894.8326    -30.2331        -238.6735   3902.3714    -30.2331
          3      32.4864    -62.3094   3647.4804          32.3330    -62.3094   3654.8663
          (    3787.5413    493.6335      0.8653 ) (    3795.0956    493.6897      0.8653 )
   20     1    3820.3108    239.6864     19.4158        3828.0492    239.6864     19.2178
          2     238.6735   3894.8326     30.2331         238.6735   3902.3714     30.2331
          3      32.4864     62.3094   3647.4804          32.3330     62.3094   3654.8663
          (    3787.5413    493.6335      0.8653 ) (    3795.0956    493.6897      0.8653 )
   21     1    3550.0347     85.5825     20.7263        3557.7731     85.5825     20.5283
          2     111.9135   4071.6121    -11.2008         111.9135   4079.1509    -11.2008
          3      19.5256    -19.6489   3603.9993          19.3721    -19.6489   3611.3851
          (    3741.8820    564.4990      0.6996 ) (    3749.4364    564.2487      0.7012 )
   22     1    3550.0347    -85.5825     20.7263        3557.7731    -85.5825     20.5283
          2    -111.9135   4071.6121     11.2008        -111.9135   4079.1509     11.2008
          3      19.5256     19.6489   3603.9993          19.3721     19.6489   3611.3851
          (    3741.8820    564.4990      0.6996 ) (    3749.4364    564.2487      0.7012 )
   23     1    3550.0347     85.5825     20.7263        3557.7731     85.5825     20.5283
          2     111.9135   4071.6121    -11.2008         111.9135   4079.1509    -11.2008
          3      19.5256    -19.6489   3603.9993          19.3721    -19.6489   3611.3851
          (    3741.8820    564.4990      0.6996 ) (    3749.4364    564.2487      0.7012 )
   24     1    3550.0347    -85.5825     20.7263        3557.7731    -85.5825     20.5283
          2    -111.9135   4071.6121     11.2008        -111.9135   4079.1509     11.2008
          3      19.5256     19.6489   3603.9993          19.3721     19.6489   3611.3851
          (    3741.8820    564.4990      0.6996 ) (    3749.4364    564.2487      0.7012 )
```

The susceptibility's mean is -174.3. For a cell of 399.2 Å³ that is -0.725×10⁻⁶ by volume, so the sample's own field adds −(8π/3) × (-0.725) = 6.08 ppm. Atom 1's tensor without that term has the diagonal 197.77, 184.45, 174.61, whose mean is 185.61. With the term, and averaged over like atoms, F1 has 191.69 ppm. Like atoms differ by at most 0.00 ppm before they are averaged.

| Site | σ₁₁ | σ₂₂ | σ₃₃ | Isotropic |
| --- | --- | --- | --- | --- |
| F1 | 123.2 | 179.7 | 272.1 | 191.7 |
| F2 | 138.1 | 188.8 | 253.0 | 193.3 |
| F3 | 128.7 | 156.9 | 297.4 | 194.3 |
| F4 | 136.6 | 155.5 | 340.2 | 210.8 |
| Sn1 | 3618.0 | 3651.2 | 4111.6 | 3793.6 |
| Sn2 | 3531.8 | 3616.1 | 4096.0 | 3748.0 |

| Site | Atoms | Isotropic shielding (ppm) | Span (ppm) | Skew |
| --- | --- | --- | --- | --- |
| F1 | 4 | 191.7 ± 0.1 | 148.9 ± <0.1 | +0.24 |
| F2 | 4 | 193.4 ± 0.1 | 114.9 ± 0.1 | +0.12 |
| F3 | 4 | 194.3 ± <0.1 | 168.7 ± <0.1 | +0.67 |
| F4 | 4 | 210.8 ± <0.1 | 203.5 ± <0.1 | +0.82 |
| Sn1 | 4 | 3793.6 ± <0.1 | 493.7 ± 0.1 | +0.87 |
| Sn2 | 4 | 3747.9 ± 0.1 | 564.2 ± <0.1 | +0.70 |

### Sn, a competing phase

It has no shieldings, since it has next to no gap in r²SCAN.

### Shifts

O's mean shielding in SnO2 is 144.1 ppm, so O1 has a shift of 144.1 − (173.2) = -29.1 ppm. The others follow in the same way.

| Element | Reference | Its mean shielding (ppm) |
| --- | --- | --- |
| O | SnO2 | 144.1 |
| F | ZnF2 | 363.5 |
| Mg | MgF2 | 573.5 |
| Zn | ZnF2 | 1852.8 |
| Sn | SnO2 | 3287.6 |

| Phase | Site | Reference | Shift (ppm) |
| --- | --- | --- | --- |
| F1-1 | O1 | SnO2 | -29.1 ± 3.5 |
| F1-1 | O2 | SnO2 | +107.1 ± 28.6 |
| F1-1 | O3 | SnO2 | +79.4 ± 86.0 |
| F1-1 | O4 | SnO2 | +83.5 ± 15.0 |
| F1-1 | F1 | ZnF2 | +70.4 ± 0.7 |
| F1-1 | F2 | ZnF2 | +59.7 ± 2.9 |
| F1-1 | F3 | ZnF2 | +33.8 ± 1.5 |
| F1-1 | F4 | ZnF2 | +83.2 ± 8.7 |
| F1-1 | F5 | ZnF2 | +11.7 ± 10.7 |
| F1-1 | F6 | ZnF2 | +8.4 ± 7.5 |
| F1-1 | F7 | ZnF2 | +16.4 ± 1.1 |
| F1-1 | F8 | ZnF2 | +15.1 ± 10.6 |
| F1-1 | F9 | ZnF2 | +95.7 ± 6.0 |
| F1-1 | F10 | ZnF2 | +99.3 ± 21.4 |
| F1-1 | F11 | ZnF2 | +25.3 ± 0.6 |
| F1-1 | F12 | ZnF2 | +31.9 ± 10.4 |
| F1-1 | F13 | ZnF2 | +29.0 ± 1.7 |
| F1-1 | F14 | ZnF2 | +113.6 ± 4.3 |
| F1-1 | F15 | ZnF2 | +18.9 ± 10.9 |
| F1-1 | F16 | ZnF2 | +128.2 ± 5.1 |
| F1-1 | F17 | ZnF2 | +101.1 ± 14.2 |
| F1-1 | F18 | ZnF2 | +96.5 ± 7.9 |
| F1-1 | F19 | ZnF2 | +80.4 ± 4.0 |
| F1-1 | F20 | ZnF2 | +83.0 ± 4.6 |
| F1-1 | F21 | ZnF2 | +135.7 ± 11.9 |
| F1-1 | F22 | ZnF2 | +75.7 ± 1.3 |
| F1-1 | F23 | ZnF2 | +125.1 ± 8.8 |
| F1-1 | F24 | ZnF2 | +135.0 ± 41.7 |
| F1-1 | F25 | ZnF2 | +157.9 ± 5.9 |
| F1-1 | F26 | ZnF2 | +39.1 ± 7.5 |
| F1-1 | F27 | ZnF2 | +32.8 ± 1.9 |
| F1-1 | F28 | ZnF2 | +40.3 ± 6.5 |
| MgF2 | F1 | ZnF2 | -9.2 ± 0.2 |
| SnF2 | F1 | ZnF2 | +171.8 ± 0.1 |
| SnF2 | F2 | ZnF2 | +170.2 ± 0.1 |
| SnF2 | F3 | ZnF2 | +169.2 ± 0.1 |
| SnF2 | F4 | ZnF2 | +152.8 ± 0.1 |
| F1-1 | Mg1 | MgF2 | +1.0 ± 0.1 |
| F1-1 | Mg2 | MgF2 | +4.3 ± 1.1 |
| F1-1 | Mg3 | MgF2 | +2.6 ± <0.1 |
| F1-1 | Mg4 | MgF2 | +2.4 ± 0.2 |
| F1-1 | Mg5 | MgF2 | +2.0 ± 0.2 |
| F1-1 | Zn1 | ZnF2 | -18.2 ± 1.7 |
| F1-1 | Zn2 | ZnF2 | +25.1 ± 2.1 |
| F1-1 | Zn3 | ZnF2 | +34.7 ± 1.2 |
| F1-1 | Zn4 | ZnF2 | +39.1 ± 4.6 |
| F1-1 | Zn5 | ZnF2 | +6.3 ± 0.5 |
| F1-1 | Zn6 | ZnF2 | +70.9 ± 5.5 |
| F1-1 | Zn7 | ZnF2 | +66.6 ± 1.2 |
| F1-1 | Zn8 | ZnF2 | +151.1 ± 2.8 |
| F1-1 | Sn1 | SnO2 | -537.7 ± 5.3 |
| F1-1 | Sn2 | SnO2 | -198.7 ± 15.4 |
| F1-1 | Sn3 | SnO2 | +45.2 ± 18.2 |
| F1-1 | Sn4 | SnO2 | -204.2 ± 7.8 |
| F1-1 | Sn5 | SnO2 | +209.6 ± 2.4 |
| SnF2 | Sn1 | SnO2 | -506.0 ± <0.1 |
| SnF2 | Sn2 | SnO2 | -460.3 ± 0.1 |

### Pictures

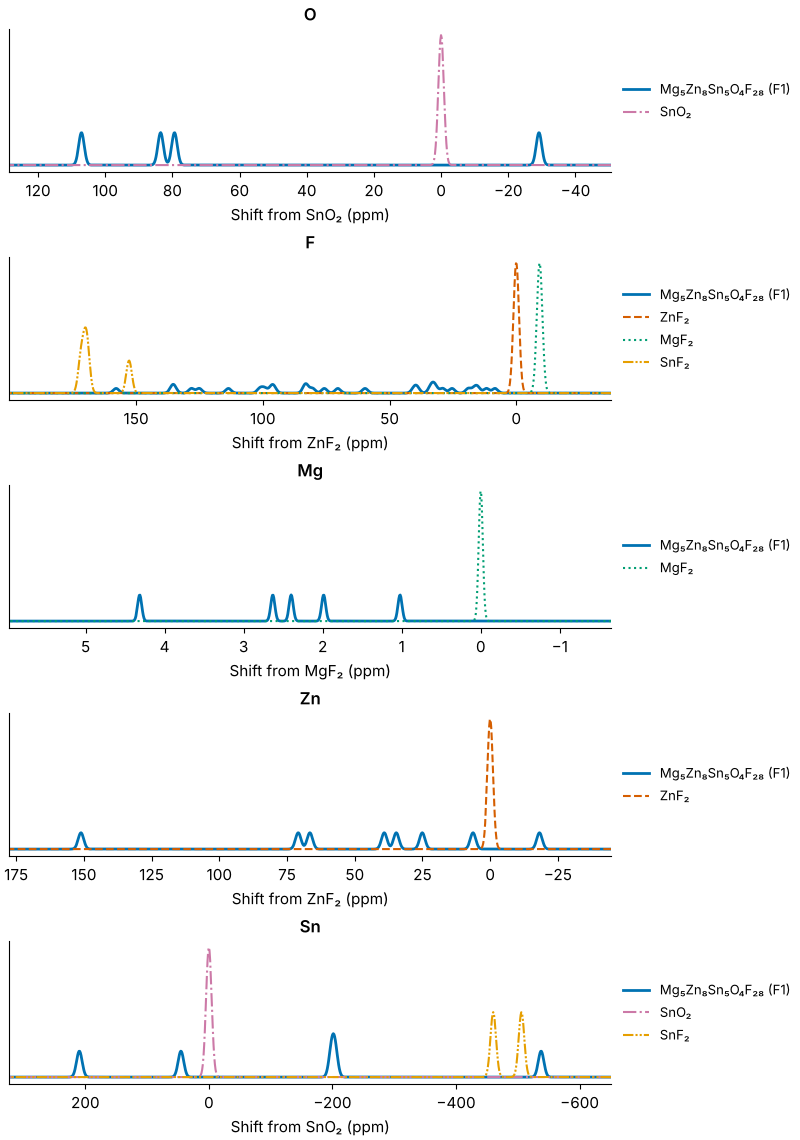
The isotropic NMR lines of Mg5Zn8Sn5O4F28 (F1) and of its competing phases, as fast spinning would leave them, in r²SCAN-L. Areas follow the numbers of atoms. The widths are only for drawing, and quadrupolar shifts and broadening are left out.

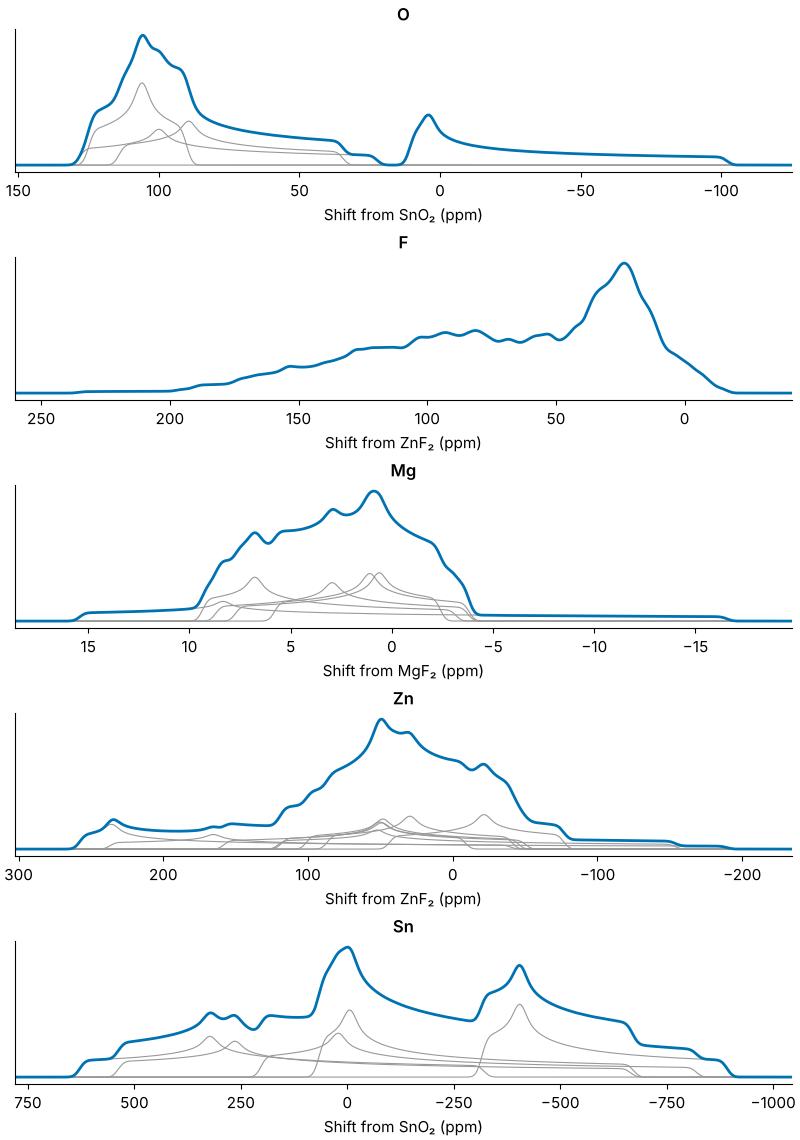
The lines of a powder of Mg5Zn8Sn5O4F28 (F1-1) at rest, from the shieldings' anisotropy alone. Thick lines are the sums, and thin ones single sites. Quadrupolar and dipolar broadening are left out.

### Wall times

Each is the whole time from the start to the converged result. Like runs can differ several times over from one machine to another.

```
VASP, r²SCAN-L, NMR shieldings, Mg5Zn8Sn5O4F28 (F1-1), 50 atoms, 600 eV, 8 k-points: 225.2 min on 16 virtual CPU cores (AMD EPYC)
VASP, r²SCAN-L, NMR shieldings, Mg5Zn8Sn5O4F28 (F1-1), 50 atoms, 600 eV, 2 k-points: 36.5 min on 16 virtual CPU cores (AMD EPYC)
VASP, r²SCAN-L, NMR shieldings, ZnF2, 6 atoms, 600 eV, 490 k-points: 4.3 min on 16 virtual CPU cores (AMD EPYC)
VASP, r²SCAN-L, NMR shieldings, ZnF2, 6 atoms, 600 eV, 175 k-points: 2.7 min on 16 virtual CPU cores (AMD EPYC)
VASP, r²SCAN-L, NMR shieldings, MgF2, 6 atoms, 600 eV, 288 k-points: 1.5 min on 16 virtual CPU cores (AMD EPYC)
VASP, r²SCAN-L, NMR shieldings, MgF2, 6 atoms, 600 eV, 96 k-points: 0.70 min on 16 virtual CPU cores (Intel(R) Xeon(R) Processor)
VASP, r²SCAN-L, NMR shieldings, SnO2, 6 atoms, 600 eV, 1500 k-points: 21.8 min on 16 virtual CPU cores (AMD EPYC)
VASP, r²SCAN-L, NMR shieldings, SnO2, 6 atoms, 600 eV, 539 k-points: 9.9 min on 16 virtual CPU cores (AMD EPYC)
VASP, r²SCAN-L, NMR shieldings, SnF2, 24 atoms, 600 eV, 48 k-points: 91.4 min on 16 virtual CPU cores (AMD EPYC)
VASP, r²SCAN-L, NMR shieldings, SnF2, 24 atoms, 600 eV, 40 k-points: 71.3 min on 16 virtual CPU cores (AMD EPYC)
```

## Core-level photoemission of Mg5Zn8Sn5O4F28, polymorph F1

A core electron's binding energy is the cost of taking it out, and has two parts. The first is the depth of its level in the ground state, which follows the electrostatic potential at the atom. The second is the energy that the other electrons gain as they screen the hole. The second's change between crystals can outweigh the first's, so both are calculated. What the hole adds to the depth is E(hole) − E(ground) + the level in that supercell + the images' correction, or in a metal less the Fermi level in place of that correction. Softer PAW files move the zero of all levels, so a supercell's level differs from that in the crystal's own cell.

The depths come from the crystal's own cell, in r²SCAN at a cutoff of 500 eV, on the structure that r²SCAN+rVV10 relaxed. They are repeated in LAK, a meta-GGA of another design, for an error bar. A level includes exchange and correlation, and feels the potential over its own shell, so its shifts differ from shell to shell, and from those of the electrostatic potential at the core. The holes are made one at a time in supercells, in the same functional at 450 eV with the atoms held, and with softer PAW files for the atoms that only screen. They are made on sites that are picked to differ in depth and in neighbours, and each other site takes the screening of the one that is most like it in both.

Every energy with a hole holds a constant of that atom's PAW file, so the sums below aren't binding energies, and only their differences between crystals or sites have meaning. Each crystal's energies are counted from its own valence top, or from its Fermi level if it has no gap. A spectrometer counts from the Fermi level, whose place in a gap depends on the sample, so a measurement would shift all of one insulator's lines together, and their spacings are the safer test. Spin–orbit partners, multiplets and satellites aren't calculated.

Ordering of polymorph F1: F1-1, P1, 50 atoms, standing for orderings with 100% of the polymorph's weight at 300 K. Taken as metals: Sn.

For reference, ZnF2, MgF2, SnO2, SnF2 and Sn are relaxed in the same way and put through the same calculation. They made up the lowest mixture of competing phases at 0 K in the learned potential of the structure search. DFT may favour another mixture, so a sample that split could hold other phases, with other spectra.

### Mg5Zn8Sn5O4F28, polymorph F1, ordering F1-1

Within 0.02 Å its space group is P1, and its cell of 50 atoms has these vectors in Å, which fix x, y and z: a₁ = (6.4601, -0.0168, -0.0113); a₂ = (0.9391, 9.9458, -0.0155); a₃ = (0.0792, 3.4514, 9.8983). Each atom's number in VASP's tables for this cell (a supercell has its own), its site and its fractional coordinates are:

(This output is printed above, under “Field gradients at the nuclei of Mg5Zn8Sn5O4F28, polymorph F1”.)

(This table is printed above, under “NMR shieldings of Mg5Zn8Sn5O4F28, polymorph F1”.)

The ground state in r²SCAN, on a 4×3×3 mesh, where the highest filled level is at 2.6507 and the lowest empty one at 5.9020 eV. Its core levels, by atom, are:

```
       N       E                     dE             d eps       ncg     rms          rms(c)
DAV:  14    -0.462167174516E+03   -0.95869E-05   -0.13415E-05  6920   0.504E-02
   1 F= -.46216717E+03 E0= -.46216717E+03  d E =-.704351E-16

the core state eigenenergies are
   1-  1s   -515.6306
   2-  1s   -515.5704
   3-  1s   -515.4707
   4-  1s   -515.3569
   5-  1s   -666.7475
   6-  1s   -666.9646
   7-  1s   -666.3642
   8-  1s   -667.1665
   9-  1s   -666.8115
  10-  1s   -666.9175
  11-  1s   -666.6582
  12-  1s   -666.9232
  13-  1s   -667.0784
  14-  1s   -667.5604
  15-  1s   -666.5673
  16-  1s   -666.3329
  17-  1s   -667.1141
  18-  1s   -667.0207
  19-  1s   -666.6193
  20-  1s   -667.2961
  21-  1s   -666.7145
  22-  1s   -666.9093
  23-  1s   -666.8944
  24-  1s   -667.4055
  25-  1s   -666.9282
  26-  1s   -666.8879
  27-  1s   -667.1177
  28-  1s   -666.9824
  29-  1s   -666.7628
  30-  1s   -666.9627
  31-  1s   -666.8786
  32-  1s   -666.9421
  33-  1s  -1273.1933  2s    -77.4710  2p    -43.5962
  34-  1s  -1272.9900  2s    -77.3157  2p    -43.4412
  35-  1s  -1273.1079  2s    -77.4281  2p    -43.5536
  36-  1s  -1273.4120  2s    -77.7000  2p    -43.8252
  37-  1s  -1273.0682  2s    -77.3632  2p    -43.4885
  38-  1s  -9580.4302  2s  -1170.4523  2p  -1017.3667  3s   -129.7480  3p    -83.1718
  39-  1s  -9580.3818  2s  -1170.4185  2p  -1017.3334  3s   -129.6335  3p    -83.0524
  40-  1s  -9580.4242  2s  -1170.4643  2p  -1017.3780  3s   -129.7201  3p    -83.1417
  41-  1s  -9580.7527  2s  -1170.7913  2p  -1017.7053  3s   -130.0373  3p    -83.4583
  42-  1s  -9580.7709  2s  -1170.8018  2p  -1017.7162  3s   -130.0581  3p    -83.4791
  43-  1s  -9580.6670  2s  -1170.7198  2p  -1017.6342  3s   -129.8930  3p    -83.3092
  44-  1s  -9580.2919  2s  -1170.3370  2p  -1017.2503  3s   -129.5891  3p    -83.0106
  45-  1s  -9580.6266  2s  -1170.6999  2p  -1017.6133  3s   -129.8341  3p    -83.2477
  46-  1s -29117.7928  2s  -4414.4735  2p  -3968.2857  3s   -856.6741  3p   -709.6498
       3d   -483.3794  4s   -133.9379  4p    -89.0318
  47-  1s -29117.8232  2s  -4414.5161  2p  -3968.3276  3s   -856.7171  3p   -709.6929
       3d   -483.4231  4s   -133.9764  4p    -89.0694
  48-  1s -29117.2218  2s  -4413.9119  2p  -3967.7234  3s   -856.1125  3p   -709.0883
       3d   -482.8186  4s   -133.3683  4p    -88.4600
  49-  1s -29117.5484  2s  -4414.2424  2p  -3968.0537  3s   -856.4462  3p   -709.4219
       3d   -483.1519  4s   -133.7105  4p    -88.8041
  50-  1s -29117.0464  2s  -4413.7463  2p  -3967.5567  3s   -855.9539  3p   -708.9297
       3d   -482.6598  4s   -133.2176  4p    -88.3093
```

The ground state in LAK, on a 4×3×3 mesh, where the highest filled level is at 2.8871 and the lowest empty one at 6.1116 eV. Its core levels, by atom, are:

```
       N       E                     dE             d eps       ncg     rms          rms(c)
DAV:  12     0.535524378277E+02    0.28201E-06   -0.64314E-05 10032   0.914E-02
   1 F= 0.53552438E+02 E0= 0.53552438E+02  d E =-.456727E-20

the core state eigenenergies are
   1-  1s   -516.0691
   2-  1s   -515.9906
   3-  1s   -515.8780
   4-  1s   -515.7833
   5-  1s   -667.5951
   6-  1s   -667.8101
   7-  1s   -667.2311
   8-  1s   -668.0110
   9-  1s   -667.7052
  10-  1s   -667.7952
  11-  1s   -667.5458
  12-  1s   -667.7877
  13-  1s   -667.9228
  14-  1s   -668.4092
  15-  1s   -667.4483
  16-  1s   -667.2569
  17-  1s   -667.9880
  18-  1s   -667.8343
  19-  1s   -667.5097
  20-  1s   -668.1268
  21-  1s   -667.5511
  22-  1s   -667.7295
  23-  1s   -667.7667
  24-  1s   -668.2390
  25-  1s   -667.7906
  26-  1s   -667.7246
  27-  1s   -667.9728
  28-  1s   -667.8113
  29-  1s   -667.6039
  30-  1s   -667.8294
  31-  1s   -667.7375
  32-  1s   -667.8264
  33-  1s  -1274.8992  2s    -79.0890  2p    -44.7788
  34-  1s  -1274.7117  2s    -78.9427  2p    -44.6338
  35-  1s  -1274.8343  2s    -79.0600  2p    -44.7509
  36-  1s  -1275.1415  2s    -79.3401  2p    -45.0299
  37-  1s  -1274.7919  2s    -78.9959  2p    -44.6862
  38-  1s  -9592.1974  2s  -1176.0434  2p  -1023.6737  3s   -132.3423  3p    -85.3961
  39-  1s  -9592.1015  2s  -1175.9619  2p  -1023.5930  3s   -132.1971  3p    -85.2467
  40-  1s  -9592.1496  2s  -1176.0143  2p  -1023.6438  3s   -132.2935  3p    -85.3460
  41-  1s  -9592.5004  2s  -1176.3636  2p  -1023.9935  3s   -132.6312  3p    -85.6828
  42-  1s  -9592.5322  2s  -1176.3881  2p  -1024.0183  3s   -132.6575  3p    -85.7084
  43-  1s  -9592.3990  2s  -1176.2763  2p  -1023.9069  3s   -132.4810  3p    -85.5282
  44-  1s  -9592.0298  2s  -1175.8991  2p  -1023.5283  3s   -132.1781  3p    -85.2306
  45-  1s  -9592.3040  2s  -1176.2012  2p  -1023.8310  3s   -132.3811  3p    -85.4258
  46-  1s -29139.7533  2s  -4426.5763  2p  -3981.4216  3s   -861.2856  3p   -714.3470
       3d   -488.5635  4s   -135.8876  4p    -90.8750
  47-  1s -29139.7641  2s  -4426.6020  2p  -3981.4464  3s   -861.3167  3p   -714.3782
       3d   -488.5947  4s   -135.9244  4p    -90.9121
  48-  1s -29139.1391  2s  -4425.9733  2p  -3980.8178  3s   -860.6868  3p   -713.7484
       3d   -487.9651  4s   -135.2925  4p    -90.2786
  49-  1s -29139.4782  2s  -4426.3192  2p  -3981.1632  3s   -861.0387  3p   -714.1001
       3d   -488.3163  4s   -135.6549  4p    -90.6432
  50-  1s -29138.9401  2s  -4425.7886  2p  -3980.6315  3s   -860.5177  3p   -713.5792
       3d   -487.7950  4s   -135.1505  4p    -90.1382
```

A level's depth is the highest filled level less its own energy:

| Site | Shell | Depth in r²SCAN (eV) | Depth in LAK (eV) |
| --- | --- | --- | --- |
| O1 | 1s | 518.281 | 518.956 |
| O2 | 1s | 518.221 | 518.878 |
| O3 | 1s | 518.121 | 518.765 |
| O4 | 1s | 518.008 | 518.670 |
| F1 | 1s | 669.398 | 670.482 |
| F2 | 1s | 669.615 | 670.697 |
| F3 | 1s | 669.015 | 670.118 |
| F4 | 1s | 669.817 | 670.898 |
| F5 | 1s | 669.462 | 670.592 |
| F6 | 1s | 669.568 | 670.682 |
| F7 | 1s | 669.309 | 670.433 |
| F8 | 1s | 669.574 | 670.675 |
| F9 | 1s | 669.729 | 670.810 |
| F10 | 1s | 670.211 | 671.296 |
| F11 | 1s | 669.218 | 670.335 |
| F12 | 1s | 668.984 | 670.144 |
| F13 | 1s | 669.765 | 670.875 |
| F14 | 1s | 669.671 | 670.721 |
| F15 | 1s | 669.270 | 670.397 |
| F16 | 1s | 669.947 | 671.014 |
| F17 | 1s | 669.365 | 670.438 |
| F18 | 1s | 669.560 | 670.617 |
| F19 | 1s | 669.545 | 670.654 |
| F20 | 1s | 670.056 | 671.126 |
| F21 | 1s | 669.579 | 670.678 |
| F22 | 1s | 669.539 | 670.612 |
| F23 | 1s | 669.768 | 670.860 |
| F24 | 1s | 669.633 | 670.698 |
| F25 | 1s | 669.413 | 670.491 |
| F26 | 1s | 669.613 | 670.716 |
| F27 | 1s | 669.529 | 670.625 |
| F28 | 1s | 669.593 | 670.714 |
| Mg1 | 2p | 46.247 | 47.666 |
| Mg2 | 2p | 46.092 | 47.521 |
| Mg3 | 2p | 46.204 | 47.638 |
| Mg4 | 2p | 46.476 | 47.917 |
| Mg5 | 2p | 46.139 | 47.573 |
| Zn1 | 2p | 1020.017 | 1026.561 |
| Zn2 | 2p | 1019.984 | 1026.480 |
| Zn3 | 2p | 1020.029 | 1026.531 |
| Zn4 | 2p | 1020.356 | 1026.881 |
| Zn5 | 2p | 1020.367 | 1026.905 |
| Zn6 | 2p | 1020.285 | 1026.794 |
| Zn7 | 2p | 1019.901 | 1026.415 |
| Zn8 | 2p | 1020.264 | 1026.718 |
| Sn1 | 3d | 486.030 | 491.451 |
| Sn2 | 3d | 486.074 | 491.482 |
| Sn3 | 3d | 485.469 | 490.852 |
| Sn4 | 3d | 485.803 | 491.203 |
| Sn5 | 3d | 485.310 | 490.682 |

Its holes are made in a supercell of 100 atoms, in which a hole's images lie at least 11.4 Å away. The electron leaves the cell, whose charge a uniform background cancels.

The charge's images are screened by the electrons' permittivity, which r²SCAN gives, for independent particles and at zero frequency, as:

```
  frequency dependent      REAL DIELECTRIC FUNCTION (independent particle, no local field effects) density-density
     E(ev)        X           Y           Z
  ------------------------------------------------
    0.000000    2.922747    2.950249    3.080950
```

Only the diagonal is shown and used.

With it, Ewald's sum for a point charge in this supercell gives 0.642 eV, which the images have taken off the hole's energy and is added back.

A hole in O1's 1s shell, on a 2×2×2 mesh. The settings with the hole are below, and then the last cycles without it and with it.

```
ENCUT = 450
LREAL = Auto
NBANDS = 361
ISMEAR = 0
SIGMA = 0.03
METAGGA = R2SCAN
ICORELEVEL = 2
CLNT = 1
CLN = 1
CLL = 0
CLZ = 1
NELECT = 692.0

       N       E                     dE             d eps       ncg     rms          rms(c)
DAV:   7    -0.924071593142E+03    0.28682E-05   -0.11491E-03  6330   0.138E-01    0.374E-02
DAV:   8    -0.924071657969E+03   -0.64828E-04   -0.16754E-04  3360   0.110E-01
   1 F= -.92407166E+03 E0= -.92407166E+03  d E =-.449200E-20
the core state eigenenergies are
   1-  1s   -516.9098

       N       E                     dE             d eps       ncg     rms          rms(c)
DAV:  14    -0.105261222240E+04    0.19822E-03   -0.44648E-04  5355   0.442E-01    0.696E-02
DAV:  15    -0.105261220690E+04    0.15505E-04   -0.97094E-04  7845   0.170E-01
   1 F= -.10526122E+04 E0= -.10526122E+04  d E =-.456395E-28
```

VASP's list of core levels for the supercell without the hole has it at -516.9098 eV. So the hole adds (-1052.612) − (-924.072) + (-516.910) + 0.642 = -644.808 eV to the level's depth.

A hole in O3's 1s shell, on a 2×2×2 mesh. The settings with the hole are below, and then the last cycles without it and with it.

```
ENCUT = 450
LREAL = Auto
NBANDS = 361
ISMEAR = 0
SIGMA = 0.03
METAGGA = R2SCAN
ICORELEVEL = 2
CLNT = 1
CLN = 1
CLL = 0
CLZ = 1
NELECT = 692.0

       N       E                     dE             d eps       ncg     rms          rms(c)
DAV:   7    -0.924074619825E+03    0.17913E-04   -0.11586E-03  6495   0.136E-01    0.392E-02
DAV:   8    -0.924074676336E+03   -0.56512E-04   -0.18095E-04  3405   0.108E-01
   1 F= -.92407468E+03 E0= -.92407468E+03  d E =-.558447E-20
the core state eigenenergies are
   1-  1s   -516.7547

       N       E                     dE             d eps       ncg     rms          rms(c)
DAV:  15    -0.105314213787E+04    0.14646E-03   -0.15981E-03  8790   0.340E-01    0.566E-02
DAV:  16    -0.105314215574E+04   -0.17869E-04   -0.51492E-04  5460   0.648E-02
   1 F= -.10531422E+04 E0= -.10531422E+04  d E =-.770435E-23
```

VASP's list of core levels for the supercell without the hole has it at -516.7547 eV. So the hole adds (-1053.142) − (-924.075) + (-516.755) + 0.642 = -645.180 eV to the level's depth.

A hole in O4's 1s shell, on a 2×2×2 mesh. The settings with the hole are below, and then the last cycles without it and with it.

```
ENCUT = 450
LREAL = Auto
NBANDS = 361
ISMEAR = 0
SIGMA = 0.03
METAGGA = R2SCAN
ICORELEVEL = 2
CLNT = 1
CLN = 1
CLL = 0
CLZ = 1
NELECT = 692.0

       N       E                     dE             d eps       ncg     rms          rms(c)
DAV:   7    -0.924073215038E+03    0.11698E-04   -0.11750E-03  6555   0.138E-01    0.375E-02
DAV:   8    -0.924073278318E+03   -0.63280E-04   -0.17114E-04  3375   0.107E-01
   1 F= -.92407328E+03 E0= -.92407328E+03  d E =-.522995E-18
the core state eigenenergies are
   1-  1s   -516.6339

       N       E                     dE             d eps       ncg     rms          rms(c)
DAV:  15    -0.105307880714E+04    0.15742E-03   -0.32063E-03 10785   0.449E-01    0.859E-02
DAV:  16    -0.105307888473E+04   -0.77587E-04   -0.96577E-04  6285   0.922E-02
   1 F= -.10530789E+04 E0= -.10530789E+04  d E =-.840268E-20
```

VASP's list of core levels for the supercell without the hole has it at -516.6339 eV. So the hole adds (-1053.079) − (-924.073) + (-516.634) + 0.642 = -644.998 eV to the level's depth.

A hole in F3's 1s shell, on a 2×2×2 mesh. The settings with the hole are below, and then the last cycles without it and with it.

```
ENCUT = 450
LREAL = Auto
NBANDS = 361
ISMEAR = 0
SIGMA = 0.03
METAGGA = R2SCAN
ICORELEVEL = 2
CLNT = 2
CLN = 1
CLL = 0
CLZ = 1
NELECT = 692.0

       N       E                     dE             d eps       ncg     rms          rms(c)
DAV:   7    -0.924061443610E+03   -0.14530E-04   -0.11738E-03  6450   0.138E-01    0.374E-02
DAV:   8    -0.924061507312E+03   -0.63702E-04   -0.16637E-04  3360   0.107E-01
   1 F= -.92406151E+03 E0= -.92406151E+03  d E =-.378294E-18
the core state eigenenergies are
   9-  1s   -667.7811

       N       E                     dE             d eps       ncg     rms          rms(c)
DAV:  13    -0.110189996359E+04    0.96469E-05   -0.22178E-03  8220   0.197E-01    0.581E-02
DAV:  14    -0.110190005577E+04   -0.92180E-04   -0.68699E-04  5760   0.108E-01
   1 F= -.11019001E+04 E0= -.11019001E+04  d E =-.449281E-36
```

VASP's list of core levels for the supercell without the hole has it at -667.7811 eV. So the hole adds (-1101.900) − (-924.062) + (-667.781) + 0.642 = -844.978 eV to the level's depth.

A hole in F10's 1s shell, on a 2×2×2 mesh. The settings with the hole are below, and then the last cycles without it and with it.

```
ENCUT = 450
LREAL = Auto
NBANDS = 361
ISMEAR = 0
SIGMA = 0.03
METAGGA = R2SCAN
ICORELEVEL = 2
CLNT = 2
CLN = 1
CLL = 0
CLZ = 1
NELECT = 692.0

       N       E                     dE             d eps       ncg     rms          rms(c)
DAV:   7    -0.924057179398E+03   -0.17094E-04   -0.11770E-03  6495   0.142E-01    0.371E-02
DAV:   8    -0.924057241218E+03   -0.61820E-04   -0.16659E-04  3360   0.106E-01
   1 F= -.92405724E+03 E0= -.92405724E+03  d E =-.294160E-20
the core state eigenenergies are
   9-  1s   -668.9800

       N       E                     dE             d eps       ncg     rms          rms(c)
DAV:  14    -0.110102371854E+04    0.23307E-03   -0.45675E-04  4695   0.253E-01    0.446E-02
DAV:  15    -0.110102373540E+04   -0.16860E-04   -0.90147E-04  8355   0.165E-01
   1 F= -.11010237E+04 E0= -.11010237E+04  d E =-.903592E-29
```

VASP's list of core levels for the supercell without the hole has it at -668.9800 eV. So the hole adds (-1101.024) − (-924.057) + (-668.980) + 0.642 = -845.305 eV to the level's depth.

A hole in F12's 1s shell, on a 2×2×2 mesh. The settings with the hole are below, and then the last cycles without it and with it.

```
ENCUT = 450
LREAL = Auto
NBANDS = 361
ISMEAR = 0
SIGMA = 0.03
METAGGA = R2SCAN
ICORELEVEL = 2
CLNT = 2
CLN = 1
CLL = 0
CLZ = 1
NELECT = 692.0

       N       E                     dE             d eps       ncg     rms          rms(c)
DAV:   7    -0.924061034375E+03   -0.19795E-04   -0.11591E-03  6615   0.140E-01    0.376E-02
DAV:   8    -0.924061095402E+03   -0.61027E-04   -0.16630E-04  3375   0.106E-01
   1 F= -.92406110E+03 E0= -.92406110E+03  d E =-.763355E-18
the core state eigenenergies are
   9-  1s   -667.7480

       N       E                     dE             d eps       ncg     rms          rms(c)
DAV:  14    -0.110166919681E+04   -0.97801E-04   -0.11466E-03  7380   0.102E-01    0.571E-02
DAV:  15    -0.110166920360E+04   -0.67930E-05   -0.13024E-04  3360   0.410E-02
   1 F= -.11016692E+04 E0= -.11016692E+04  d E =-.506728E-20
```

VASP's list of core levels for the supercell without the hole has it at -667.7480 eV. So the hole adds (-1101.669) − (-924.061) + (-667.748) + 0.642 = -844.714 eV to the level's depth.

A hole in F18's 1s shell, on a 2×2×2 mesh. The settings with the hole are below, and then the last cycles without it and with it.

```
ENCUT = 450
LREAL = Auto
NBANDS = 361
ISMEAR = 0
SIGMA = 0.03
METAGGA = R2SCAN
ICORELEVEL = 2
CLNT = 2
CLN = 1
CLL = 0
CLZ = 1
NELECT = 692.0

       N       E                     dE             d eps       ncg     rms          rms(c)
DAV:   7    -0.924051174624E+03   -0.19731E-04   -0.11998E-03  6225   0.137E-01    0.378E-02
DAV:   8    -0.924051261035E+03   -0.86411E-04   -0.17826E-04  3390   0.117E-01
   1 F= -.92405126E+03 E0= -.92405126E+03  d E =-.816204E-18
the core state eigenenergies are
   9-  1s   -668.3366

       N       E                     dE             d eps       ncg     rms          rms(c)
DAV:  14    -0.110181713208E+04   -0.58764E-05   -0.11946E-03  6420   0.960E-02    0.529E-02
DAV:  15    -0.110181708988E+04    0.42198E-04   -0.78234E-05  3660   0.859E-02
   1 F= -.11018171E+04 E0= -.11018171E+04  d E =-.486272E-14
```

VASP's list of core levels for the supercell without the hole has it at -668.3366 eV. So the hole adds (-1101.817) − (-924.051) + (-668.337) + 0.642 = -845.460 eV to the level's depth.

A hole in F20's 1s shell, on a 2×2×2 mesh. The settings with the hole are below, and then the last cycles without it and with it.

```
ENCUT = 450
LREAL = Auto
NBANDS = 361
ISMEAR = 0
SIGMA = 0.03
METAGGA = R2SCAN
ICORELEVEL = 2
CLNT = 2
CLN = 1
CLL = 0
CLZ = 1
NELECT = 692.0

       N       E                     dE             d eps       ncg     rms          rms(c)
DAV:   7    -0.924056469652E+03   -0.19006E-04   -0.11765E-03  6525   0.138E-01    0.379E-02
DAV:   8    -0.924056534985E+03   -0.65333E-04   -0.16668E-04  3360   0.108E-01
   1 F= -.92405653E+03 E0= -.92405653E+03  d E =-.521713E-20
the core state eigenenergies are
   9-  1s   -668.8224

       N       E                     dE             d eps       ncg     rms          rms(c)
DAV:  13    -0.110123076208E+04   -0.33650E-04   -0.23545E-03  7860   0.188E-01    0.704E-02
DAV:  14    -0.110123075930E+04    0.27774E-05   -0.54889E-04  5520   0.796E-02
   1 F= -.11012308E+04 E0= -.11012308E+04  d E =-.507798E-27
```

VASP's list of core levels for the supercell without the hole has it at -668.8224 eV. So the hole adds (-1101.231) − (-924.057) + (-668.822) + 0.642 = -845.355 eV to the level's depth.

A hole in F21's 1s shell, on a 2×2×2 mesh. The settings with the hole are below, and then the last cycles without it and with it.

```
ENCUT = 450
LREAL = Auto
NBANDS = 361
ISMEAR = 0
SIGMA = 0.03
METAGGA = R2SCAN
ICORELEVEL = 2
CLNT = 2
CLN = 1
CLL = 0
CLZ = 1
NELECT = 692.0

       N       E                     dE             d eps       ncg     rms          rms(c)
DAV:   7    -0.924061566437E+03   -0.20230E-04   -0.12098E-03  6705   0.140E-01    0.380E-02
DAV:   8    -0.924061631357E+03   -0.64920E-04   -0.16790E-04  3360   0.108E-01
   1 F= -.92406163E+03 E0= -.92406163E+03  d E =-.663629E-18
the core state eigenenergies are
   9-  1s   -668.3564

       N       E                     dE             d eps       ncg     rms          rms(c)
DAV:  12    -0.110163793168E+04    0.15379E-03   -0.27507E-03  8790   0.253E-01    0.702E-02
DAV:  13    -0.110163790259E+04    0.29091E-04   -0.59602E-04  6585   0.199E-01
   1 F= -.11016379E+04 E0= -.11016379E+04  d E =-.108533E-24
```

VASP's list of core levels for the supercell without the hole has it at -668.3564 eV. So the hole adds (-1101.638) − (-924.062) + (-668.356) + 0.642 = -845.291 eV to the level's depth.

A hole in F25's 1s shell, on a 2×2×2 mesh. The settings with the hole are below, and then the last cycles without it and with it.

```
ENCUT = 450
LREAL = Auto
NBANDS = 361
ISMEAR = 0
SIGMA = 0.03
METAGGA = R2SCAN
ICORELEVEL = 2
CLNT = 2
CLN = 1
CLL = 0
CLZ = 1
NELECT = 692.0

       N       E                     dE             d eps       ncg     rms          rms(c)
DAV:   7    -0.924058180622E+03   -0.15852E-04   -0.12004E-03  6630   0.136E-01    0.376E-02
DAV:   8    -0.924058248213E+03   -0.67591E-04   -0.16086E-04  3360   0.106E-01
   1 F= -.92405825E+03 E0= -.92405825E+03  d E =-.499446E-20
the core state eigenenergies are
   9-  1s   -668.1834

       N       E                     dE             d eps       ncg     rms          rms(c)
DAV:  13    -0.110215195277E+04   -0.12584E-03   -0.21352E-03  8400   0.189E-01    0.564E-02
DAV:  14    -0.110215198247E+04   -0.29698E-04   -0.58549E-04  5985   0.781E-02
   1 F= -.11021520E+04 E0= -.11021520E+04  d E =-.101864E-29
```

VASP's list of core levels for the supercell without the hole has it at -668.1834 eV. So the hole adds (-1102.152) − (-924.058) + (-668.183) + 0.642 = -845.635 eV to the level's depth.

A hole in F28's 1s shell, on a 2×2×2 mesh. The settings with the hole are below, and then the last cycles without it and with it.

```
ENCUT = 450
LREAL = Auto
NBANDS = 361
ISMEAR = 0
SIGMA = 0.03
METAGGA = R2SCAN
ICORELEVEL = 2
CLNT = 2
CLN = 1
CLL = 0
CLZ = 1
NELECT = 692.0

       N       E                     dE             d eps       ncg     rms          rms(c)
DAV:   7    -0.924055448413E+03   -0.16571E-04   -0.12992E-03  6720   0.143E-01    0.377E-02
DAV:   8    -0.924055517458E+03   -0.69045E-04   -0.17920E-04  3390   0.110E-01
   1 F= -.92405552E+03 E0= -.92405552E+03  d E =-.872973E-18
the core state eigenenergies are
   9-  1s   -668.3559

       N       E                     dE             d eps       ncg     rms          rms(c)
DAV:  13    -0.110112514057E+04   -0.60815E-04   -0.24172E-03  8745   0.234E-01    0.637E-02
DAV:  14    -0.110112519805E+04   -0.57475E-04   -0.64778E-04  5535   0.689E-02
   1 F= -.11011252E+04 E0= -.11011252E+04  d E =-.246292E-13
```

VASP's list of core levels for the supercell without the hole has it at -668.3559 eV. So the hole adds (-1101.125) − (-924.056) + (-668.356) + 0.642 = -844.784 eV to the level's depth.

A hole in Mg2's 2p shell, on a 2×2×2 mesh. The settings with the hole are below, and then the last cycles without it and with it.

```
ENCUT = 450
LREAL = Auto
NBANDS = 361
ISMEAR = 0
SIGMA = 0.03
METAGGA = R2SCAN
ICORELEVEL = 2
CLNT = 3
CLN = 2
CLL = 1
CLZ = 1
NELECT = 692.0

       N       E                     dE             d eps       ncg     rms          rms(c)
DAV:   8    -0.924101543429E+03   -0.12958E-03   -0.41344E-04  4672   0.133E-01    0.288E-02
DAV:   9    -0.924101488694E+03    0.54735E-04   -0.10483E-04  3208   0.669E-02
   1 F= -.92410149E+03 E0= -.92410149E+03  d E =-.109640E-17
the core state eigenenergies are
  65-  1s  -1274.1340  2s    -78.4619  2p    -44.5874

       N       E                     dE             d eps       ncg     rms          rms(c)
DAV:  37    -0.916312839043E+03    0.63209E-03   -0.21784E-02  5500   0.201E-01    0.288E-02
DAV:  38    -0.916312851552E+03   -0.12509E-04   -0.70097E-05  3624   0.129E-02
   1 F= -.91631285E+03 E0= -.91631285E+03  d E =-.103968E-17
```

VASP's list of core levels for the supercell without the hole has it at -44.5874 eV. So the hole adds (-916.313) − (-924.101) + (-44.587) + 0.642 = -36.157 eV to the level's depth.

A hole in Mg3's 2p shell, on a 2×2×2 mesh. The settings with the hole are below, and then the last cycles without it and with it.

```
ENCUT = 450
LREAL = Auto
NBANDS = 361
ISMEAR = 0
SIGMA = 0.03
METAGGA = R2SCAN
ICORELEVEL = 2
CLNT = 3
CLN = 2
CLL = 1
CLZ = 1
NELECT = 692.0

       N       E                     dE             d eps       ncg     rms          rms(c)
DAV:   8    -0.924101388699E+03   -0.13050E-03   -0.41608E-04  4672   0.133E-01    0.287E-02
DAV:   9    -0.924101332891E+03    0.55808E-04   -0.10319E-04  3200   0.669E-02
   1 F= -.92410133E+03 E0= -.92410133E+03  d E =-.129761E-18
the core state eigenenergies are
  65-  1s  -1274.2522  2s    -78.5748  2p    -44.7002

       N       E                     dE             d eps       ncg     rms          rms(c)
DAV:  28    -0.916160358364E+03   -0.47380E-03   -0.70345E-04  4004   0.327E-02    0.550E-02
DAV:  29    -0.916160261388E+03    0.96975E-04   -0.12726E-04  3576   0.177E-02
   1 F= -.91616026E+03 E0= -.91616026E+03  d E =-.178324E-20
```

VASP's list of core levels for the supercell without the hole has it at -44.7002 eV. So the hole adds (-916.160) − (-924.101) + (-44.700) + 0.642 = -36.117 eV to the level's depth.

A hole in Mg4's 2p shell, on a 2×2×2 mesh. The settings with the hole are below, and then the last cycles without it and with it.

```
ENCUT = 450
LREAL = Auto
NBANDS = 361
ISMEAR = 0
SIGMA = 0.03
METAGGA = R2SCAN
ICORELEVEL = 2
CLNT = 3
CLN = 2
CLL = 1
CLZ = 1
NELECT = 692.0

       N       E                     dE             d eps       ncg     rms          rms(c)
DAV:   8    -0.924099879772E+03   -0.12885E-03   -0.38895E-04  4416   0.132E-01    0.278E-02
DAV:   9    -0.924099828349E+03    0.51423E-04   -0.10661E-04  3200   0.674E-02
   1 F= -.92409983E+03 E0= -.92409983E+03  d E =-.375392E-19
the core state eigenenergies are
  65-  1s  -1274.5594  2s    -78.8493  2p    -44.9744

       N       E                     dE             d eps       ncg     rms          rms(c)
DAV:  21    -0.915910831930E+03    0.96153E-03   -0.91667E-03  5700   0.137E-01    0.258E-02
DAV:  22    -0.915910834537E+03   -0.26070E-05   -0.15511E-04  3776   0.277E-02
   1 F= -.91591083E+03 E0= -.91591083E+03  d E =-.634731E-14
```

VASP's list of core levels for the supercell without the hole has it at -44.9744 eV. So the hole adds (-915.911) − (-924.100) + (-44.974) + 0.642 = -36.143 eV to the level's depth.

A hole in Zn1's 2p shell, on a 2×2×2 mesh. The settings with the hole are below, and then the last cycles without it and with it.

```
ENCUT = 450
LREAL = Auto
NBANDS = 361
ISMEAR = 0
SIGMA = 0.03
METAGGA = R2SCAN
ICORELEVEL = 2
CLNT = 4
CLN = 2
CLL = 1
CLZ = 1
NELECT = 692.0

       N       E                     dE             d eps       ncg     rms          rms(c)
DAV:   9    -0.924119285700E+03    0.15144E-03   -0.16764E-04  3208   0.128E-01    0.248E-02
DAV:  10    -0.924119274296E+03    0.11404E-04   -0.13011E-04  3208   0.824E-02
   1 F= -.92411927E+03 E0= -.92411927E+03  d E =-.459487E-16
the core state eigenenergies are
  75-  1s  -9581.5800  2s  -1171.5958  2p  -1018.5118  3s   -130.8598  3p    -84.2830

       N       E                     dE             d eps       ncg     rms          rms(c)
DAV:  13    -0.123816932301E+04   -0.24345E-04   -0.23839E-03  9840   0.309E-01    0.793E-02
DAV:  14    -0.123816930239E+04    0.20621E-04   -0.95012E-04  5848   0.111E-01
   1 F= -.12381693E+04 E0= -.12381693E+04  d E =-.135275E-17
```

VASP's list of core levels for the supercell without the hole has it at -1018.5118 eV. So the hole adds (-1238.169) − (-924.119) + (-1018.512) + 0.642 = -1331.920 eV to the level's depth.

A hole in Zn2's 2p shell, on a 2×2×2 mesh. The settings with the hole are below, and then the last cycles without it and with it.

```
ENCUT = 450
LREAL = Auto
NBANDS = 361
ISMEAR = 0
SIGMA = 0.03
METAGGA = R2SCAN
ICORELEVEL = 2
CLNT = 4
CLN = 2
CLL = 1
CLZ = 1
NELECT = 692.0

       N       E                     dE             d eps       ncg     rms          rms(c)
DAV:   9    -0.924112937199E+03    0.18650E-03   -0.17829E-04  3212   0.940E-02    0.318E-02
DAV:  10    -0.924112924627E+03    0.12573E-04   -0.13438E-04  3256   0.837E-02
   1 F= -.92411292E+03 E0= -.92411292E+03  d E =-.521927E-26
the core state eigenenergies are
  75-  1s  -9581.5325  2s  -1171.5623  2p  -1018.4790  3s   -130.7439  3p    -84.1620

       N       E                     dE             d eps       ncg     rms          rms(c)
DAV:   9    -0.123851511188E+04   -0.26138E-02   -0.37405E-02  6184   0.604E-01    0.462E-01
DAV:  10    -0.123851504768E+04    0.64198E-04   -0.97305E-04  6344   0.121E-01
   1 F= -.12385150E+04 E0= -.12385150E+04  d E =-.154912E-28
```

VASP's list of core levels for the supercell without the hole has it at -1018.4790 eV. So the hole adds (-1238.515) − (-924.113) + (-1018.479) + 0.642 = -1332.239 eV to the level's depth.

A hole in Zn3's 2p shell, on a 2×2×2 mesh. The settings with the hole are below, and then the last cycles without it and with it.

```
ENCUT = 450
LREAL = Auto
NBANDS = 361
ISMEAR = 0
SIGMA = 0.03
METAGGA = R2SCAN
ICORELEVEL = 2
CLNT = 4
CLN = 2
CLL = 1
CLZ = 1
NELECT = 692.0

       N       E                     dE             d eps       ncg     rms          rms(c)
DAV:   8    -0.924118303559E+03   -0.16475E-03   -0.71529E-04  5768   0.188E-01    0.295E-02
DAV:   9    -0.924118215273E+03    0.88286E-04   -0.21572E-04  3280   0.100E-01
   1 F= -.92411822E+03 E0= -.92411822E+03  d E =-.389007E-26
the core state eigenenergies are
  75-  1s  -9581.5833  2s  -1171.6163  2p  -1018.5318  3s   -130.8356  3p    -84.2563

       N       E                     dE             d eps       ncg     rms          rms(c)
DAV:  15    -0.123843613747E+04   -0.62262E-04   -0.14212E-03  5920   0.126E-01    0.459E-02
DAV:  16    -0.123843611289E+04    0.24578E-04   -0.11154E-04  3248   0.440E-02
   1 F= -.12384361E+04 E0= -.12384361E+04  d E =-.432852E-21
```

VASP's list of core levels for the supercell without the hole has it at -1018.5318 eV. So the hole adds (-1238.436) − (-924.118) + (-1018.532) + 0.642 = -1332.208 eV to the level's depth.

A hole in Zn4's 2p shell, on a 2×2×2 mesh. The settings with the hole are below, and then the last cycles without it and with it.

```
ENCUT = 450
LREAL = Auto
NBANDS = 361
ISMEAR = 0
SIGMA = 0.03
METAGGA = R2SCAN
ICORELEVEL = 2
CLNT = 4
CLN = 2
CLL = 1
CLZ = 1
NELECT = 692.0

       N       E                     dE             d eps       ncg     rms          rms(c)
DAV:   9    -0.924116745034E+03    0.15416E-03   -0.21267E-04  3296   0.105E-01    0.271E-02
DAV:  10    -0.924116748237E+03   -0.32035E-05   -0.12554E-04  3224   0.977E-02
   1 F= -.92411675E+03 E0= -.92411675E+03  d E =-.763111E-25
the core state eigenenergies are
  75-  1s  -9581.8991  2s  -1171.9313  2p  -1018.8470  3s   -131.1460  3p    -84.5663

       N       E                     dE             d eps       ncg     rms          rms(c)
DAV:  13    -0.123802950246E+04   -0.10315E-03   -0.41347E-03  7824   0.329E-01    0.782E-02
DAV:  14    -0.123802943571E+04    0.66748E-04   -0.93532E-04  7696   0.125E-01
   1 F= -.12380294E+04 E0= -.12380294E+04  d E =-.380280E-20
```

VASP's list of core levels for the supercell without the hole has it at -1018.8470 eV. So the hole adds (-1238.029) − (-924.117) + (-1018.847) + 0.642 = -1332.118 eV to the level's depth.

A hole in Zn5's 2p shell, on a 2×2×2 mesh. The settings with the hole are below, and then the last cycles without it and with it.

```
ENCUT = 450
LREAL = Auto
NBANDS = 361
ISMEAR = 0
SIGMA = 0.03
METAGGA = R2SCAN
ICORELEVEL = 2
CLNT = 4
CLN = 2
CLL = 1
CLZ = 1
NELECT = 692.0

       N       E                     dE             d eps       ncg     rms          rms(c)
DAV:   9    -0.924118380208E+03    0.14006E-03   -0.16581E-04  3208   0.115E-01    0.226E-02
DAV:  10    -0.924118376137E+03    0.40701E-05   -0.10035E-04  3200   0.101E-01
   1 F= -.92411838E+03 E0= -.92411838E+03  d E =-.127523E-14
the core state eigenenergies are
  75-  1s  -9581.9197  2s  -1171.9444  2p  -1018.8604  3s   -131.1696  3p    -84.5900

       N       E                     dE             d eps       ncg     rms          rms(c)
DAV:  13    -0.123795013042E+04   -0.72078E-04   -0.27528E-03  6776   0.225E-01    0.821E-02
DAV:  14    -0.123795007006E+04    0.60361E-04   -0.27904E-04  4288   0.178E-01
   1 F= -.12379501E+04 E0= -.12379501E+04  d E =-.893662E-12
```

VASP's list of core levels for the supercell without the hole has it at -1018.8604 eV. So the hole adds (-1237.950) − (-924.118) + (-1018.860) + 0.642 = -1332.050 eV to the level's depth.

A hole in Zn7's 2p shell, on a 2×2×2 mesh. The settings with the hole are below, and then the last cycles without it and with it.

```
ENCUT = 450
LREAL = Auto
NBANDS = 361
ISMEAR = 0
SIGMA = 0.03
METAGGA = R2SCAN
ICORELEVEL = 2
CLNT = 4
CLN = 2
CLL = 1
CLZ = 1
NELECT = 692.0

       N       E                     dE             d eps       ncg     rms          rms(c)
DAV:   9    -0.924118207760E+03    0.23465E-03   -0.34934E-04  4244   0.129E-01    0.421E-02
DAV:  10    -0.924118200860E+03    0.68996E-05   -0.25450E-04  3728   0.770E-02
   1 F= -.92411820E+03 E0= -.92411820E+03  d E =-.109016E-16
the core state eigenenergies are
  75-  1s  -9581.4453  2s  -1171.4838  2p  -1018.3988  3s   -130.7025  3p    -84.1231

       N       E                     dE             d eps       ncg     rms          rms(c)
DAV:  14    -0.123849641337E+04    0.25808E-04   -0.19152E-03  6128   0.136E-01    0.761E-02
DAV:  15    -0.123849635835E+04    0.55021E-04   -0.77644E-04  6040   0.900E-02
   1 F= -.12384964E+04 E0= -.12384964E+04  d E =-.132891E-18
```

VASP's list of core levels for the supercell without the hole has it at -1018.3988 eV. So the hole adds (-1238.496) − (-924.118) + (-1018.399) + 0.642 = -1332.135 eV to the level's depth.

A hole in Zn8's 2p shell, on a 2×2×2 mesh. The settings with the hole are below, and then the last cycles without it and with it.

```
ENCUT = 450
LREAL = Auto
NBANDS = 361
ISMEAR = 0
SIGMA = 0.03
METAGGA = R2SCAN
ICORELEVEL = 2
CLNT = 4
CLN = 2
CLL = 1
CLZ = 1
NELECT = 692.0

       N       E                     dE             d eps       ncg     rms          rms(c)
DAV:   9    -0.924109774308E+03    0.15108E-03   -0.18687E-04  3336   0.105E-01    0.264E-02
DAV:  10    -0.924109768141E+03    0.61670E-05   -0.11549E-04  3264   0.808E-02
   1 F= -.92410977E+03 E0= -.92410977E+03  d E =-.695413E-20
the core state eigenenergies are
  75-  1s  -9581.7778  2s  -1171.8445  2p  -1018.7595  3s   -130.9470  3p    -84.3599

       N       E                     dE             d eps       ncg     rms          rms(c)
DAV:  17    -0.123847005001E+04    0.17382E-03   -0.14143E-03  8360   0.431E-01    0.686E-02
DAV:  18    -0.123847002359E+04    0.26415E-04   -0.23910E-04  3560   0.117E-01
   1 F= -.12384700E+04 E0= -.12384700E+04  d E =-.350345E-19
```

VASP's list of core levels for the supercell without the hole has it at -1018.7595 eV. So the hole adds (-1238.470) − (-924.110) + (-1018.760) + 0.642 = -1332.478 eV to the level's depth.

A hole in Sn1's 3d shell, on a 2×2×2 mesh. The settings with the hole are below, and then the last cycles without it and with it.

```
ENCUT = 450
LREAL = Auto
NBANDS = 366
ISMEAR = 0
SIGMA = 0.03
NELECT = 702.0
METAGGA = R2SCAN
ICORELEVEL = 2
CLNT = 5
CLN = 3
CLL = 2
CLZ = 1

       N       E                     dE             d eps       ncg     rms          rms(c)
DAV:   9    -0.924041429829E+03    0.28236E-03   -0.36647E-04  4376   0.958E-02    0.407E-02
DAV:  10    -0.924041437395E+03   -0.75656E-05   -0.10751E-04  3336   0.866E-02
   1 F= -.92404144E+03 E0= -.92404144E+03  d E =-.598391E-13
the core state eigenenergies are
  91-  1s -29118.9361  2s  -4415.6160  2p  -3969.4284  3s   -857.8149  3p   -710.7907
       3d   -484.5204  4s   -135.0758  4p    -90.1695

       N       E                     dE             d eps       ncg     rms          rms(c)
DAV:  13    -0.117258730983E+04    0.14151E-03   -0.13778E-04  3608   0.269E-01    0.537E-02
DAV:  14    -0.117258720995E+04    0.99887E-04   -0.41299E-04  4200   0.244E-01
   1 F= -.11725872E+04 E0= -.11725872E+04  d E =-.161874E-21
```

VASP's list of core levels for the supercell without the hole has it at -484.5204 eV. So the hole adds (-1172.587) − (-924.041) + (-484.520) + 0.642 = -732.424 eV to the level's depth.

A hole in Sn2's 3d shell, on a 2×2×2 mesh. The settings with the hole are below, and then the last cycles without it and with it.

```
ENCUT = 450
LREAL = Auto
NBANDS = 366
ISMEAR = 0
SIGMA = 0.03
NELECT = 702.0
METAGGA = R2SCAN
ICORELEVEL = 2
CLNT = 5
CLN = 3
CLL = 2
CLZ = 1

       N       E                     dE             d eps       ncg     rms          rms(c)
DAV:   9    -0.924046526554E+03    0.19127E-03   -0.20817E-04  3440   0.791E-02    0.369E-02
DAV:  10    -0.924046509763E+03    0.16791E-04   -0.99550E-05  3336   0.937E-02
   1 F= -.92404651E+03 E0= -.92404651E+03  d E =-.223175E-17
the core state eigenenergies are
  91-  1s -29118.9696  2s  -4415.6615  2p  -3969.4731  3s   -857.8607  3p   -710.8365
       3d   -484.5668  4s   -135.1166  4p    -90.2095

       N       E                     dE             d eps       ncg     rms          rms(c)
DAV:  13    -0.117280743151E+04    0.62820E-04   -0.28247E-03  6936   0.330E-01    0.685E-02
DAV:  14    -0.117280742698E+04    0.45285E-05   -0.46770E-04  5344   0.276E-01
   1 F= -.11728074E+04 E0= -.11728074E+04  d E =-.482403E-24
```

VASP's list of core levels for the supercell without the hole has it at -484.5668 eV. So the hole adds (-1172.807) − (-924.047) + (-484.567) + 0.642 = -732.686 eV to the level's depth.

A hole in Sn3's 3d shell, on a 2×2×2 mesh. The settings with the hole are below, and then the last cycles without it and with it.

```
ENCUT = 450
LREAL = Auto
NBANDS = 366
ISMEAR = 0
SIGMA = 0.03
NELECT = 702.0
METAGGA = R2SCAN
ICORELEVEL = 2
CLNT = 5
CLN = 3
CLL = 2
CLZ = 1

       N       E                     dE             d eps       ncg     rms          rms(c)
DAV:   9    -0.924049949983E+03   -0.12681E-03   -0.16936E-04  3488   0.154E-01    0.259E-02
DAV:  10    -0.924050008562E+03   -0.58579E-04   -0.20539E-04  3592   0.115E-01
   1 F= -.92405001E+03 E0= -.92405001E+03  d E =-.382292E-11
the core state eigenenergies are
  91-  1s -29118.3618  2s  -4415.0514  2p  -3968.8630  3s   -857.2512  3p   -710.2270
       3d   -483.9574  4s   -134.5054  4p    -89.5970

       N       E                     dE             d eps       ncg     rms          rms(c)
DAV:  14    -0.117346228052E+04    0.14495E-03   -0.15264E-03 10296   0.297E-01    0.671E-02
DAV:  15    -0.117346233058E+04   -0.50056E-04   -0.60714E-04  5776   0.939E-02
   1 F= -.11734623E+04 E0= -.11734623E+04  d E =-.531746E-18
```

VASP's list of core levels for the supercell without the hole has it at -483.9574 eV. So the hole adds (-1173.462) − (-924.050) + (-483.957) + 0.642 = -732.728 eV to the level's depth.

A hole in Sn4's 3d shell, on a 2×2×2 mesh. The settings with the hole are below, and then the last cycles without it and with it.

```
ENCUT = 450
LREAL = Auto
NBANDS = 366
ISMEAR = 0
SIGMA = 0.03
NELECT = 702.0
METAGGA = R2SCAN
ICORELEVEL = 2
CLNT = 5
CLN = 3
CLL = 2
CLZ = 1

       N       E                     dE             d eps       ncg     rms          rms(c)
DAV:   8    -0.924041836724E+03   -0.16098E-03   -0.10387E-03  6504   0.118E-01    0.451E-02
DAV:   9    -0.924041932872E+03   -0.96147E-04   -0.16996E-04  3584   0.132E-01
   1 F= -.92404193E+03 E0= -.92404193E+03  d E =-.212646E-15
the core state eigenenergies are
  91-  1s -29118.6936  2s  -4415.3867  2p  -3969.1981  3s   -857.5888  3p   -710.5646
       3d   -484.2947  4s   -134.8502  4p    -89.9436

       N       E                     dE             d eps       ncg     rms          rms(c)
DAV:  14    -0.117305984197E+04   -0.13685E-03   -0.15102E-03  6920   0.107E-01    0.674E-02
DAV:  15    -0.117305986079E+04   -0.18817E-04   -0.71209E-05  3304   0.349E-02
   1 F= -.11730599E+04 E0= -.11730599E+04  d E =-.368112E-22
```

VASP's list of core levels for the supercell without the hole has it at -484.2947 eV. So the hole adds (-1173.060) − (-924.042) + (-484.295) + 0.642 = -732.671 eV to the level's depth.

A hole in Sn5's 3d shell, on a 2×2×2 mesh. The settings with the hole are below, and then the last cycles without it and with it.

```
ENCUT = 450
LREAL = Auto
NBANDS = 366
ISMEAR = 0
SIGMA = 0.03
NELECT = 702.0
METAGGA = R2SCAN
ICORELEVEL = 2
CLNT = 5
CLN = 3
CLL = 2
CLZ = 1

       N       E                     dE             d eps       ncg     rms          rms(c)
DAV:  10    -0.924037221185E+03   -0.14986E-03   -0.36142E-04  4152   0.147E-01    0.509E-02
DAV:  11    -0.924037153974E+03    0.67212E-04   -0.15967E-04  3304   0.139E-01
   1 F= -.92403715E+03 E0= -.92403715E+03  d E =-.529496E-12
the core state eigenenergies are
  91-  1s -29118.1886  2s  -4414.8883  2p  -3968.6988  3s   -857.0955  3p   -710.0713
       3d   -483.8015  4s   -134.3585  4p    -89.4502

       N       E                     dE             d eps       ncg     rms          rms(c)
DAV:  15    -0.117376450602E+04    0.26412E-04   -0.24069E-03  9832   0.271E-01    0.100E-01
DAV:  16    -0.117376449915E+04    0.68641E-05   -0.55553E-04  5736   0.107E-01
   1 F= -.11737645E+04 E0= -.11737645E+04  d E =-.808374E-33
```

VASP's list of core levels for the supercell without the hole has it at -483.8015 eV. So the hole adds (-1173.764) − (-924.037) + (-483.801) + 0.642 = -732.887 eV to the level's depth.

| Site | Depth (eV) | Hole taken from | What it adds (eV) | Sum (eV) |
| --- | --- | --- | --- | --- |
| O1 | 518.281 | O1 | -644.808 | -126.527 |
| O2 | 518.221 | O4 | -644.998 | -126.776 |
| O3 | 518.121 | O3 | -645.180 | -127.059 |
| O4 | 518.008 | O4 | -644.998 | -126.990 |
| F1 | 669.398 | F25 | -845.635 | -176.237 |
| F2 | 669.615 | F28 | -844.784 | -175.168 |
| F3 | 669.015 | F3 | -844.978 | -175.963 |
| F4 | 669.817 | F28 | -844.784 | -174.966 |
| F5 | 669.462 | F28 | -844.784 | -175.321 |
| F6 | 669.568 | F28 | -844.784 | -175.215 |
| F7 | 669.309 | F28 | -844.784 | -175.475 |
| F8 | 669.574 | F18 | -845.460 | -175.887 |
| F9 | 669.729 | F25 | -845.635 | -175.906 |
| F10 | 670.211 | F10 | -845.305 | -175.093 |
| F11 | 669.218 | F28 | -844.784 | -175.566 |
| F12 | 668.984 | F12 | -844.714 | -175.731 |
| F13 | 669.765 | F28 | -844.784 | -175.019 |
| F14 | 669.671 | F25 | -845.635 | -175.964 |
| F15 | 669.270 | F12 | -844.714 | -175.444 |
| F16 | 669.947 | F10 | -845.305 | -175.358 |
| F17 | 669.365 | F3 | -844.978 | -175.613 |
| F18 | 669.560 | F18 | -845.460 | -175.900 |
| F19 | 669.545 | F21 | -845.291 | -175.746 |
| F20 | 670.056 | F20 | -845.355 | -175.298 |
| F21 | 669.579 | F21 | -845.291 | -175.712 |
| F22 | 669.539 | F18 | -845.460 | -175.922 |
| F23 | 669.768 | F10 | -845.305 | -175.536 |
| F24 | 669.633 | F25 | -845.635 | -176.002 |
| F25 | 669.413 | F25 | -845.635 | -176.222 |
| F26 | 669.613 | F28 | -844.784 | -175.170 |
| F27 | 669.529 | F18 | -845.460 | -175.931 |
| F28 | 669.593 | F28 | -844.784 | -175.191 |
| Mg1 | 46.247 | Mg3 | -36.117 | 10.130 |
| Mg2 | 46.092 | Mg2 | -36.157 | 9.935 |
| Mg3 | 46.204 | Mg3 | -36.117 | 10.087 |
| Mg4 | 46.476 | Mg4 | -36.143 | 10.332 |
| Mg5 | 46.139 | Mg2 | -36.157 | 9.982 |
| Zn1 | 1020.017 | Zn1 | -1331.920 | -311.902 |
| Zn2 | 1019.984 | Zn2 | -1332.239 | -312.255 |
| Zn3 | 1020.029 | Zn3 | -1332.208 | -312.179 |
| Zn4 | 1020.356 | Zn4 | -1332.118 | -311.762 |
| Zn5 | 1020.367 | Zn5 | -1332.050 | -311.683 |
| Zn6 | 1020.285 | Zn4 | -1332.118 | -311.833 |
| Zn7 | 1019.901 | Zn7 | -1332.135 | -312.234 |
| Zn8 | 1020.264 | Zn8 | -1332.478 | -312.214 |
| Sn1 | 486.030 | Sn1 | -732.424 | -246.394 |
| Sn2 | 486.074 | Sn2 | -732.686 | -246.612 |
| Sn3 | 485.469 | Sn3 | -732.728 | -247.258 |
| Sn4 | 485.803 | Sn4 | -732.671 | -246.868 |
| Sn5 | 485.310 | Sn5 | -732.887 | -247.576 |

### ZnF2, a competing phase

Within 0.02 Å its space group is P42/mnm, and its cell of 6 atoms has these vectors in Å, which fix x, y and z: a₁ = (0.0000, 0.0000, 3.1251); a₂ = (4.6868, 0.0000, 0.0000); a₃ = (0.0000, 4.6868, 0.0000). Each atom's number in VASP's tables for this cell (a supercell has its own), its site and its fractional coordinates are:

```
  1 F1    0.00000 0.69696 0.69696
  2 F1    0.50000 0.80304 0.19696
  3 F1    0.00000 0.30304 0.30304
  4 F1    0.50000 0.19696 0.80304
  5 Zn1   0.50000 0.50000 0.50000
  6 Zn1   0.00000 0.00000 0.00000
```

| Site | Atoms in the cell | Neighbours (within 1.2 times either atom's nearest, as they are or scaled by covalent radii, with no atom but hydrogen between; a cation among anions lists only those) |
| --- | --- | --- |
| F1 | 4 | 3 Zn at 2.01–2.04 Å |
| Zn1 | 2 | 6 F at 2.01–2.04 Å |

The ground state in r²SCAN, on a 7×5×5 mesh, where the highest filled level is at 0.3366 and the lowest empty one at 4.6101 eV. Its core levels, by atom, are:

```
       N       E                     dE             d eps       ncg     rms          rms(c)
DAV:   8    -0.457406640222E+02   -0.11738E-05   -0.12717E-06  1440   0.548E-02
   1 F= -.45740664E+02 E0= -.45740664E+02  d E =-.141250E-39

the core state eigenenergies are
   1-  1s   -667.3118
   2-  1s   -667.3118
   3-  1s   -667.3118
   4-  1s   -667.3118
   5-  1s  -9580.4953  2s  -1170.5236  2p  -1017.4369  3s   -129.8433  3p    -83.2691
   6-  1s  -9580.4953  2s  -1170.5236  2p  -1017.4369  3s   -129.8433  3p    -83.2691
```

The ground state in LAK, on a 7×5×5 mesh, where the highest filled level is at 0.4146 and the lowest empty one at 4.7497 eV. Its core levels, by atom, are:

```
       N       E                     dE             d eps       ncg     rms          rms(c)
DAV:  12     0.731636486137E+01    0.28792E-06   -0.21055E-07  1248   0.129E-02
   1 F= 0.73163649E+01 E0= 0.73163649E+01  d E =-.441959E-36

the core state eigenenergies are
   1-  1s   -668.1637
   2-  1s   -668.1637
   3-  1s   -668.1637
   4-  1s   -668.1637
   5-  1s  -9592.2655  2s  -1176.1174  2p  -1023.7467  3s   -132.4429  3p    -85.4989
   6-  1s  -9592.2655  2s  -1176.1174  2p  -1023.7467  3s   -132.4429  3p    -85.4989
```

A level's depth is the highest filled level less its own energy:

| Site | Shell | Depth in r²SCAN (eV) | Depth in LAK (eV) |
| --- | --- | --- | --- |
| F1 | 1s | 667.648 | 668.578 |
| Zn1 | 2p | 1017.774 | 1024.161 |

Its holes are made in a supercell of 48 atoms, in which a hole's images lie at least 9.1 Å away. The electron leaves the cell, whose charge a uniform background cancels.

The charge's images are screened by the electrons' permittivity, which r²SCAN gives, for independent particles and at zero frequency, as:

```
  frequency dependent      REAL DIELECTRIC FUNCTION (independent particle, no local field effects) density-density
     E(ev)        X           Y           Z          XY          YZ          ZX
  --------------------------------------------------------------------------------------------------------------
    0.000000    2.313425    2.313425    2.399424    0.000000    0.000000    0.000000
```

With it, Ewald's sum for a point charge in this supercell gives 1.084 eV, which the images have taken off the hole's energy and is added back.

A hole in F1's 1s shell, on a 3×3×3 mesh. The settings with the hole are below, and then the last cycles without it and with it.

```
ENCUT = 450
LREAL = Auto
NBANDS = 216
ISMEAR = 0
SIGMA = 0.03
METAGGA = R2SCAN
ICORELEVEL = 2
CLNT = 1
CLN = 1
CLL = 0
CLZ = 1
NELECT = 416.0

       N       E                     dE             d eps       ncg     rms          rms(c)
DAV:   9    -0.365374034348E+03   -0.59164E-04   -0.13231E-04  2608   0.496E-02    0.159E-02
DAV:  10    -0.365374021141E+03    0.13207E-04   -0.34396E-05  1920   0.420E-02
   1 F= -.36537402E+03 E0= -.36537402E+03  d E =-.524316E-23
the core state eigenenergies are
   1-  1s   -669.4930

       N       E                     dE             d eps       ncg     rms          rms(c)
DAV:  15    -0.541879717351E+03   -0.14777E-03   -0.15940E-03  5208   0.359E-01    0.681E-02
DAV:  16    -0.541879714484E+03    0.28676E-05   -0.40836E-04  4024   0.171E-01
   1 F= -.54187971E+03 E0= -.54187971E+03  d E =-.707793E-30
```

VASP's list of core levels for the supercell without the hole has it at -669.4930 eV. So the hole adds (-541.880) − (-365.374) + (-669.493) + 1.084 = -844.914 eV to the level's depth.

A hole in Zn1's 2p shell, on a 3×3×3 mesh. The settings with the hole are below, and then the last cycles without it and with it.

```
ENCUT = 450
LREAL = Auto
NBANDS = 216
ISMEAR = 0
SIGMA = 0.03
METAGGA = R2SCAN
ICORELEVEL = 2
CLNT = 2
CLN = 2
CLL = 1
CLZ = 1
NELECT = 416.0

       N       E                     dE             d eps       ncg     rms          rms(c)
DAV:   7    -0.365445888769E+03    0.39693E-03   -0.33871E-03  5000   0.334E-01    0.630E-02
DAV:   8    -0.365445850644E+03    0.38125E-04   -0.36252E-04  3592   0.129E-01
   1 F= -.36544585E+03 E0= -.36544585E+03  d E =-.526055E-23
the core state eigenenergies are
  33-  1s  -9582.3699  2s  -1172.3913  2p  -1019.3065  3s   -131.6751  3p    -85.0999

       N       E                     dE             d eps       ncg     rms          rms(c)
DAV:  15    -0.678920953490E+03    0.54048E-04   -0.35883E-04  4608   0.982E-02    0.476E-02
DAV:  16    -0.678920970456E+03   -0.16966E-04   -0.75022E-05  2168   0.540E-02
   1 F= -.67892097E+03 E0= -.67892097E+03  d E =-.527249E-12
```

VASP's list of core levels for the supercell without the hole has it at -1019.3065 eV. So the hole adds (-678.921) − (-365.446) + (-1019.307) + 1.084 = -1331.697 eV to the level's depth.

| Site | Depth (eV) | Hole taken from | What it adds (eV) | Sum (eV) |
| --- | --- | --- | --- | --- |
| F1 | 667.648 | F1 | -844.914 | -177.266 |
| Zn1 | 1017.774 | Zn1 | -1331.697 | -313.924 |

### MgF2, a competing phase

Within 0.02 Å its space group is P42/mnm, and its cell of 6 atoms has these vectors in Å, which fix x, y and z: a₁ = (0.0000, 0.0000, 3.0290); a₂ = (4.5949, 0.0000, 0.0000); a₃ = (0.0000, 4.5949, 0.0000). Each atom's number in VASP's tables for this cell (a supercell has its own), its site and its fractional coordinates are:

```
  1 F1    0.00000 0.19724 0.19724
  2 F1    0.50000 0.30276 0.69724
  3 F1    0.00000 0.80276 0.80276
  4 F1    0.50000 0.69724 0.30276
  5 Mg1   0.50000 0.00000 0.00000
  6 Mg1   0.00000 0.50000 0.50000
```

| Site | Atoms in the cell | Neighbours (within 1.2 times either atom's nearest, as they are or scaled by covalent radii, with no atom but hydrogen between; a cation among anions lists only those) |
| --- | --- | --- |
| F1 | 4 | 3 Mg at 1.97–1.98 Å |
| Mg1 | 2 | 6 F at 1.97–1.98 Å |

The ground state in r²SCAN, on a 8×5×5 mesh, where the highest filled level is at -1.1610 and the lowest empty one at 6.9945 eV. Its core levels, by atom, are:

```
       N       E                     dE             d eps       ncg     rms          rms(c)
DAV:   7    -0.438985484860E+02   -0.35438E-07   -0.59590E-07  1384   0.170E-02
   1 F= -.43898548E+02 E0= -.43898548E+02  d E =-.663550E-15

the core state eigenenergies are
   1-  1s   -667.2566
   2-  1s   -667.2566
   3-  1s   -667.2566
   4-  1s   -667.2566
   5-  1s  -1273.6077  2s    -77.9177  2p    -44.0430
   6-  1s  -1273.6077  2s    -77.9177  2p    -44.0430
```

The ground state in LAK, on a 8×5×5 mesh, where the highest filled level is at -1.1509 and the lowest empty one at 6.8908 eV. Its core levels, by atom, are:

```
       N       E                     dE             d eps       ncg     rms          rms(c)
DAV:   8    -0.308488507240E+02   -0.13364E-07   -0.11253E-06  1312   0.892E-03
   1 F= -.30848851E+02 E0= -.30848851E+02  d E =-.746858E-29

the core state eigenenergies are
   1-  1s   -668.2293
   2-  1s   -668.2293
   3-  1s   -668.2293
   4-  1s   -668.2293
   5-  1s  -1275.3952  2s    -79.6105  2p    -45.3011
   6-  1s  -1275.3952  2s    -79.6105  2p    -45.3011
```

A level's depth is the highest filled level less its own energy:

| Site | Shell | Depth in r²SCAN (eV) | Depth in LAK (eV) |
| --- | --- | --- | --- |
| F1 | 1s | 666.096 | 667.078 |
| Mg1 | 2p | 42.882 | 44.150 |

Its holes are made in a supercell of 48 atoms, in which a hole's images lie at least 8.9 Å away. The electron leaves the cell, whose charge a uniform background cancels.

The charge's images are screened by the electrons' permittivity, which r²SCAN gives, for independent particles and at zero frequency, as:

```
  frequency dependent      REAL DIELECTRIC FUNCTION (independent particle, no local field effects) density-density
     E(ev)        X           Y           Z          XY          YZ          ZX
  --------------------------------------------------------------------------------------------------------------
    0.000000    1.876641    1.876641    1.914122   -0.000000    0.000000    0.000000
```

With it, Ewald's sum for a point charge in this supercell gives 1.376 eV, which the images have taken off the hole's energy and is added back.

A hole in F1's 1s shell, on a 3×3×3 mesh. The settings with the hole are below, and then the last cycles without it and with it.

```
ENCUT = 450
LREAL = Auto
NBANDS = 136
ISMEAR = 0
SIGMA = 0.03
METAGGA = R2SCAN
ICORELEVEL = 2
CLNT = 1
CLN = 1
CLL = 0
CLZ = 1
NELECT = 256.0

       N       E                     dE             d eps       ncg     rms          rms(c)
DAV:   6    -0.350858192529E+03   -0.58261E-04   -0.24595E-04  2152   0.787E-02    0.255E-02
DAV:   7    -0.350858223724E+03   -0.31195E-04   -0.43596E-05  1280   0.501E-02
   1 F= -.35085822E+03 E0= -.35085822E+03  d E =-.205717E-15
the core state eigenenergies are
   1-  1s   -668.1041

       N       E                     dE             d eps       ncg     rms          rms(c)
DAV:  12    -0.527900852551E+03    0.63223E-04   -0.38881E-04  2224   0.101E-01    0.546E-02
DAV:  13    -0.527900813081E+03    0.39470E-04   -0.24150E-04  2128   0.829E-02
   1 F= -.52790081E+03 E0= -.52790081E+03  d E =-.143369E-35
```

VASP's list of core levels for the supercell without the hole has it at -668.1041 eV. So the hole adds (-527.901) − (-350.858) + (-668.104) + 1.376 = -843.770 eV to the level's depth.

A hole in Mg1's 2p shell, on a 3×3×3 mesh. The settings with the hole are below, and then the last cycles without it and with it.

```
ENCUT = 450
LREAL = Auto
NBANDS = 136
ISMEAR = 0
SIGMA = 0.03
METAGGA = R2SCAN
ICORELEVEL = 2
CLNT = 2
CLN = 2
CLL = 1
CLZ = 1
NELECT = 256.0

       N       E                     dE             d eps       ncg     rms          rms(c)
DAV:   5    -0.350903149717E+03    0.23011E-02   -0.10068E-02  2296   0.316E-01    0.414E-02
DAV:   6    -0.350903191229E+03   -0.41512E-04   -0.35464E-04  2336   0.603E-02
   1 F= -.35090319E+03 E0= -.35090319E+03  d E =-.334934E-15
the core state eigenenergies are
  33-  1s  -1274.1859  2s    -78.4980  2p    -44.6232

       N       E                     dE             d eps       ncg     rms          rms(c)
DAV:  26    -0.343193796354E+03    0.22623E-03   -0.16683E-03  1880   0.764E-02    0.107E-02
DAV:  27    -0.343193796738E+03   -0.38437E-06   -0.12757E-04  1568   0.218E-02
   1 F= -.34319380E+03 E0= -.34319380E+03  d E =-.635378E-17
```

VASP's list of core levels for the supercell without the hole has it at -44.6232 eV. So the hole adds (-343.194) − (-350.903) + (-44.623) + 1.376 = -35.537 eV to the level's depth.

| Site | Depth (eV) | Hole taken from | What it adds (eV) | Sum (eV) |
| --- | --- | --- | --- | --- |
| F1 | 666.096 | F1 | -843.770 | -177.675 |
| Mg1 | 42.882 | Mg1 | -35.537 | 7.345 |

### SnO2, a competing phase

Within 0.02 Å its space group is P42/mnm, and its cell of 6 atoms has these vectors in Å, which fix x, y and z: a₁ = (0.0000, 0.0000, 3.2004); a₂ = (4.7469, 0.0000, 0.0000); a₃ = (0.0000, 4.7469, 0.0000). Each atom's number in VASP's tables for this cell (a supercell has its own), its site and its fractional coordinates are:

```
  1 O1    0.50000 0.19420 0.80580
  2 O1    0.50000 0.80580 0.19420
  3 O1    0.00000 0.30580 0.30580
  4 O1    0.00000 0.69420 0.69420
  5 Sn1   0.50000 0.50000 0.50000
  6 Sn1   0.00000 0.00000 0.00000
```

| Site | Atoms in the cell | Neighbours (within 1.2 times either atom's nearest, as they are or scaled by covalent radii, with no atom but hydrogen between; a cation among anions lists only those) |
| --- | --- | --- |
| O1 | 4 | 3 Sn at 2.05–2.06 Å |
| Sn1 | 2 | 6 O at 2.05–2.06 Å |

The ground state in r²SCAN, on a 7×5×5 mesh, where the highest filled level is at 4.4799 and the lowest empty one at 6.2854 eV. Its core levels, by atom, are:

```
       N       E                     dE             d eps       ncg     rms          rms(c)
DAV:   8    -0.847728355569E+02   -0.11978E-06   -0.76472E-06  2240   0.509E-02
   1 F= -.84772836E+02 E0= -.84772836E+02  d E =-.138718E-11

the core state eigenenergies are
   1-  1s   -512.6736
   2-  1s   -512.6736
   3-  1s   -512.6736
   4-  1s   -512.6736
   5-  1s -29114.7545  2s  -4411.3509  2p  -3965.1595  3s   -853.6420  3p   -706.6169
       3d   -480.3347  4s   -131.0552  4p    -86.1536
   6-  1s -29114.7545  2s  -4411.3509  2p  -3965.1595  3s   -853.6420  3p   -706.6169
       3d   -480.3347  4s   -131.0552  4p    -86.1536
```

The ground state in LAK, on a 7×5×5 mesh, where the highest filled level is at 4.6743 and the lowest empty one at 6.7402 eV. Its core levels, by atom, are:

```
       N       E                     dE             d eps       ncg     rms          rms(c)
DAV:  11     0.255734927092E+02    0.42162E-06   -0.41124E-07  1320   0.157E-02
   1 F= 0.25573493E+02 E0= 0.25573493E+02  d E =-.381065E-18

the core state eigenenergies are
   1-  1s   -513.0731
   2-  1s   -513.0731
   3-  1s   -513.0731
   4-  1s   -513.0731
   5-  1s -29136.6288  2s  -4423.3616  2p  -3978.2024  3s   -858.1566  3p   -711.2180
       3d   -485.4260  4s   -132.9566  4p    -87.9420
   6-  1s -29136.6288  2s  -4423.3616  2p  -3978.2024  3s   -858.1566  3p   -711.2180
       3d   -485.4260  4s   -132.9566  4p    -87.9420
```

A level's depth is the highest filled level less its own energy:

| Site | Shell | Depth in r²SCAN (eV) | Depth in LAK (eV) |
| --- | --- | --- | --- |
| O1 | 1s | 517.154 | 517.747 |
| Sn1 | 3d | 484.815 | 490.100 |

Its holes are made in a supercell of 48 atoms, in which a hole's images lie at least 9.3 Å away. The electron leaves the cell, whose charge a uniform background cancels.

The charge's images are screened by the electrons' permittivity, which r²SCAN gives, for independent particles and at zero frequency, as:

```
  frequency dependent      REAL DIELECTRIC FUNCTION (independent particle, no local field effects) density-density
     E(ev)        X           Y           Z          XY          YZ          ZX
  --------------------------------------------------------------------------------------------------------------
    0.000000    3.743917    3.743917    4.075145   -0.000000    0.000000    0.000000
```

With it, Ewald's sum for a point charge in this supercell gives 0.649 eV, which the images have taken off the hole's energy and is added back.

A hole in O1's 1s shell, on a 3×3×3 mesh. The settings with the hole are below, and then the last cycles without it and with it.

```
ENCUT = 450
LREAL = Auto
NBANDS = 136
ISMEAR = 0
SIGMA = 0.03
METAGGA = R2SCAN
ICORELEVEL = 2
CLNT = 1
CLN = 1
CLL = 0
CLZ = 1
NELECT = 256.0

       N       E                     dE             d eps       ncg     rms          rms(c)
DAV:  11    -0.679901406664E+03    0.24727E-03   -0.14193E-03  3088   0.204E-01    0.941E-03
DAV:  12    -0.679901409424E+03   -0.27608E-05   -0.65444E-05  1472   0.314E-02
   1 F= -.67990141E+03 E0= -.67990141E+03  d E =-.108927E-11
the core state eigenenergies are
   1-  1s   -513.5929

       N       E                     dE             d eps       ncg     rms          rms(c)
DAV:  12    -0.811840183553E+03    0.81058E-04   -0.73631E-04  2216   0.106E-01    0.378E-02
DAV:  13    -0.811840203250E+03   -0.19698E-04   -0.17426E-04  1672   0.489E-02
   1 F= -.81184020E+03 E0= -.81184020E+03  d E =-.249959E-17
```

VASP's list of core levels for the supercell without the hole has it at -513.5929 eV. So the hole adds (-811.840) − (-679.901) + (-513.593) + 0.649 = -644.883 eV to the level's depth.

A hole in Sn1's 3d shell, on a 3×3×3 mesh. The settings with the hole are below, and then the last cycles without it and with it.

```
ENCUT = 450
LREAL = Auto
NBANDS = 141
ISMEAR = 0
SIGMA = 0.03
NELECT = 266.0
METAGGA = R2SCAN
ICORELEVEL = 2
CLNT = 2
CLN = 3
CLL = 2
CLZ = 1

       N       E                     dE             d eps       ncg     rms          rms(c)
DAV:   7    -0.679793665553E+03    0.76744E-03   -0.40463E-03  3534   0.297E-01    0.826E-02
DAV:   8    -0.679793650369E+03    0.15183E-04   -0.17562E-04  2160   0.706E-02
   1 F= -.67979365E+03 E0= -.67979365E+03  d E =-.447355E-11
the core state eigenenergies are
  33-  1s -29115.5517  2s  -4412.1480  2p  -3965.9567  3s   -854.4396  3p   -707.4145
       3d   -481.1323  4s   -131.8533  4p    -86.9517

       N       E                     dE             d eps       ncg     rms          rms(c)
DAV:  14    -0.932376616464E+03    0.70048E-04   -0.21203E-04  2472   0.642E-02    0.838E-02
DAV:  15    -0.932376583302E+03    0.33162E-04   -0.42827E-05  1480   0.702E-02
   1 F= -.93237658E+03 E0= -.93237658E+03  d E =-.163928E-12
```

VASP's list of core levels for the supercell without the hole has it at -481.1323 eV. So the hole adds (-932.377) − (-679.794) + (-481.132) + 0.649 = -733.067 eV to the level's depth.

| Site | Depth (eV) | Hole taken from | What it adds (eV) | Sum (eV) |
| --- | --- | --- | --- | --- |
| O1 | 517.154 | O1 | -644.883 | -127.730 |
| Sn1 | 484.815 | Sn1 | -733.067 | -248.252 |

### SnF2, a competing phase

Within 0.02 Å its space group is C2/c, and its cell of 24 atoms has these vectors in Å, which fix x, y and z: a₁ = (0.0000, -4.7259, 0.0000); a₂ = (-6.5430, 2.3629, -0.0268); a₃ = (-2.0863, 2.3629, -12.9188). Each atom's number in VASP's tables for this cell (a supercell has its own), its site and its fractional coordinates are:

(This output is printed above, under “NMR shieldings of Mg5Zn8Sn5O4F28, polymorph F1”.)

(This table is printed above, under “NMR shieldings of Mg5Zn8Sn5O4F28, polymorph F1”.)

The ground state in r²SCAN, on a 5×4×2 mesh, where the highest filled level is at 2.0129 and the lowest empty one at 5.3559 eV. Its core levels, by atom, are:

```
       N       E                     dE             d eps       ncg     rms          rms(c)
DAV:  11    -0.305422523463E+03    0.23434E-05   -0.44260E-06  4400   0.482E-02
   1 F= -.30542252E+03 E0= -.30542252E+03  d E =-.518337E-17

the core state eigenenergies are
   1-  1s   -667.2330
   2-  1s   -667.2330
   3-  1s   -667.2330
   4-  1s   -667.2330
   5-  1s   -667.4179
   6-  1s   -667.4179
   7-  1s   -667.4179
   8-  1s   -667.4179
   9-  1s   -667.1692
  10-  1s   -667.1692
  11-  1s   -667.1691
  12-  1s   -667.1691
  13-  1s   -667.2367
  14-  1s   -667.2368
  15-  1s   -667.2368
  16-  1s   -667.2368
  17-  1s -29117.9499  2s  -4414.6250  2p  -3968.4373  3s   -856.8272  3p   -709.8029
       3d   -483.5322  4s   -134.0928  4p    -89.1857
  18-  1s -29117.9498  2s  -4414.6249  2p  -3968.4372  3s   -856.8271  3p   -709.8028
       3d   -483.5320  4s   -134.0926  4p    -89.1856
  19-  1s -29117.9497  2s  -4414.6248  2p  -3968.4370  3s   -856.8270  3p   -709.8027
       3d   -483.5319  4s   -134.0925  4p    -89.1855
  20-  1s -29117.9498  2s  -4414.6249  2p  -3968.4372  3s   -856.8271  3p   -709.8028
       3d   -483.5320  4s   -134.0926  4p    -89.1856
  21-  1s -29118.0236  2s  -4414.7033  2p  -3968.5154  3s   -856.9049  3p   -709.8806
       3d   -483.6101  4s   -134.1681  4p    -89.2611
  22-  1s -29118.0235  2s  -4414.7032  2p  -3968.5153  3s   -856.9048  3p   -709.8806
       3d   -483.6101  4s   -134.1680  4p    -89.2611
  23-  1s -29118.0237  2s  -4414.7034  2p  -3968.5155  3s   -856.9050  3p   -709.8807
       3d   -483.6102  4s   -134.1682  4p    -89.2612
  24-  1s -29118.0237  2s  -4414.7034  2p  -3968.5155  3s   -856.9050  3p   -709.8807
       3d   -483.6102  4s   -134.1682  4p    -89.2612
```

The ground state in LAK, on a 5×4×2 mesh, where the highest filled level is at 2.2534 and the lowest empty one at 5.6242 eV. Its core levels, by atom, are:

```
       N       E                     dE             d eps       ncg     rms          rms(c)
DAV:  13     0.140464868013E+03    0.12132E-05   -0.16268E-06  4400   0.275E-02
   1 F= 0.14046487E+03 E0= 0.14046487E+03  d E =-.467289E-20

the core state eigenenergies are
   1-  1s   -668.0220
   2-  1s   -668.0220
   3-  1s   -668.0220
   4-  1s   -668.0220
   5-  1s   -668.1999
   6-  1s   -668.1999
   7-  1s   -668.1999
   8-  1s   -668.1999
   9-  1s   -667.9713
  10-  1s   -667.9713
  11-  1s   -667.9712
  12-  1s   -667.9712
  13-  1s   -668.0531
  14-  1s   -668.0532
  15-  1s   -668.0532
  16-  1s   -668.0532
  17-  1s -29139.8762  2s  -4426.6946  2p  -3981.5400  3s   -861.4034  3p   -714.4649
       3d   -488.6814  4s   -136.0063  4p    -90.9920
  18-  1s -29139.8765  2s  -4426.6949  2p  -3981.5403  3s   -861.4038  3p   -714.4653
       3d   -488.6818  4s   -136.0066  4p    -90.9924
  19-  1s -29139.8759  2s  -4426.6943  2p  -3981.5397  3s   -861.4032  3p   -714.4646
       3d   -488.6812  4s   -136.0060  4p    -90.9918
  20-  1s -29139.8765  2s  -4426.6950  2p  -3981.5403  3s   -861.4038  3p   -714.4653
       3d   -488.6818  4s   -136.0066  4p    -90.9924
  21-  1s -29139.9369  2s  -4426.7603  2p  -3981.6053  3s   -861.4729  3p   -714.5344
       3d   -488.7507  4s   -136.0813  4p    -91.0686
  22-  1s -29139.9374  2s  -4426.7608  2p  -3981.6058  3s   -861.4734  3p   -714.5349
       3d   -488.7512  4s   -136.0818  4p    -91.0691
  23-  1s -29139.9370  2s  -4426.7604  2p  -3981.6054  3s   -861.4730  3p   -714.5345
       3d   -488.7508  4s   -136.0814  4p    -91.0687
  24-  1s -29139.9375  2s  -4426.7610  2p  -3981.6060  3s   -861.4736  3p   -714.5351
       3d   -488.7514  4s   -136.0819  4p    -91.0692
```

A level's depth is the highest filled level less its own energy:

| Site | Shell | Depth in r²SCAN (eV) | Depth in LAK (eV) |
| --- | --- | --- | --- |
| F1 | 1s | 669.246 | 670.275 |
| F2 | 1s | 669.431 | 670.453 |
| F3 | 1s | 669.182 | 670.225 |
| F4 | 1s | 669.250 | 670.307 |
| Sn1 | 3d | 485.545 | 490.935 |
| Sn2 | 3d | 485.623 | 491.004 |

Its holes are made in a supercell of 72 atoms, in which a hole's images lie at least 9.6 Å away. The electron leaves the cell, whose charge a uniform background cancels.

The charge's images are screened by the electrons' permittivity, which r²SCAN gives, for independent particles and at zero frequency, as:

```
  frequency dependent      REAL DIELECTRIC FUNCTION (independent particle, no local field effects) density-density
     E(ev)        X           Y           Z          XY          YZ          ZX
  --------------------------------------------------------------------------------------------------------------
    0.000000    3.892994    3.479636    3.819263   -0.000000   -0.000000    0.177641
```

With it, Ewald's sum for a point charge in this supercell gives 0.504 eV, which the images have taken off the hole's energy and is added back.

A hole in F2's 1s shell, on a 2×2×2 mesh. The settings with the hole are below, and then the last cycles without it and with it.

```
ENCUT = 450
LREAL = Auto
NBANDS = 227
ISMEAR = 0
SIGMA = 0.03
METAGGA = R2SCAN
ICORELEVEL = 2
CLNT = 1
CLN = 1
CLL = 0
CLZ = 1
NELECT = 432.0

       N       E                     dE             d eps       ncg     rms          rms(c)
DAV:   7    -0.917288336680E+03    0.30731E-03   -0.12131E-03  4760   0.195E-01    0.394E-02
DAV:   8    -0.917288301862E+03    0.34818E-04   -0.70946E-04  4920   0.933E-02
   1 F= -.91728830E+03 E0= -.91728830E+03  d E =-.992570E-13
the core state eigenenergies are
   1-  1s   -668.2854

       N       E                     dE             d eps       ncg     rms          rms(c)
DAV:  13    -0.109542586411E+04   -0.15411E-03   -0.89621E-04  3856   0.897E-02    0.625E-02
DAV:  14    -0.109542589196E+04   -0.27852E-04   -0.45360E-04  3349   0.753E-02
   1 F= -.10954259E+04 E0= -.10954259E+04  d E =-.261513E-11
```

VASP's list of core levels for the supercell without the hole has it at -668.2854 eV. So the hole adds (-1095.426) − (-917.288) + (-668.285) + 0.504 = -845.919 eV to the level's depth.

A hole in F3's 1s shell, on a 2×2×2 mesh. The settings with the hole are below, and then the last cycles without it and with it.

```
ENCUT = 450
LREAL = Auto
NBANDS = 227
ISMEAR = 0
SIGMA = 0.03
METAGGA = R2SCAN
ICORELEVEL = 2
CLNT = 1
CLN = 1
CLL = 0
CLZ = 1
NELECT = 432.0

       N       E                     dE             d eps       ncg     rms          rms(c)
DAV:   7    -0.917293142726E+03    0.34268E-03   -0.14079E-03  4880   0.211E-01    0.369E-02
DAV:   8    -0.917293119406E+03    0.23320E-04   -0.61822E-04  4504   0.829E-02
   1 F= -.91729312E+03 E0= -.91729312E+03  d E =-.843165E-13
the core state eigenenergies are
   1-  1s   -668.0356

       N       E                     dE             d eps       ncg     rms          rms(c)
DAV:  13    -0.109553724125E+04   -0.91169E-04   -0.97156E-04  4008   0.110E-01    0.504E-02
DAV:  14    -0.109553729445E+04   -0.53201E-04   -0.39822E-04  3288   0.698E-02
   1 F= -.10955373E+04 E0= -.10955373E+04  d E =-.384164E-18
```

VASP's list of core levels for the supercell without the hole has it at -668.0356 eV. So the hole adds (-1095.537) − (-917.293) + (-668.036) + 0.504 = -845.776 eV to the level's depth.

A hole in Sn1's 3d shell, on a 2×2×2 mesh. The settings with the hole are below, and then the last cycles without it and with it.

```
ENCUT = 450
LREAL = Auto
NBANDS = 232
ISMEAR = 0
SIGMA = 0.03
NELECT = 442.0
METAGGA = R2SCAN
ICORELEVEL = 2
CLNT = 2
CLN = 3
CLL = 2
CLZ = 1

       N       E                     dE             d eps       ncg     rms          rms(c)
DAV:   7    -0.917257849973E+03   -0.12226E-03   -0.32660E-04  2976   0.593E-02    0.295E-02
DAV:   8    -0.917257813920E+03    0.36052E-04   -0.36817E-05  2240   0.779E-02
   1 F= -.91725781E+03 E0= -.91725781E+03  d E =-.244818E-13
the core state eigenenergies are
  49-  1s -29118.5077  2s  -4415.1824  2p  -3968.9947  3s   -857.3843  3p   -710.3600
       3d   -484.0893  4s   -134.6492  4p    -89.7422

       N       E                     dE             d eps       ncg     rms          rms(c)
DAV:  14    -0.116643176287E+04    0.11646E-03   -0.16237E-03  5400   0.150E-01    0.413E-02
DAV:  15    -0.116643173259E+04    0.30281E-04   -0.36793E-04  3768   0.126E-01
   1 F= -.11664317E+04 E0= -.11664317E+04  d E =-.537094E-29
```

VASP's list of core levels for the supercell without the hole has it at -484.0893 eV. So the hole adds (-1166.432) − (-917.258) + (-484.089) + 0.504 = -732.760 eV to the level's depth.

A hole in Sn2's 3d shell, on a 2×2×2 mesh. The settings with the hole are below, and then the last cycles without it and with it.

```
ENCUT = 450
LREAL = Auto
NBANDS = 232
ISMEAR = 0
SIGMA = 0.03
NELECT = 442.0
METAGGA = R2SCAN
ICORELEVEL = 2
CLNT = 2
CLN = 3
CLL = 2
CLZ = 1

       N       E                     dE             d eps       ncg     rms          rms(c)
DAV:   7    -0.917271045834E+03   -0.16741E-03   -0.39708E-04  3432   0.712E-02    0.269E-02
DAV:   8    -0.917271031790E+03    0.14044E-04   -0.32631E-05  2240   0.693E-02
   1 F= -.91727103E+03 E0= -.91727103E+03  d E =-.329771E-15
the core state eigenenergies are
  49-  1s -29118.5851  2s  -4415.2643  2p  -3969.0765  3s   -857.4651  3p   -710.4408
       3d   -484.1704  4s   -134.7268  4p    -89.8198

       N       E                     dE             d eps       ncg     rms          rms(c)
DAV:  15    -0.116636400917E+04    0.14434E-03   -0.44358E-04  3912   0.118E-01    0.382E-02
DAV:  16    -0.116636400735E+04    0.18182E-05   -0.50830E-04  3840   0.892E-02
   1 F= -.11663640E+04 E0= -.11663640E+04  d E =-.353682E-30
```

VASP's list of core levels for the supercell without the hole has it at -484.1704 eV. So the hole adds (-1166.364) − (-917.271) + (-484.170) + 0.504 = -732.760 eV to the level's depth.

| Site | Depth (eV) | Hole taken from | What it adds (eV) | Sum (eV) |
| --- | --- | --- | --- | --- |
| F1 | 669.246 | F3 | -845.776 | -176.530 |
| F2 | 669.431 | F2 | -845.919 | -176.489 |
| F3 | 669.182 | F3 | -845.776 | -176.594 |
| F4 | 669.250 | F3 | -845.776 | -176.526 |
| Sn1 | 485.545 | Sn1 | -732.760 | -247.215 |
| Sn2 | 485.623 | Sn2 | -732.760 | -247.137 |

### Sn, a competing phase

Within 0.02 Å its space group is Fd-3m, and its cell of 2 atoms has these vectors in Å, which fix x, y and z: a₁ = (0.0000, 3.2705, 3.2705); a₂ = (3.2705, 0.0000, 3.2705); a₃ = (3.2705, 3.2705, 0.0000). Each atom's number in VASP's tables for this cell (a supercell has its own), its site and its fractional coordinates are:

```
  1 Sn1   0.00000 0.00000 0.00000
  2 Sn1   0.25000 0.25000 0.25000
```

| Site | Atoms in the cell | Neighbours (within 1.2 times either atom's nearest, as they are or scaled by covalent radii, with no atom but hydrogen between; a cation among anions lists only those) |
| --- | --- | --- |
| Sn1 | 2 | 4 Sn at 2.83 Å |

The ground state in r²SCAN, on a 9×9×9 mesh, where the Fermi level is at 3.4979 eV. Its core levels, by atom, are:

```
       N       E                     dE             d eps       ncg     rms          rms(c)
DAV:  10    -0.494993086578E+02   -0.11246E-06   -0.63508E-08  1240   0.634E-03
   1 F= -.49499309E+02 E0= -.49499077E+02  d E =-.462885E-03

the core state eigenenergies are
   1-  1s -29117.8906  2s  -4414.6188  2p  -3968.4285  3s   -856.7921  3p   -709.7682
       3d   -483.5053  4s   -133.9522  4p    -89.0249
   2-  1s -29117.8906  2s  -4414.6188  2p  -3968.4285  3s   -856.7921  3p   -709.7682
       3d   -483.5053  4s   -133.9522  4p    -89.0249
```

The ground state in LAK, on a 9×9×9 mesh, where the Fermi level is at 3.8305 eV. Its core levels, by atom, are:

```
       N       E                     dE             d eps       ncg     rms          rms(c)
DAV:  16     0.558009040015E+02    0.14529E-07   -0.24297E-08  1112   0.835E-03
   1 F= 0.55800904E+02 E0= 0.55801035E+02  d E =-.261713E-03

the core state eigenenergies are
   1-  1s -29139.4963  2s  -4426.3804  2p  -3981.2218  3s   -861.1003  3p   -714.1623
       3d   -488.3821  4s   -135.6895  4p    -90.6583
   2-  1s -29139.4963  2s  -4426.3804  2p  -3981.2218  3s   -861.1003  3p   -714.1623
       3d   -488.3821  4s   -135.6895  4p    -90.6583
```

A level's depth is the Fermi level less its own energy:

| Site | Shell | Depth in r²SCAN (eV) | Depth in LAK (eV) |
| --- | --- | --- | --- |
| Sn1 | 3d | 487.003 | 492.213 |

Its holes are made in a supercell of 26 atoms, in which a hole's images lie at least 10.3 Å away. It has no gap, so the electron stays in the cell, at the Fermi level.

A hole in Sn1's 3d shell, on a 4×4×4 mesh. The settings with the hole are below, and then the last cycles without it and with it.

```
ENCUT = 450
LREAL = Auto
NBANDS = 69
ISMEAR = 0
SIGMA = 0.1
NELECT = 115.0
METAGGA = R2SCAN
ICORELEVEL = 2
CLNT = 1
CLN = 3
CLL = 2
CLZ = 1

       N       E                     dE             d eps       ncg     rms          rms(c)
DAV:   4    -0.643461403993E+03   -0.48007E-03   -0.10061E-03  2954   0.220E-01    0.413E-02
DAV:   5    -0.643461379078E+03    0.24916E-04   -0.78112E-05  1855   0.107E-01
   1 F= -.64346138E+03 E0= -.64345908E+03  d E =-.460779E-02
the core state eigenenergies are
   1-  1s -29118.1362  2s  -4414.8641  2p  -3968.6739  3s   -857.0348  3p   -710.0109
       3d   -483.7483  4s   -134.1900  4p    -89.2625

       N       E                     dE             d eps       ncg     rms          rms(c)
DAV:  12    -0.890866164553E+03   -0.67752E-04   -0.39885E-04  2574   0.848E-02    0.336E-02
DAV:  13    -0.890866169678E+03   -0.51241E-05   -0.45141E-05  1589   0.400E-02
   1 F= -.89086617E+03 E0= -.89085978E+03  d E =-.127884E-01
```

VASP's list of core levels for the supercell without the hole has it at -483.7483 eV, and that run has its Fermi level at 3.2682 eV. So the hole adds (-890.860) − (-643.459) + (-483.748) − (3.268) = -734.417 eV to the level's depth.

| Site | Depth (eV) | Hole taken from | What it adds (eV) | Sum (eV) |
| --- | --- | --- | --- | --- |
| Sn1 | 487.003 | Sn1 | -734.417 | -247.414 |

### Shifts

The mean of O's sums in SnO2, weighted by atoms, is -127.730 eV. So O1's line lies at -126.527 − (-127.730) = +1.20 eV from it. The column without the hole is the same difference of the depths alone, and the error bar is how much that changes in LAK.

| Element | Reference | Mean of its sums (eV) |
| --- | --- | --- |
| O | SnO2 | -127.730 |
| F | ZnF2 | -177.266 |
| Mg | MgF2 | 7.345 |
| Zn | ZnF2 | -313.924 |
| Sn | SnO2 | -248.252 |

| Line | Phase | Site | Atoms | Reference | Shift (eV) | That shell's level, without the hole (eV) | Own hole |
| --- | --- | --- | --- | --- | --- | --- | --- |
| O 1s | F1-1 | O1 | 1 | SnO2 | +1.20 ± 0.08 | +1.13 | yes |
| O 1s | F1-1 | O2 | 1 | SnO2 | +0.95 ± 0.06 | +1.07 | no |
| O 1s | F1-1 | O3 | 1 | SnO2 | +0.67 ± 0.05 | +0.97 | yes |
| O 1s | F1-1 | O4 | 1 | SnO2 | +0.74 ± 0.07 | +0.85 | yes |
| F 1s | F1-1 | F1 | 1 | ZnF2 | +1.03 ± 0.15 | +1.75 | no |
| F 1s | F1-1 | F2 | 1 | ZnF2 | +2.10 ± 0.15 | +1.97 | no |
| F 1s | F1-1 | F3 | 1 | ZnF2 | +1.30 ± 0.17 | +1.37 | yes |
| F 1s | F1-1 | F4 | 1 | ZnF2 | +2.30 ± 0.15 | +2.17 | no |
| F 1s | F1-1 | F5 | 1 | ZnF2 | +1.94 ± 0.20 | +1.81 | no |
| F 1s | F1-1 | F6 | 1 | ZnF2 | +2.05 ± 0.18 | +1.92 | no |
| F 1s | F1-1 | F7 | 1 | ZnF2 | +1.79 ± 0.19 | +1.66 | no |
| F 1s | F1-1 | F8 | 1 | ZnF2 | +1.38 ± 0.17 | +1.93 | no |
| F 1s | F1-1 | F9 | 1 | ZnF2 | +1.36 ± 0.15 | +2.08 | no |
| F 1s | F1-1 | F10 | 1 | ZnF2 | +2.17 ± 0.16 | +2.56 | yes |
| F 1s | F1-1 | F11 | 1 | ZnF2 | +1.70 ± 0.19 | +1.57 | no |
| F 1s | F1-1 | F12 | 1 | ZnF2 | +1.54 ± 0.23 | +1.34 | yes |
| F 1s | F1-1 | F13 | 1 | ZnF2 | +2.25 ± 0.18 | +2.12 | no |
| F 1s | F1-1 | F14 | 1 | ZnF2 | +1.30 ± 0.12 | +2.02 | no |
| F 1s | F1-1 | F15 | 1 | ZnF2 | +1.82 ± 0.20 | +1.62 | no |
| F 1s | F1-1 | F16 | 1 | ZnF2 | +1.91 ± 0.14 | +2.30 | no |
| F 1s | F1-1 | F17 | 1 | ZnF2 | +1.65 ± 0.14 | +1.72 | no |
| F 1s | F1-1 | F18 | 1 | ZnF2 | +1.37 ± 0.13 | +1.91 | yes |
| F 1s | F1-1 | F19 | 1 | ZnF2 | +1.52 ± 0.18 | +1.90 | no |
| F 1s | F1-1 | F20 | 1 | ZnF2 | +1.97 ± 0.14 | +2.41 | yes |
| F 1s | F1-1 | F21 | 1 | ZnF2 | +1.55 ± 0.17 | +1.93 | yes |
| F 1s | F1-1 | F22 | 1 | ZnF2 | +1.34 ± 0.14 | +1.89 | no |
| F 1s | F1-1 | F23 | 1 | ZnF2 | +1.73 ± 0.16 | +2.12 | no |
| F 1s | F1-1 | F24 | 1 | ZnF2 | +1.26 ± 0.14 | +1.98 | no |
| F 1s | F1-1 | F25 | 1 | ZnF2 | +1.04 ± 0.15 | +1.77 | yes |
| F 1s | F1-1 | F26 | 1 | ZnF2 | +2.10 ± 0.17 | +1.97 | no |
| F 1s | F1-1 | F27 | 1 | ZnF2 | +1.33 ± 0.17 | +1.88 | no |
| F 1s | F1-1 | F28 | 1 | ZnF2 | +2.08 ± 0.19 | +1.94 | yes |
| F 1s | MgF2 | F1 | 4 | ZnF2 | -0.41 ± 0.05 | -1.55 | yes |
| F 1s | SnF2 | F1 | 4 | ZnF2 | +0.74 ± 0.10 | +1.60 | no |
| F 1s | SnF2 | F2 | 4 | ZnF2 | +0.78 ± 0.09 | +1.78 | yes |
| F 1s | SnF2 | F3 | 4 | ZnF2 | +0.67 ± 0.11 | +1.53 | yes |
| F 1s | SnF2 | F4 | 4 | ZnF2 | +0.74 ± 0.13 | +1.60 | no |
| Mg 2p | F1-1 | Mg1 | 1 | MgF2 | +2.79 ± 0.15 | +3.36 | no |
| Mg 2p | F1-1 | Mg2 | 1 | MgF2 | +2.59 ± 0.16 | +3.21 | yes |
| Mg 2p | F1-1 | Mg3 | 1 | MgF2 | +2.74 ± 0.17 | +3.32 | yes |
| Mg 2p | F1-1 | Mg4 | 1 | MgF2 | +2.99 ± 0.17 | +3.59 | yes |
| Mg 2p | F1-1 | Mg5 | 1 | MgF2 | +2.64 ± 0.17 | +3.26 | no |
| Zn 2p | F1-1 | Zn1 | 1 | ZnF2 | +2.02 ± 0.16 | +2.24 | yes |
| Zn 2p | F1-1 | Zn2 | 1 | ZnF2 | +1.67 ± 0.11 | +2.21 | yes |
| Zn 2p | F1-1 | Zn3 | 1 | ZnF2 | +1.74 ± 0.11 | +2.26 | yes |
| Zn 2p | F1-1 | Zn4 | 1 | ZnF2 | +2.16 ± 0.14 | +2.58 | yes |
| Zn 2p | F1-1 | Zn5 | 1 | ZnF2 | +2.24 ± 0.15 | +2.59 | yes |
| Zn 2p | F1-1 | Zn6 | 1 | ZnF2 | +2.09 ± 0.12 | +2.51 | no |
| Zn 2p | F1-1 | Zn7 | 1 | ZnF2 | +1.69 ± 0.13 | +2.13 | yes |
| Zn 2p | F1-1 | Zn8 | 1 | ZnF2 | +1.71 ± 0.07 | +2.49 | yes |
| Sn 3d | F1-1 | Sn1 | 1 | SnO2 | +1.86 ± 0.13 | +1.22 | yes |
| Sn 3d | F1-1 | Sn2 | 1 | SnO2 | +1.64 ± 0.12 | +1.26 | yes |
| Sn 3d | F1-1 | Sn3 | 1 | SnO2 | +0.99 ± 0.10 | +0.65 | yes |
| Sn 3d | F1-1 | Sn4 | 1 | SnO2 | +1.38 ± 0.12 | +0.99 | yes |
| Sn 3d | F1-1 | Sn5 | 1 | SnO2 | +0.68 ± 0.09 | +0.50 | yes |
| Sn 3d | SnF2 | Sn1 | 4 | SnO2 | +1.04 ± 0.10 | +0.73 | yes |
| Sn 3d | SnF2 | Sn2 | 4 | SnO2 | +1.12 ± 0.10 | +0.81 | yes |
| Sn 3d | Sn | Sn1 | 2 | SnO2 | +0.84 ± 0.08 | +2.19 | yes |

The spacing of two elements' lines needs no valence top, and no correction for images while both holes stay compact, so its change from a competing phase is the surer mark. Its error bar is how much the same change, taken from the depths alone, differs in LAK.

| Lines | Phase | Competing phase | Difference of the mean sums (eV) | The same in the competing phase (eV) | Change (eV) |
| --- | --- | --- | --- | --- | --- |
| Sn 3d − O 1s | F1-1 | SnO2 | -120.104 | -120.522 | +0.42 ± 0.05 |
| Mg 2p − F 1s | F1-1 | MgF2 | 185.685 | 185.019 | +0.67 ± 0.05 |
| Zn 2p − F 1s | F1-1 | ZnF2 | -136.416 | -136.658 | +0.24 ± 0.04 |
| Sn 3d − F 1s | F1-1 | SnF2 | -71.351 | -70.641 | -0.71 ± 0.05 |

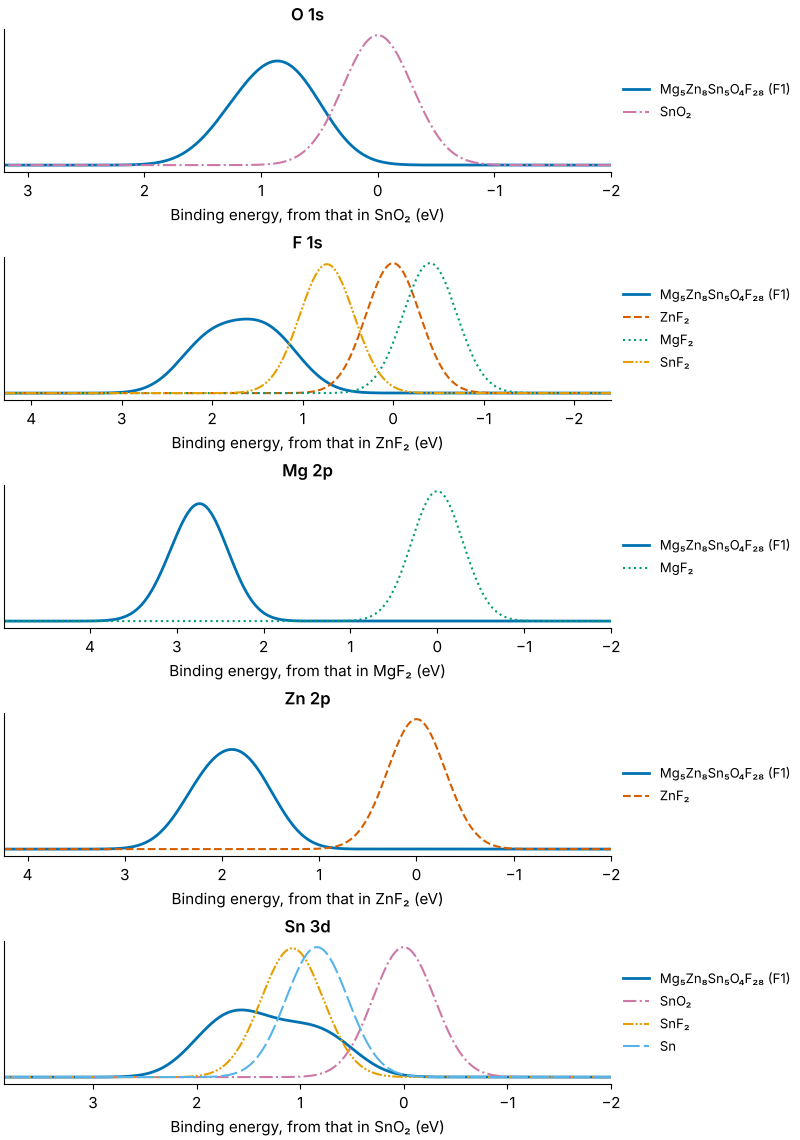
The core-level photoemission lines of Mg5Zn8Sn5O4F28 (F1) and of its competing phases, with a core hole, in r²SCAN. Each crystal's energies are counted from its own valence top, or Fermi level if it has no gap, so unless both are metals, an offset between two crystals' lines includes the difference between those zeros. Each panel's zero is the mean line of the phase that its axis names. Lines are drawn 0.7 eV wide, without spin–orbit partners or satellites.

### Wall times

Each is the whole time from the start to the converged result. Like runs can differ several times over from one machine to another.

```
VASP, r²SCAN, core levels, Mg5Zn8Sn5O4F28 (F1-1), 50 atoms, 500 eV, 4×3×3 k-points: 27.0 min on 16 virtual CPU cores (AMD EPYC)
VASP, LAK, core levels, Mg5Zn8Sn5O4F28 (F1-1), 50 atoms, 500 eV, 4×3×3 k-points: 24.8 min on 16 virtual CPU cores (AMD EPYC)
VASP, r²SCAN, permittivity, Mg5Zn8Sn5O4F28 (F1-1), 50 atoms, 450 eV, 4×3×2 k-points: 14.9 min on 16 virtual CPU cores (AMD EPYC)
VASP, r²SCAN, ground state, a hole in O1's 1s and its K edge, Mg5Zn8Sn5O4F28 (F1-1), 100 atoms, 450 eV, 2×2×2 k-points, then 1080 bands on 3×3×3: 19.4 min on 60 virtual CPU cores (AMD EPYC)
VASP, r²SCAN, ground state, a hole in O3's 1s and its K edge, Mg5Zn8Sn5O4F28 (F1-1), 100 atoms, 450 eV, 2×2×2 k-points, then 1080 bands on 3×3×3: 18.2 min on 60 virtual CPU cores (AMD EPYC)
VASP, r²SCAN, ground state, a hole in O4's 1s and its K edge, Mg5Zn8Sn5O4F28 (F1-1), 100 atoms, 450 eV, 2×2×2 k-points, then 1080 bands on 3×3×3: 19.1 min on 60 virtual CPU cores (AMD EPYC)
VASP, r²SCAN, ground state, a hole in F3's 1s and its K edge, Mg5Zn8Sn5O4F28 (F1-1), 100 atoms, 450 eV, 2×2×2 k-points, then 1080 bands on 3×3×3: 20.6 min on 60 virtual CPU cores (AMD EPYC)
VASP, r²SCAN, ground state, a hole in F10's 1s and its K edge, Mg5Zn8Sn5O4F28 (F1-1), 100 atoms, 450 eV, 2×2×2 k-points, then 1080 bands on 3×3×3: 30.2 min on 60 virtual CPU cores (AMD EPYC)
VASP, r²SCAN, ground state, a hole in F12's 1s and its K edge, Mg5Zn8Sn5O4F28 (F1-1), 100 atoms, 450 eV, 2×2×2 k-points, then 1080 bands on 3×3×3: 16.3 min on 60 virtual CPU cores (AMD EPYC)
VASP, r²SCAN, ground state, a hole in F18's 1s and its K edge, Mg5Zn8Sn5O4F28 (F1-1), 100 atoms, 450 eV, 2×2×2 k-points, then 1080 bands on 3×3×3: 14.6 min on 60 virtual CPU cores (AMD EPYC)
VASP, r²SCAN, ground state, a hole in F20's 1s and its K edge, Mg5Zn8Sn5O4F28 (F1-1), 100 atoms, 450 eV, 2×2×2 k-points, then 1080 bands on 3×3×3: 27.4 min on 60 virtual CPU cores (Intel(R) Xeon(R) Processor)
VASP, r²SCAN, ground state, a hole in F21's 1s and its K edge, Mg5Zn8Sn5O4F28 (F1-1), 100 atoms, 450 eV, 2×2×2 k-points, then 1080 bands on 3×3×3: 93.4 min on 60 virtual CPU cores (AMD EPYC)
VASP, r²SCAN, ground state, a hole in F25's 1s and its K edge, Mg5Zn8Sn5O4F28 (F1-1), 100 atoms, 450 eV, 2×2×2 k-points, then 1080 bands on 3×3×3: 19.2 min on 60 virtual CPU cores (Intel(R) Xeon(R) Processor)
VASP, r²SCAN, ground state, a hole in F28's 1s and its K edge, Mg5Zn8Sn5O4F28 (F1-1), 100 atoms, 450 eV, 2×2×2 k-points, then 1080 bands on 3×3×3: 22.2 min on 60 virtual CPU cores (AMD EPYC)
VASP, r²SCAN, ground state and a hole in Mg2's 2p, Mg5Zn8Sn5O4F28 (F1-1), 100 atoms, 450 eV, 2×2×2 k-points: 44.7 min on 16 virtual CPU cores (AMD EPYC)
VASP, r²SCAN, ground state and a hole in Mg3's 2p, Mg5Zn8Sn5O4F28 (F1-1), 100 atoms, 450 eV, 2×2×2 k-points: 63.2 min on 16 virtual CPU cores (AMD EPYC)
VASP, r²SCAN, ground state and a hole in Mg4's 2p, Mg5Zn8Sn5O4F28 (F1-1), 100 atoms, 450 eV, 2×2×2 k-points: 57.6 min on 16 virtual CPU cores (AMD EPYC)
VASP, r²SCAN, ground state and a hole in Zn1's 2p, Mg5Zn8Sn5O4F28 (F1-1), 100 atoms, 450 eV, 2×2×2 k-points: 33.3 min on 16 virtual CPU cores (AMD EPYC)
VASP, r²SCAN, ground state and a hole in Zn2's 2p, Mg5Zn8Sn5O4F28 (F1-1), 100 atoms, 450 eV, 2×2×2 k-points: 52.3 min on 16 virtual CPU cores (Intel(R) Xeon(R) Processor @ 2.80GHz)
VASP, r²SCAN, ground state and a hole in Zn3's 2p, Mg5Zn8Sn5O4F28 (F1-1), 100 atoms, 450 eV, 2×2×2 k-points: 37.3 min on 16 virtual CPU cores (AMD EPYC)
VASP, r²SCAN, ground state and a hole in Zn4's 2p, Mg5Zn8Sn5O4F28 (F1-1), 100 atoms, 450 eV, 2×2×2 k-points: 31.4 min on 16 virtual CPU cores (Intel(R) Xeon(R) Processor @ 2.80GHz)
VASP, r²SCAN, ground state and a hole in Zn5's 2p, Mg5Zn8Sn5O4F28 (F1-1), 100 atoms, 450 eV, 2×2×2 k-points: 17.6 min on 16 virtual CPU cores (AMD EPYC)
VASP, r²SCAN, ground state and a hole in Zn7's 2p, Mg5Zn8Sn5O4F28 (F1-1), 100 atoms, 450 eV, 2×2×2 k-points: 34.2 min on 16 virtual CPU cores (AMD EPYC)
VASP, r²SCAN, ground state and a hole in Zn8's 2p, Mg5Zn8Sn5O4F28 (F1-1), 100 atoms, 450 eV, 2×2×2 k-points: 28.5 min on 16 virtual CPU cores (AMD EPYC)
VASP, r²SCAN, ground state and a hole in Sn1's 3d, Mg5Zn8Sn5O4F28 (F1-1), 100 atoms, 450 eV, 2×2×2 k-points: 37.0 min on 16 virtual CPU cores (AMD EPYC)
VASP, r²SCAN, ground state and a hole in Sn2's 3d, Mg5Zn8Sn5O4F28 (F1-1), 100 atoms, 450 eV, 2×2×2 k-points: 31.9 min on 16 virtual CPU cores (AMD EPYC)
VASP, r²SCAN, ground state and a hole in Sn3's 3d, Mg5Zn8Sn5O4F28 (F1-1), 100 atoms, 450 eV, 2×2×2 k-points: 18.7 min on 16 virtual CPU cores (AMD EPYC)
VASP, r²SCAN, ground state and a hole in Sn4's 3d, Mg5Zn8Sn5O4F28 (F1-1), 100 atoms, 450 eV, 2×2×2 k-points: 21.4 min on 16 virtual CPU cores (Intel(R) Xeon(R) Processor)
VASP, r²SCAN, ground state and a hole in Sn5's 3d, Mg5Zn8Sn5O4F28 (F1-1), 100 atoms, 450 eV, 2×2×2 k-points: 41.3 min on 16 virtual CPU cores (AMD EPYC)
VASP, r²SCAN, core levels, ZnF2, 6 atoms, 500 eV, 7×5×5 k-points: 0.27 min on 16 virtual CPU cores (AMD EPYC)
VASP, LAK, core levels, ZnF2, 6 atoms, 500 eV, 7×5×5 k-points: 0.50 min on 16 virtual CPU cores (AMD EPYC)
VASP, r²SCAN, permittivity, ZnF2, 6 atoms, 450 eV, 7×5×5 k-points: 0.28 min on 16 virtual CPU cores (AMD EPYC)
VASP, r²SCAN, ground state, a hole in F1's 1s and its K edge, ZnF2, 48 atoms, 450 eV, 3×3×3 k-points, then 528 bands on 4×4×4: 8.2 min on 16 virtual CPU cores (AMD EPYC)
VASP, r²SCAN, ground state and a hole in Zn1's 2p, ZnF2, 48 atoms, 450 eV, 3×3×3 k-points: 6.7 min on 16 virtual CPU cores (AMD EPYC)
VASP, r²SCAN, core levels, MgF2, 6 atoms, 500 eV, 8×5×5 k-points: 0.28 min on 16 virtual CPU cores (Intel(R) Xeon(R) Processor)
VASP, LAK, core levels, MgF2, 6 atoms, 500 eV, 8×5×5 k-points: 0.63 min on 16 virtual CPU cores (AMD EPYC)
VASP, r²SCAN, permittivity, MgF2, 6 atoms, 450 eV, 7×5×5 k-points: 0.28 min on 16 virtual CPU cores (AMD EPYC)
VASP, r²SCAN, ground state, a hole in F1's 1s and its K edge, MgF2, 48 atoms, 450 eV, 3×3×3 k-points, then 432 bands on 4×4×4: 7.6 min on 16 virtual CPU cores (Intel(R) Xeon(R) Processor)
VASP, r²SCAN, ground state and a hole in Mg1's 2p, MgF2, 48 atoms, 450 eV, 3×3×3 k-points: 3.7 min on 16 virtual CPU cores (Intel(R) Xeon(R) Processor)
VASP, r²SCAN, core levels, SnO2, 6 atoms, 500 eV, 7×5×5 k-points: 0.47 min on 16 virtual CPU cores (AMD EPYC)
VASP, LAK, core levels, SnO2, 6 atoms, 500 eV, 7×5×5 k-points: 0.28 min on 16 virtual CPU cores (AMD EPYC)
VASP, r²SCAN, permittivity, SnO2, 6 atoms, 450 eV, 9×6×6 k-points: 2.7 min on 16 virtual CPU cores (AMD EPYC)
VASP, r²SCAN, ground state, a hole in O1's 1s and its K edge, SnO2, 48 atoms, 450 eV, 3×3×3 k-points, then 464 bands on 4×4×4: 9.0 min on 16 virtual CPU cores (AMD EPYC)
VASP, r²SCAN, ground state and a hole in Sn1's 3d, SnO2, 48 atoms, 450 eV, 3×3×3 k-points: 3.4 min on 16 virtual CPU cores (Intel(R) Xeon(R) Processor)
VASP, r²SCAN, core levels, SnF2, 24 atoms, 500 eV, 5×4×2 k-points: 4.5 min on 16 virtual CPU cores (AMD EPYC)
VASP, LAK, core levels, SnF2, 24 atoms, 500 eV, 5×4×2 k-points: 7.0 min on 16 virtual CPU cores (AMD EPYC)
VASP, r²SCAN, permittivity, SnF2, 24 atoms, 450 eV, 5×3×2 k-points: 7.3 min on 16 virtual CPU cores (AMD EPYC)
VASP, r²SCAN, ground state, a hole in F2's 1s and its K edge, SnF2, 72 atoms, 450 eV, 2×2×2 k-points, then 896 bands on 3×3×2: 24.8 min on 16 virtual CPU cores (AMD EPYC)
VASP, r²SCAN, ground state, a hole in F3's 1s and its K edge, SnF2, 72 atoms, 450 eV, 2×2×2 k-points, then 896 bands on 3×3×2: 30.2 min on 16 virtual CPU cores (AMD EPYC)
VASP, r²SCAN, ground state and a hole in Sn1's 3d, SnF2, 72 atoms, 450 eV, 2×2×2 k-points: 9.9 min on 16 virtual CPU cores (AMD EPYC)
VASP, r²SCAN, ground state and a hole in Sn2's 3d, SnF2, 72 atoms, 450 eV, 2×2×2 k-points: 10.0 min on 16 virtual CPU cores (Intel(R) Xeon(R) Processor)
VASP, r²SCAN, core levels, Sn, 2 atoms, 500 eV, 9×9×9 k-points: 0.50 min on 16 virtual CPU cores (AMD EPYC)
VASP, LAK, core levels, Sn, 2 atoms, 500 eV, 9×9×9 k-points: 0.60 min on 16 virtual CPU cores (AMD EPYC)
VASP, r²SCAN, ground state and a hole in Sn1's 3d, Sn, 26 atoms, 450 eV, 4×4×4 k-points: 5.1 min on 16 virtual CPU cores (AMD EPYC)
```

Further known sources of error: a numerical error that none of the above covers.

## Valence photoemission of Mg5Zn8Sn5O4F28, polymorph F1

An X-ray ejects a valence electron from close to a nucleus, where its orbital is much as in the free atom. So the spectrum is the density of filled states, with each element's s, p, d and f parts weighted by that atomic shell's cross-section: I(E) = Σ (σ/s) × D(E), with s the share that is explained below. The weights fall at different rates as the photons harden, so two photon energies tell the orbitals apart.

The states are from r²SCAN, at a cutoff of 500 eV, on the structure that r²SCAN+rVV10 relaxed, and are repeated in LAK, a meta-GGA of another design, for an error bar. Their energies are Kohn–Sham levels, which put localised bands at too small a binding energy. Spin–orbit splitting, satellites, lifetimes and the angle of emission are left out. Spectra are broadened to 0.6 eV at half height.

A cross-section is for a whole electron, while D(E) counts only the part of each state that lies inside the atoms' spheres. So each cross-section is divided by the share of the free atom's orbital that lies inside the same sphere. That is rough where the share is small, as for a cation's empty outer shells.

Nothing bound by more than 34 eV is shown.

Ordering of polymorph F1: F1-1, P1, 50 atoms, standing for orderings with 100% of the polymorph's weight at 300 K. Taken as metals: Sn.

For reference, ZnF2, MgF2, SnO2, SnF2 and Sn are relaxed in the same way and put through the same calculation. They made up the lowest mixture of competing phases at 0 K in the learned potential of the structure search. DFT may favour another mixture, so a sample that split could hold other phases, with other spectra.

The cross-sections are calculated for free atoms in their ground configurations, in the Hartree–Fock–Slater model, without relativity. For each electron of a shell l they are σ = (4π²αω/3)[l R(l − 1)² + (l + 1) R(l + 1)²]/(2l + 1), with R the radial dipole integral to the continuum. Each orbital is given the cross-section of the element's outermost shell of that kind. Where the filled s or p shell beneath is in the valence too, states within 6 eV of that deep band's peak are given the deep shell's cross-section instead. A d or f part with no such shell in the valence is mostly the neighbours' tails, and gets no weight.

| Shell | Level in the free atom (eV) | Barns per electron at 1.5 keV | Barns per electron at 6 keV | Radius set for the sphere (Å) | Share inside it |
| --- | --- | --- | --- | --- | --- |
| O 2s | -29.2 | 934 | 18.3 | 0.85 | 0.85 |
| O 2p | -14.2 | 63.5 | 0.31 | 0.85 | 0.778 |
| F 2s | -35.9 | 1400 | 29.8 | 0.85 | 0.908 |
| F 2p | -17.0 | 126 | 0.679 | 0.85 | 0.846 |
| Mg 3s | -6.9 | 190 | 5.1 | 1.41 | 0.42 |
| Mg 3p | -3.6 | 13.9 | 0.0991 | 1.41 | 0.15 |
| Zn 4s | -8.4 | 408 | 22.3 | 1.22 | 0.432 |
| Zn 4p | -3.8 | 107 | 2.31 | 1.22 | 0.129 |
| Zn 3d | -17.1 | 1080 | 5.15 | 1.22 | 0.985 |
| Sn 5s | -12.5 | 621 | 42.6 | 1.39 | 0.665 |
| Sn 5p | -6.0 | 393 | 17.3 | 1.39 | 0.398 |
| Sn 4d | -34.4 | 3640 | 48 | 1.39 | 0.995 |

### Mg5Zn8Sn5O4F28, polymorph F1, ordering F1-1

In r²SCAN, on a 4×3×3 mesh, the highest filled level is at 2.6499 eV. The settings and the last cycles are below, and then, as a sample of VASP's projections, those of the highest filled band at the first k-point. The atoms are 4 O, 28 F, 5 Mg, 8 Zn, 5 Sn, in that order.

```
ENCUT = 500
ISMEAR = 0
SIGMA = 0.03
METAGGA = R2SCAN
LORBIT = 1
RWIGS = 0.85 0.85 1.41 1.22 1.39

       N       E                     dE             d eps       ncg     rms          rms(c)
DAV:  11    -0.462090542896E+03    0.20822E-03   -0.12746E-04  7928   0.200E-01    0.135E-02
DAV:  12    -0.462090582216E+03   -0.39320E-04   -0.18321E-04  8688   0.918E-02
   1 F= -.46209058E+03 E0= -.46209058E+03  d E =-.303228E-26

band   198 # energy    2.61947972 # occ.  2.00000000
ion      s     py     pz     px    dxy    dyz    dz2    dxz  x2-y2  fy3x2   fxyz   fyz2    fz3   fxz2   fzx2    fx3    tot
    1  0.000  0.003  0.002  0.000  0.000  0.000  0.000  0.000  0.000  0.000  0.000  0.000  0.000  0.000  0.000  0.000  0.005
    2  0.001  0.004  0.029  0.013  0.000  0.000  0.000  0.000  0.000  0.000  0.000  0.000  0.000  0.000  0.000  0.000  0.047
    3  0.000  0.082  0.003  0.015  0.000  0.000  0.000  0.000  0.000  0.000  0.000  0.000  0.000  0.000  0.000  0.000  0.099
    4  0.000  0.084  0.001  0.005  0.000  0.000  0.000  0.000  0.000  0.000  0.000  0.000  0.000  0.000  0.000  0.000  0.090
    5  0.000  0.000  0.000  0.000  0.000  0.000  0.000  0.000  0.000  0.000  0.000  0.000  0.000  0.000  0.000  0.000  0.000
    6  0.000  0.002  0.001  0.000  0.000  0.000  0.000  0.000  0.000  0.000  0.000  0.000  0.000  0.000  0.000  0.000  0.003
    7  0.000  0.000  0.004  0.002  0.000  0.000  0.000  0.000  0.000  0.000  0.000  0.000  0.000  0.000  0.000  0.000  0.006
    8  0.000  0.001  0.000  0.000  0.000  0.000  0.000  0.000  0.000  0.000  0.000  0.000  0.000  0.000  0.000  0.000  0.001
    9  0.000  0.000  0.000  0.000  0.000  0.000  0.000  0.000  0.000  0.000  0.000  0.000  0.000  0.000  0.000  0.000  0.000
   10  0.000  0.000  0.000  0.000  0.000  0.000  0.000  0.000  0.000  0.000  0.000  0.000  0.000  0.000  0.000  0.000  0.000
   11  0.000  0.000  0.000  0.000  0.000  0.000  0.000  0.000  0.000  0.000  0.000  0.000  0.000  0.000  0.000  0.000  0.000
   12  0.000  0.000  0.000  0.000  0.000  0.000  0.000  0.000  0.000  0.000  0.000  0.000  0.000  0.000  0.000  0.000  0.000
   13  0.001  0.003  0.003  0.005  0.000  0.000  0.000  0.000  0.000  0.000  0.000  0.000  0.000  0.000  0.000  0.000  0.011
   14  0.000  0.000  0.000  0.002  0.000  0.000  0.000  0.000  0.000  0.000  0.000  0.000  0.000  0.000  0.000  0.000  0.003
   15  0.000  0.000  0.001  0.000  0.000  0.000  0.000  0.000  0.000  0.000  0.000  0.000  0.000  0.000  0.000  0.000  0.001
   16  0.000  0.000  0.000  0.000  0.000  0.000  0.000  0.000  0.000  0.000  0.000  0.000  0.000  0.000  0.000  0.000  0.000
   17  0.000  0.000  0.000  0.000  0.000  0.000  0.000  0.000  0.000  0.000  0.000  0.000  0.000  0.000  0.000  0.000  0.000
   18  0.001  0.001  0.000  0.012  0.000  0.000  0.000  0.000  0.000  0.000  0.000  0.000  0.000  0.000  0.000  0.000  0.014
   19  0.000  0.000  0.000  0.000  0.000  0.000  0.000  0.000  0.000  0.000  0.000  0.000  0.000  0.000  0.000  0.000  0.000
   20  0.000  0.000  0.000  0.001  0.000  0.000  0.000  0.000  0.000  0.000  0.000  0.000  0.000  0.000  0.000  0.000  0.002
   21  0.000  0.001  0.005  0.001  0.000  0.000  0.000  0.000  0.000  0.000  0.000  0.000  0.000  0.000  0.000  0.000  0.007
   22  0.001  0.004  0.000  0.008  0.000  0.000  0.000  0.000  0.000  0.000  0.000  0.000  0.000  0.000  0.000  0.000  0.013
   23  0.000  0.000  0.000  0.000  0.000  0.000  0.000  0.000  0.000  0.000  0.000  0.000  0.000  0.000  0.000  0.000  0.000
   24  0.000  0.001  0.000  0.000  0.000  0.000  0.000  0.000  0.000  0.000  0.000  0.000  0.000  0.000  0.000  0.000  0.001
   25  0.000  0.007  0.002  0.001  0.000  0.000  0.000  0.000  0.000  0.000  0.000  0.000  0.000  0.000  0.000  0.000  0.010
   26  0.000  0.002  0.003  0.000  0.000  0.000  0.000  0.000  0.000  0.000  0.000  0.000  0.000  0.000  0.000  0.000  0.005
   27  0.000  0.000  0.001  0.000  0.000  0.000  0.000  0.000  0.000  0.000  0.000  0.000  0.000  0.000  0.000  0.000  0.001
   28  0.000  0.001  0.005  0.003  0.000  0.000  0.000  0.000  0.000  0.000  0.000  0.000  0.000  0.000  0.000  0.000  0.008
   29  0.000  0.003  0.000  0.006  0.000  0.000  0.000  0.000  0.000  0.000  0.000  0.000  0.000  0.000  0.000  0.000  0.009
   30  0.000  0.000  0.000  0.000  0.000  0.000  0.000  0.000  0.000  0.000  0.000  0.000  0.000  0.000  0.000  0.000  0.000
   31  0.000  0.003  0.000  0.001  0.000  0.000  0.000  0.000  0.000  0.000  0.000  0.000  0.000  0.000  0.000  0.000  0.004
   32  0.000  0.000  0.000  0.000  0.000  0.000  0.000  0.000  0.000  0.000  0.000  0.000  0.000  0.000  0.000  0.000  0.000
   33  0.000  0.000  0.000  0.000  0.000  0.000  0.000  0.000  0.000  0.000  0.000  0.000  0.000  0.000  0.000  0.000  0.000
   34  0.000  0.000  0.000  0.000  0.000  0.000  0.000  0.000  0.000  0.000  0.000  0.000  0.000  0.000  0.000  0.000  0.000
   35  0.000  0.000  0.000  0.000  0.000  0.000  0.000  0.000  0.000  0.000  0.000  0.000  0.000  0.000  0.000  0.000  0.000
   36  0.000  0.000  0.000  0.000  0.000  0.000  0.000  0.000  0.000  0.000  0.000  0.000  0.000  0.000  0.000  0.000  0.000
   37  0.000  0.000  0.000  0.000  0.000  0.000  0.000  0.000  0.000  0.000  0.000  0.000  0.000  0.000  0.000  0.000  0.000
   38  0.000  0.000  0.000  0.000  0.000  0.000  0.000  0.000  0.000  0.000  0.000  0.000  0.000  0.000  0.000  0.000  0.001
   39  0.001  0.000  0.000  0.000  0.003  0.001  0.000  0.000  0.001  0.000  0.000  0.000  0.000  0.000  0.000  0.000  0.006
   40  0.001  0.000  0.000  0.000  0.000  0.000  0.000  0.000  0.000  0.000  0.000  0.000  0.000  0.000  0.000  0.000  0.002
   41  0.000  0.000  0.000  0.000  0.000  0.000  0.000  0.000  0.000  0.000  0.000  0.000  0.000  0.000  0.000  0.000  0.000
   42  0.000  0.000  0.000  0.000  0.000  0.000  0.000  0.000  0.000  0.000  0.000  0.000  0.000  0.000  0.000  0.000  0.001
   43  0.000  0.000  0.000  0.000  0.002  0.000  0.000  0.000  0.000  0.000  0.000  0.000  0.000  0.000  0.000  0.000  0.003
   44  0.000  0.000  0.000  0.000  0.000  0.000  0.000  0.000  0.001  0.000  0.000  0.000  0.000  0.000  0.000  0.000  0.001
   45  0.000  0.000  0.000  0.000  0.001  0.001  0.000  0.001  0.002  0.000  0.000  0.000  0.000  0.000  0.000  0.000  0.006
   46  0.001  0.000  0.000  0.000  0.000  0.000  0.000  0.000  0.000  0.000  0.000  0.000  0.000  0.000  0.000  0.000  0.002
   47  0.011  0.001  0.002  0.001  0.000  0.000  0.000  0.000  0.000  0.000  0.000  0.000  0.000  0.000  0.000  0.000  0.015
   48  0.070  0.034  0.001  0.001  0.000  0.000  0.000  0.001  0.000  0.000  0.000  0.000  0.000  0.000  0.000  0.000  0.108
   49  0.001  0.000  0.000  0.000  0.000  0.000  0.000  0.000  0.000  0.000  0.000  0.000  0.000  0.000  0.000  0.000  0.001
   50  0.136  0.038  0.000  0.029  0.000  0.000  0.000  0.000  0.000  0.000  0.001  0.000  0.000  0.001  0.000  0.000  0.206
tot    0.226  0.276  0.063  0.106  0.007  0.002  0.002  0.003  0.006  0.000  0.001  0.001  0.000  0.002  0.000  0.001  0.697
```

In LAK, on a 4×3×3 mesh, the highest filled level is at 2.8866 eV. The settings and the last cycles are below, and then, as a sample of VASP's projections, those of the highest filled band at the first k-point. The atoms are 4 O, 28 F, 5 Mg, 8 Zn, 5 Sn, in that order.

```
ENCUT = 500
ISMEAR = 0
SIGMA = 0.03
METAGGA = LAK
LORBIT = 1
RWIGS = 0.85 0.85 1.41 1.22 1.39

       N       E                     dE             d eps       ncg     rms          rms(c)
DAV:  11     0.536369436550E+02    0.98955E-04   -0.10903E-04  7560   0.194E-01    0.777E-03
DAV:  12     0.536369726645E+02    0.29010E-04   -0.56739E-05  6688   0.130E-01
   1 F= 0.53636973E+02 E0= 0.53636973E+02  d E =-.789922E-25

band   198 # energy    2.85481392 # occ.  2.00000000
ion      s     py     pz     px    dxy    dyz    dz2    dxz  x2-y2  fy3x2   fxyz   fyz2    fz3   fxz2   fzx2    fx3    tot
    1  0.000  0.003  0.002  0.000  0.000  0.000  0.000  0.000  0.000  0.000  0.000  0.000  0.000  0.000  0.000  0.000  0.004
    2  0.001  0.004  0.029  0.012  0.000  0.000  0.000  0.000  0.000  0.000  0.000  0.000  0.000  0.000  0.000  0.000  0.046
    3  0.000  0.081  0.003  0.015  0.000  0.000  0.000  0.000  0.000  0.000  0.000  0.000  0.000  0.000  0.000  0.000  0.099
    4  0.000  0.083  0.001  0.005  0.000  0.000  0.000  0.000  0.000  0.000  0.000  0.000  0.000  0.000  0.000  0.000  0.089
    5  0.000  0.000  0.000  0.000  0.000  0.000  0.000  0.000  0.000  0.000  0.000  0.000  0.000  0.000  0.000  0.000  0.000
    6  0.000  0.001  0.001  0.000  0.000  0.000  0.000  0.000  0.000  0.000  0.000  0.000  0.000  0.000  0.000  0.000  0.003
    7  0.000  0.000  0.004  0.001  0.000  0.000  0.000  0.000  0.000  0.000  0.000  0.000  0.000  0.000  0.000  0.000  0.006
    8  0.000  0.001  0.000  0.000  0.000  0.000  0.000  0.000  0.000  0.000  0.000  0.000  0.000  0.000  0.000  0.000  0.001
    9  0.000  0.000  0.000  0.000  0.000  0.000  0.000  0.000  0.000  0.000  0.000  0.000  0.000  0.000  0.000  0.000  0.000
   10  0.000  0.000  0.000  0.000  0.000  0.000  0.000  0.000  0.000  0.000  0.000  0.000  0.000  0.000  0.000  0.000  0.000
   11  0.000  0.000  0.000  0.000  0.000  0.000  0.000  0.000  0.000  0.000  0.000  0.000  0.000  0.000  0.000  0.000  0.000
   12  0.000  0.000  0.000  0.000  0.000  0.000  0.000  0.000  0.000  0.000  0.000  0.000  0.000  0.000  0.000  0.000  0.000
   13  0.001  0.003  0.003  0.005  0.000  0.000  0.000  0.000  0.000  0.000  0.000  0.000  0.000  0.000  0.000  0.000  0.011
   14  0.000  0.000  0.000  0.002  0.000  0.000  0.000  0.000  0.000  0.000  0.000  0.000  0.000  0.000  0.000  0.000  0.002
   15  0.000  0.000  0.001  0.000  0.000  0.000  0.000  0.000  0.000  0.000  0.000  0.000  0.000  0.000  0.000  0.000  0.001
   16  0.000  0.000  0.000  0.000  0.000  0.000  0.000  0.000  0.000  0.000  0.000  0.000  0.000  0.000  0.000  0.000  0.000
   17  0.000  0.000  0.000  0.000  0.000  0.000  0.000  0.000  0.000  0.000  0.000  0.000  0.000  0.000  0.000  0.000  0.000
   18  0.001  0.001  0.000  0.011  0.000  0.000  0.000  0.000  0.000  0.000  0.000  0.000  0.000  0.000  0.000  0.000  0.014
   19  0.000  0.000  0.000  0.000  0.000  0.000  0.000  0.000  0.000  0.000  0.000  0.000  0.000  0.000  0.000  0.000  0.000
   20  0.000  0.000  0.000  0.001  0.000  0.000  0.000  0.000  0.000  0.000  0.000  0.000  0.000  0.000  0.000  0.000  0.002
   21  0.000  0.001  0.005  0.001  0.000  0.000  0.000  0.000  0.000  0.000  0.000  0.000  0.000  0.000  0.000  0.000  0.007
   22  0.001  0.004  0.000  0.008  0.000  0.000  0.000  0.000  0.000  0.000  0.000  0.000  0.000  0.000  0.000  0.000  0.013
   23  0.000  0.000  0.000  0.000  0.000  0.000  0.000  0.000  0.000  0.000  0.000  0.000  0.000  0.000  0.000  0.000  0.000
   24  0.000  0.001  0.000  0.000  0.000  0.000  0.000  0.000  0.000  0.000  0.000  0.000  0.000  0.000  0.000  0.000  0.001
   25  0.000  0.007  0.002  0.001  0.000  0.000  0.000  0.000  0.000  0.000  0.000  0.000  0.000  0.000  0.000  0.000  0.010
   26  0.000  0.002  0.003  0.000  0.000  0.000  0.000  0.000  0.000  0.000  0.000  0.000  0.000  0.000  0.000  0.000  0.005
   27  0.000  0.000  0.000  0.000  0.000  0.000  0.000  0.000  0.000  0.000  0.000  0.000  0.000  0.000  0.000  0.000  0.001
   28  0.000  0.001  0.005  0.002  0.000  0.000  0.000  0.000  0.000  0.000  0.000  0.000  0.000  0.000  0.000  0.000  0.008
   29  0.000  0.003  0.000  0.006  0.000  0.000  0.000  0.000  0.000  0.000  0.000  0.000  0.000  0.000  0.000  0.000  0.009
   30  0.000  0.000  0.000  0.000  0.000  0.000  0.000  0.000  0.000  0.000  0.000  0.000  0.000  0.000  0.000  0.000  0.000
   31  0.000  0.003  0.000  0.001  0.000  0.000  0.000  0.000  0.000  0.000  0.000  0.000  0.000  0.000  0.000  0.000  0.004
   32  0.000  0.000  0.000  0.000  0.000  0.000  0.000  0.000  0.000  0.000  0.000  0.000  0.000  0.000  0.000  0.000  0.000
   33  0.000  0.000  0.000  0.000  0.000  0.000  0.000  0.000  0.000  0.000  0.000  0.000  0.000  0.000  0.000  0.000  0.000
   34  0.000  0.000  0.000  0.000  0.000  0.000  0.000  0.000  0.000  0.000  0.000  0.000  0.000  0.000  0.000  0.000  0.000
   35  0.000  0.000  0.000  0.000  0.000  0.000  0.000  0.000  0.000  0.000  0.000  0.000  0.000  0.000  0.000  0.000  0.000
   36  0.000  0.000  0.000  0.000  0.000  0.000  0.000  0.000  0.000  0.000  0.000  0.000  0.000  0.000  0.000  0.000  0.000
   37  0.000  0.000  0.000  0.000  0.000  0.000  0.000  0.000  0.000  0.000  0.000  0.000  0.000  0.000  0.000  0.000  0.000
   38  0.000  0.000  0.000  0.000  0.000  0.000  0.000  0.000  0.000  0.000  0.000  0.000  0.000  0.000  0.000  0.000  0.001
   39  0.001  0.000  0.000  0.000  0.002  0.001  0.000  0.000  0.001  0.000  0.000  0.000  0.000  0.000  0.000  0.000  0.006
   40  0.001  0.000  0.000  0.000  0.000  0.000  0.000  0.000  0.000  0.000  0.000  0.000  0.000  0.000  0.000  0.000  0.002
   41  0.000  0.000  0.000  0.000  0.000  0.000  0.000  0.000  0.000  0.000  0.000  0.000  0.000  0.000  0.000  0.000  0.000
   42  0.000  0.000  0.000  0.000  0.000  0.000  0.000  0.000  0.000  0.000  0.000  0.000  0.000  0.000  0.000  0.000  0.001
   43  0.000  0.000  0.000  0.000  0.002  0.000  0.000  0.000  0.000  0.000  0.000  0.000  0.000  0.000  0.000  0.000  0.003
   44  0.000  0.000  0.000  0.000  0.000  0.000  0.000  0.000  0.000  0.000  0.000  0.000  0.000  0.000  0.000  0.000  0.001
   45  0.000  0.000  0.000  0.000  0.001  0.001  0.000  0.001  0.002  0.000  0.000  0.000  0.000  0.000  0.000  0.000  0.006
   46  0.001  0.000  0.000  0.000  0.000  0.000  0.000  0.000  0.000  0.000  0.000  0.000  0.000  0.000  0.000  0.000  0.002
   47  0.012  0.001  0.002  0.001  0.000  0.000  0.000  0.000  0.000  0.000  0.000  0.000  0.000  0.000  0.000  0.000  0.016
   48  0.070  0.033  0.001  0.001  0.000  0.000  0.000  0.001  0.000  0.000  0.000  0.000  0.000  0.000  0.000  0.000  0.107
   49  0.001  0.000  0.000  0.000  0.000  0.000  0.000  0.000  0.000  0.000  0.000  0.000  0.000  0.000  0.000  0.000  0.001
   50  0.140  0.037  0.000  0.029  0.000  0.000  0.000  0.000  0.000  0.000  0.001  0.001  0.000  0.001  0.000  0.000  0.210
tot    0.230  0.271  0.063  0.104  0.007  0.002  0.002  0.003  0.005  0.000  0.001  0.001  0.000  0.002  0.000  0.001  0.693
```

The filled states of r²SCAN, per eV and atom, summed from VASP's projections with a Gaussian of standard deviation 0.15 eV, and the two spectra in barns per eV and atom, are below. Rows with next to no filled states are left out.

| Binding energy (eV) | O s | O p | F s | F p | Mg s | Mg p | Mg d | Mg f | Zn s | Zn p | Zn d | Sn s | Sn p | Sn d | At 1.5 keV | At 6 keV |
| --- | --- | --- | --- | --- | --- | --- | --- | --- | --- | --- | --- | --- | --- | --- | --- | --- |
| -0.4 | 0.000 | 0.001 | 0.000 | 0.000 | 0.000 | 0.000 | 0.000 | 0.000 | 0.000 | 0.000 | 0.000 | 0.001 | 0.000 | 0.000 | 6.24 | 0.321 |
| -0.2 | 0.000 | 0.009 | 0.000 | 0.004 | 0.000 | 0.000 | 0.000 | 0.000 | 0.000 | 0.000 | 0.001 | 0.008 | 0.004 | 0.000 | 16.7 | 0.859 |
| 0.0 | 0.000 | 0.025 | 0.000 | 0.010 | 0.000 | 0.000 | 0.000 | 0.000 | 0.000 | 0.000 | 0.002 | 0.024 | 0.011 | 0.000 | 25.1 | 1.29 |
| 0.2 | 0.000 | 0.012 | 0.000 | 0.005 | 0.000 | 0.000 | 0.000 | 0.000 | 0.000 | 0.000 | 0.001 | 0.012 | 0.006 | 0.000 | 25.1 | 1.29 |
| 0.4 | 0.000 | 0.008 | 0.000 | 0.005 | 0.000 | 0.000 | 0.000 | 0.000 | 0.000 | 0.000 | 0.001 | 0.010 | 0.003 | 0.000 | 27.3 | 1.41 |
| 0.6 | 0.000 | 0.023 | 0.000 | 0.016 | 0.000 | 0.000 | 0.000 | 0.000 | 0.000 | 0.000 | 0.002 | 0.029 | 0.009 | 0.000 | 37.4 | 1.9 |
| 0.8 | 0.001 | 0.024 | 0.000 | 0.019 | 0.000 | 0.000 | 0.000 | 0.000 | 0.000 | 0.000 | 0.003 | 0.030 | 0.009 | 0.000 | 45.7 | 2.27 |
| 1.0 | 0.001 | 0.023 | 0.001 | 0.020 | 0.000 | 0.000 | 0.000 | 0.000 | 0.001 | 0.000 | 0.004 | 0.028 | 0.008 | 0.000 | 50.6 | 2.39 |
| 1.2 | 0.000 | 0.023 | 0.001 | 0.030 | 0.000 | 0.000 | 0.000 | 0.000 | 0.001 | 0.001 | 0.007 | 0.031 | 0.009 | 0.000 | 58.5 | 2.52 |
| 1.4 | 0.000 | 0.032 | 0.001 | 0.043 | 0.000 | 0.000 | 0.000 | 0.000 | 0.001 | 0.001 | 0.016 | 0.035 | 0.009 | 0.000 | 68.9 | 2.51 |
| 1.6 | 0.000 | 0.048 | 0.001 | 0.044 | 0.000 | 0.000 | 0.000 | 0.000 | 0.002 | 0.002 | 0.030 | 0.024 | 0.006 | 0.000 | 76.7 | 2.12 |
| 1.8 | 0.000 | 0.065 | 0.001 | 0.036 | 0.000 | 0.000 | 0.000 | 0.000 | 0.002 | 0.003 | 0.039 | 0.010 | 0.003 | 0.001 | 84.1 | 1.57 |
| 2.0 | 0.000 | 0.105 | 0.001 | 0.050 | 0.000 | 0.001 | 0.001 | 0.000 | 0.004 | 0.005 | 0.063 | 0.004 | 0.003 | 0.001 | 92.2 | 1.21 |
| 2.2 | 0.000 | 0.081 | 0.001 | 0.046 | 0.000 | 0.000 | 0.000 | 0.000 | 0.003 | 0.004 | 0.057 | 0.003 | 0.002 | 0.001 | 96.1 | 1.06 |
| 2.4 | 0.000 | 0.060 | 0.000 | 0.052 | 0.000 | 0.000 | 0.000 | 0.000 | 0.002 | 0.003 | 0.052 | 0.003 | 0.003 | 0.001 | 108 | 1.07 |
| 2.6 | 0.000 | 0.072 | 0.001 | 0.103 | 0.000 | 0.001 | 0.001 | 0.000 | 0.002 | 0.003 | 0.091 | 0.003 | 0.005 | 0.002 | 142 | 1.28 |
| 2.8 | 0.001 | 0.057 | 0.001 | 0.152 | 0.000 | 0.001 | 0.001 | 0.001 | 0.002 | 0.002 | 0.127 | 0.004 | 0.005 | 0.002 | 187 | 1.59 |
| 3.0 | 0.001 | 0.048 | 0.001 | 0.210 | 0.000 | 0.001 | 0.002 | 0.001 | 0.002 | 0.002 | 0.159 | 0.006 | 0.006 | 0.002 | 232 | 1.92 |
| 3.2 | 0.001 | 0.047 | 0.001 | 0.316 | 0.000 | 0.002 | 0.003 | 0.002 | 0.002 | 0.002 | 0.188 | 0.008 | 0.006 | 0.002 | 268 | 2.15 |
| 3.4 | 0.001 | 0.037 | 0.001 | 0.460 | 0.001 | 0.002 | 0.003 | 0.003 | 0.001 | 0.003 | 0.176 | 0.006 | 0.005 | 0.002 | 294 | 2.25 |
| 3.6 | 0.001 | 0.033 | 0.001 | 0.656 | 0.001 | 0.003 | 0.005 | 0.004 | 0.002 | 0.003 | 0.175 | 0.005 | 0.005 | 0.002 | 320 | 2.33 |
| 3.8 | 0.001 | 0.031 | 0.001 | 0.809 | 0.001 | 0.004 | 0.007 | 0.006 | 0.002 | 0.005 | 0.193 | 0.004 | 0.005 | 0.002 | 350 | 2.49 |
| 4.0 | 0.001 | 0.030 | 0.001 | 0.852 | 0.001 | 0.006 | 0.009 | 0.006 | 0.002 | 0.006 | 0.206 | 0.005 | 0.006 | 0.002 | 372 | 2.65 |
| 4.2 | 0.001 | 0.030 | 0.001 | 0.791 | 0.001 | 0.008 | 0.013 | 0.006 | 0.002 | 0.008 | 0.209 | 0.004 | 0.007 | 0.002 | 390 | 2.81 |
| 4.4 | 0.001 | 0.028 | 0.001 | 0.723 | 0.002 | 0.010 | 0.016 | 0.006 | 0.003 | 0.009 | 0.234 | 0.004 | 0.007 | 0.002 | 424 | 3.05 |
| 4.6 | 0.001 | 0.026 | 0.002 | 0.662 | 0.002 | 0.014 | 0.016 | 0.005 | 0.004 | 0.009 | 0.306 | 0.005 | 0.007 | 0.002 | 489 | 3.47 |
| 4.8 | 0.001 | 0.024 | 0.002 | 0.597 | 0.003 | 0.016 | 0.013 | 0.005 | 0.005 | 0.010 | 0.411 | 0.007 | 0.007 | 0.002 | 578 | 4.03 |
| 5.0 | 0.001 | 0.022 | 0.002 | 0.537 | 0.004 | 0.017 | 0.010 | 0.004 | 0.006 | 0.010 | 0.515 | 0.009 | 0.006 | 0.002 | 659 | 4.52 |
| 5.2 | 0.001 | 0.021 | 0.002 | 0.472 | 0.006 | 0.015 | 0.008 | 0.004 | 0.006 | 0.010 | 0.555 | 0.009 | 0.006 | 0.002 | 707 | 4.79 |
| 5.4 | 0.001 | 0.022 | 0.002 | 0.437 | 0.007 | 0.013 | 0.008 | 0.003 | 0.006 | 0.010 | 0.580 | 0.009 | 0.006 | 0.002 | 719 | 4.82 |
| 5.6 | 0.001 | 0.024 | 0.002 | 0.419 | 0.007 | 0.012 | 0.007 | 0.003 | 0.006 | 0.009 | 0.559 | 0.007 | 0.005 | 0.002 | 697 | 4.64 |
| 5.8 | 0.001 | 0.026 | 0.002 | 0.419 | 0.006 | 0.012 | 0.007 | 0.003 | 0.006 | 0.010 | 0.503 | 0.006 | 0.006 | 0.002 | 645 | 4.36 |
| 6.0 | 0.001 | 0.027 | 0.002 | 0.411 | 0.007 | 0.011 | 0.006 | 0.002 | 0.006 | 0.010 | 0.429 | 0.006 | 0.006 | 0.002 | 586 | 4.09 |
| 6.2 | 0.001 | 0.027 | 0.002 | 0.407 | 0.007 | 0.010 | 0.006 | 0.002 | 0.007 | 0.009 | 0.388 | 0.007 | 0.006 | 0.002 | 542 | 3.94 |
| 6.4 | 0.000 | 0.029 | 0.002 | 0.417 | 0.008 | 0.011 | 0.006 | 0.002 | 0.009 | 0.009 | 0.382 | 0.007 | 0.007 | 0.002 | 510 | 3.9 |
| 6.6 | 0.001 | 0.028 | 0.002 | 0.405 | 0.010 | 0.012 | 0.005 | 0.001 | 0.011 | 0.008 | 0.344 | 0.007 | 0.007 | 0.002 | 463 | 3.83 |
| 6.8 | 0.001 | 0.023 | 0.002 | 0.355 | 0.011 | 0.011 | 0.004 | 0.001 | 0.014 | 0.007 | 0.269 | 0.010 | 0.005 | 0.001 | 394 | 3.73 |
| 7.0 | 0.001 | 0.022 | 0.001 | 0.298 | 0.012 | 0.008 | 0.003 | 0.001 | 0.018 | 0.005 | 0.192 | 0.014 | 0.003 | 0.001 | 320 | 3.68 |
| 7.2 | 0.001 | 0.022 | 0.001 | 0.260 | 0.011 | 0.006 | 0.002 | 0.001 | 0.020 | 0.004 | 0.148 | 0.021 | 0.002 | 0.001 | 256 | 3.66 |
| 7.4 | 0.001 | 0.020 | 0.001 | 0.205 | 0.009 | 0.004 | 0.002 | 0.000 | 0.017 | 0.003 | 0.103 | 0.027 | 0.002 | 0.001 | 196 | 3.54 |
| 7.6 | 0.001 | 0.015 | 0.001 | 0.129 | 0.004 | 0.002 | 0.001 | 0.000 | 0.012 | 0.002 | 0.053 | 0.030 | 0.002 | 0.000 | 141 | 3.33 |
| 7.8 | 0.001 | 0.011 | 0.001 | 0.090 | 0.001 | 0.001 | 0.001 | 0.000 | 0.005 | 0.001 | 0.024 | 0.040 | 0.002 | 0.000 | 99.1 | 3.12 |
| 8.0 | 0.001 | 0.006 | 0.001 | 0.081 | 0.001 | 0.000 | 0.001 | 0.000 | 0.003 | 0.001 | 0.014 | 0.043 | 0.002 | 0.000 | 68.5 | 2.59 |
| 8.2 | 0.000 | 0.002 | 0.001 | 0.037 | 0.000 | 0.000 | 0.000 | 0.000 | 0.001 | 0.000 | 0.006 | 0.019 | 0.001 | 0.000 | 38.6 | 1.58 |
| 8.4 | 0.000 | 0.000 | 0.000 | 0.004 | 0.000 | 0.000 | 0.000 | 0.000 | 0.000 | 0.000 | 0.001 | 0.002 | 0.000 | 0.000 | 14.6 | 0.614 |
| 17.6 | 0.002 | 0.000 | 0.000 | 0.000 | 0.000 | 0.000 | 0.000 | 0.000 | 0.000 | 0.000 | 0.000 | 0.000 | 0.000 | 0.001 | 26.7 | 0.45 |
| 17.8 | 0.030 | 0.000 | 0.000 | 0.000 | 0.000 | 0.000 | 0.000 | 0.000 | 0.000 | 0.000 | 0.000 | 0.000 | 0.000 | 0.008 | 66.5 | 1.12 |
| 18.0 | 0.065 | 0.000 | 0.000 | 0.000 | 0.000 | 0.000 | 0.000 | 0.000 | 0.001 | 0.001 | 0.001 | 0.000 | 0.001 | 0.018 | 98.7 | 1.67 |
| 18.2 | 0.036 | 0.000 | 0.000 | 0.000 | 0.000 | 0.000 | 0.000 | 0.000 | 0.000 | 0.000 | 0.001 | 0.000 | 0.001 | 0.010 | 110 | 1.88 |
| 18.4 | 0.061 | 0.000 | 0.000 | 0.000 | 0.000 | 0.000 | 0.000 | 0.000 | 0.000 | 0.001 | 0.001 | 0.001 | 0.001 | 0.016 | 124 | 2.15 |
| 18.6 | 0.072 | 0.000 | 0.000 | 0.000 | 0.000 | 0.000 | 0.000 | 0.000 | 0.001 | 0.001 | 0.001 | 0.001 | 0.001 | 0.016 | 142 | 2.51 |
| 18.8 | 0.088 | 0.000 | 0.001 | 0.000 | 0.000 | 0.000 | 0.000 | 0.000 | 0.002 | 0.002 | 0.002 | 0.001 | 0.001 | 0.014 | 148 | 2.68 |
| 19.0 | 0.087 | 0.000 | 0.001 | 0.000 | 0.000 | 0.000 | 0.000 | 0.000 | 0.001 | 0.001 | 0.001 | 0.003 | 0.002 | 0.015 | 130 | 2.39 |
| 19.2 | 0.043 | 0.000 | 0.000 | 0.000 | 0.000 | 0.000 | 0.000 | 0.000 | 0.001 | 0.001 | 0.001 | 0.002 | 0.001 | 0.008 | 82.8 | 1.53 |
| 19.4 | 0.005 | 0.000 | 0.000 | 0.000 | 0.000 | 0.000 | 0.000 | 0.000 | 0.000 | 0.000 | 0.000 | 0.000 | 0.000 | 0.001 | 33.4 | 0.622 |
| 20.2 | 0.000 | 0.000 | 0.000 | 0.000 | 0.000 | 0.000 | 0.000 | 0.000 | 0.000 | 0.000 | 0.000 | 0.000 | 0.000 | 0.008 | 267 | 3.52 |
| 20.4 | 0.000 | 0.000 | 0.000 | 0.000 | 0.000 | 0.000 | 0.000 | 0.000 | 0.000 | 0.000 | 0.000 | 0.000 | 0.000 | 0.133 | 880 | 11.6 |
| 20.6 | 0.002 | 0.001 | 0.001 | 0.000 | 0.000 | 0.000 | 0.000 | 0.000 | 0.000 | 0.000 | 0.000 | 0.000 | 0.000 | 0.562 | 1810 | 24 |
| 20.8 | 0.006 | 0.001 | 0.003 | 0.000 | 0.000 | 0.000 | 0.000 | 0.000 | 0.000 | 0.000 | 0.000 | 0.000 | 0.000 | 0.785 | 2640 | 34.8 |
| 21.0 | 0.016 | 0.001 | 0.009 | 0.001 | 0.000 | 0.000 | 0.000 | 0.000 | 0.000 | 0.000 | 0.000 | 0.000 | 0.000 | 0.808 | 3220 | 42.6 |
| 21.2 | 0.023 | 0.001 | 0.013 | 0.001 | 0.000 | 0.000 | 0.000 | 0.000 | 0.000 | 0.000 | 0.000 | 0.000 | 0.000 | 1.146 | 3460 | 45.8 |
| 21.4 | 0.014 | 0.000 | 0.008 | 0.001 | 0.000 | 0.000 | 0.000 | 0.000 | 0.000 | 0.000 | 0.000 | 0.000 | 0.000 | 0.941 | 2860 | 37.9 |
| 21.6 | 0.009 | 0.000 | 0.002 | 0.000 | 0.000 | 0.000 | 0.000 | 0.000 | 0.000 | 0.000 | 0.000 | 0.000 | 0.000 | 0.322 | 1610 | 21.4 |
| 21.8 | 0.003 | 0.000 | 0.000 | 0.000 | 0.000 | 0.000 | 0.000 | 0.000 | 0.000 | 0.000 | 0.000 | 0.000 | 0.000 | 0.053 | 595 | 7.89 |
| 22.0 | 0.000 | 0.000 | 0.000 | 0.000 | 0.000 | 0.000 | 0.000 | 0.000 | 0.000 | 0.000 | 0.000 | 0.000 | 0.000 | 0.003 | 142 | 1.88 |
| 23.4 | 0.000 | 0.000 | 0.001 | 0.000 | 0.000 | 0.000 | 0.000 | 0.000 | 0.000 | 0.000 | 0.000 | 0.000 | 0.000 | 0.000 | 26.3 | 0.558 |
| 23.6 | 0.000 | 0.000 | 0.021 | 0.000 | 0.000 | 0.000 | 0.000 | 0.000 | 0.000 | 0.000 | 0.000 | 0.000 | 0.000 | 0.000 | 116 | 2.45 |
| 23.8 | 0.000 | 0.000 | 0.157 | 0.000 | 0.001 | 0.002 | 0.002 | 0.001 | 0.000 | 0.000 | 0.000 | 0.000 | 0.000 | 0.000 | 335 | 7.09 |
| 24.0 | 0.000 | 0.000 | 0.401 | 0.000 | 0.001 | 0.004 | 0.005 | 0.002 | 0.000 | 0.001 | 0.001 | 0.000 | 0.000 | 0.001 | 696 | 14.7 |
| 24.2 | 0.000 | 0.000 | 0.783 | 0.000 | 0.002 | 0.007 | 0.008 | 0.003 | 0.001 | 0.003 | 0.003 | 0.000 | 0.000 | 0.003 | 1090 | 23 |
| 24.4 | 0.000 | 0.000 | 0.941 | 0.000 | 0.002 | 0.008 | 0.008 | 0.004 | 0.002 | 0.003 | 0.003 | 0.000 | 0.000 | 0.007 | 1300 | 27.5 |
| 24.6 | 0.000 | 0.000 | 0.835 | 0.000 | 0.003 | 0.008 | 0.005 | 0.003 | 0.002 | 0.003 | 0.002 | 0.001 | 0.001 | 0.011 | 1260 | 26.5 |
| 24.8 | 0.000 | 0.000 | 0.668 | 0.000 | 0.004 | 0.006 | 0.003 | 0.002 | 0.002 | 0.002 | 0.001 | 0.001 | 0.001 | 0.011 | 1010 | 21.4 |
| 25.0 | 0.000 | 0.000 | 0.404 | 0.000 | 0.004 | 0.003 | 0.001 | 0.001 | 0.002 | 0.001 | 0.001 | 0.001 | 0.001 | 0.005 | 690 | 14.6 |
| 25.2 | 0.000 | 0.000 | 0.204 | 0.000 | 0.003 | 0.001 | 0.000 | 0.000 | 0.001 | 0.001 | 0.000 | 0.000 | 0.000 | 0.002 | 402 | 8.5 |
| 25.4 | 0.000 | 0.000 | 0.111 | 0.000 | 0.001 | 0.001 | 0.000 | 0.000 | 0.000 | 0.000 | 0.000 | 0.000 | 0.000 | 0.002 | 206 | 4.36 |
| 25.6 | 0.000 | 0.000 | 0.031 | 0.000 | 0.000 | 0.000 | 0.000 | 0.000 | 0.000 | 0.000 | 0.000 | 0.000 | 0.000 | 0.001 | 87 | 1.84 |
| 25.8 | 0.000 | 0.000 | 0.002 | 0.000 | 0.000 | 0.000 | 0.000 | 0.000 | 0.000 | 0.000 | 0.000 | 0.000 | 0.000 | 0.000 | 25.9 | 0.549 |

The peaks at 1.5 keV are below. A peak's place in LAK is the energy that has the same share of the electrons above it.

| Phase | Binding energy (eV) | In LAK (eV) | Height (b/eV per atom) | Made of |
| --- | --- | --- | --- | --- |
| F1-1 | 5.4 ± 0.1 | 5.5 | 719 | Zn d 85% |
| F1-1 | 18.8 ± 0.6 | 19.4 | 148 | O s 58%, Sn d 36% |
| F1-1 | 21.2 ± 0.3 | 21.5 | 3460 | Sn d 99% |
| F1-1 | 24.5 ± 0.8 | 25.3 | 1310 | F s 97% |

### ZnF2, a competing phase

In r²SCAN, on a 9×6×6 mesh, the highest filled level is at 0.3368 eV. The settings and the last cycles are below, and then, as a sample of VASP's projections, those of the highest filled band at the first k-point. The atoms are 4 F, 2 Zn, in that order.

```
ENCUT = 500
ISMEAR = 0
SIGMA = 0.03
METAGGA = R2SCAN
LORBIT = 1
RWIGS = 0.85 1.22

       N       E                     dE             d eps       ncg     rms          rms(c)
DAV:   6    -0.457402375899E+02   -0.18869E-04   -0.68302E-06  3152   0.214E-01    0.766E-03
DAV:   7    -0.457402371012E+02    0.48870E-06   -0.24104E-06  3136   0.592E-02
   1 F= -.45740237E+02 E0= -.45740237E+02  d E =-.695110E-11

band    26 # energy    0.33680107 # occ.  1.99999998
ion      s     py     pz     px    dxy    dyz    dz2    dxz  x2-y2    tot
    1  0.000  0.052  0.000  0.052  0.000  0.000  0.000  0.000  0.000  0.104
    2  0.000  0.052  0.000  0.052  0.000  0.000  0.000  0.000  0.000  0.104
    3  0.000  0.052  0.000  0.052  0.000  0.000  0.000  0.000  0.000  0.104
    4  0.000  0.052  0.000  0.052  0.000  0.000  0.000  0.000  0.000  0.104
    5  0.001  0.000  0.000  0.000  0.087  0.000  0.171  0.000  0.000  0.259
    6  0.001  0.000  0.000  0.000  0.087  0.000  0.171  0.000  0.000  0.259
tot    0.003  0.207  0.000  0.207  0.174  0.000  0.342  0.000  0.000  0.933
```

In LAK, on a 9×6×6 mesh, the highest filled level is at 0.4146 eV. The settings and the last cycles are below, and then, as a sample of VASP's projections, those of the highest filled band at the first k-point. The atoms are 4 F, 2 Zn, in that order.

```
ENCUT = 500
ISMEAR = 0
SIGMA = 0.03
METAGGA = LAK
LORBIT = 1
RWIGS = 0.85 1.22

       N       E                     dE             d eps       ncg     rms          rms(c)
DAV:   9     0.731669034827E+01    0.13014E-04   -0.61617E-06  2744   0.586E-02    0.149E-03
DAV:  10     0.731669179830E+01    0.14500E-05   -0.21848E-06  2608   0.353E-02
   1 F= 0.73166918E+01 E0= 0.73166918E+01  d E =-.594265E-37

band    26 # energy    0.41455780 # occ.  2.00000000
ion      s     py     pz     px    dxy    dyz    dz2    dxz  x2-y2    tot
    1  0.000  0.051  0.000  0.051  0.000  0.000  0.000  0.000  0.000  0.103
    2  0.000  0.051  0.000  0.051  0.000  0.000  0.000  0.000  0.000  0.103
    3  0.000  0.051  0.000  0.051  0.000  0.000  0.000  0.000  0.000  0.103
    4  0.000  0.051  0.000  0.051  0.000  0.000  0.000  0.000  0.000  0.103
    5  0.001  0.000  0.000  0.000  0.088  0.000  0.172  0.000  0.000  0.261
    6  0.001  0.000  0.000  0.000  0.088  0.000  0.172  0.000  0.000  0.261
tot    0.002  0.206  0.000  0.206  0.176  0.000  0.344  0.000  0.000  0.934
```

The filled states of r²SCAN, per eV and atom, summed from VASP's projections with a Gaussian of standard deviation 0.15 eV, and the two spectra in barns per eV and atom, are below. Rows with next to no filled states are left out.

| Binding energy (eV) | F s | F p | Zn s | Zn p | Zn d | At 1.5 keV | At 6 keV |
| --- | --- | --- | --- | --- | --- | --- | --- |
| -0.4 | 0.000 | 0.000 | 0.000 | 0.000 | 0.000 | 18.2 | 0.0908 |
| -0.2 | 0.000 | 0.017 | 0.000 | 0.000 | 0.017 | 79 | 0.396 |
| 0.0 | 0.000 | 0.143 | 0.000 | 0.000 | 0.143 | 210 | 1.06 |
| 0.2 | 0.001 | 0.336 | 0.001 | 0.002 | 0.335 | 369 | 1.87 |
| 0.4 | 0.002 | 0.430 | 0.001 | 0.003 | 0.428 | 468 | 2.41 |
| 0.6 | 0.002 | 0.403 | 0.001 | 0.005 | 0.406 | 467 | 2.45 |
| 0.8 | 0.003 | 0.280 | 0.002 | 0.005 | 0.294 | 418 | 2.27 |
| 1.0 | 0.004 | 0.246 | 0.003 | 0.006 | 0.267 | 421 | 2.37 |
| 1.2 | 0.005 | 0.416 | 0.004 | 0.008 | 0.377 | 524 | 2.94 |
| 1.4 | 0.004 | 0.878 | 0.004 | 0.007 | 0.516 | 669 | 3.67 |
| 1.6 | 0.004 | 1.196 | 0.004 | 0.007 | 0.609 | 744 | 4.03 |
| 1.8 | 0.004 | 0.904 | 0.003 | 0.007 | 0.497 | 721 | 3.92 |
| 2.0 | 0.005 | 0.692 | 0.003 | 0.009 | 0.479 | 688 | 3.8 |
| 2.2 | 0.006 | 0.528 | 0.005 | 0.013 | 0.544 | 710 | 3.98 |
| 2.4 | 0.004 | 0.365 | 0.006 | 0.015 | 0.572 | 835 | 4.63 |
| 2.6 | 0.002 | 0.298 | 0.007 | 0.017 | 0.853 | 1120 | 6.06 |
| 2.8 | 0.002 | 0.325 | 0.011 | 0.019 | 1.497 | 1440 | 7.64 |
| 3.0 | 0.002 | 0.317 | 0.010 | 0.016 | 1.482 | 1510 | 7.97 |
| 3.2 | 0.001 | 0.358 | 0.006 | 0.015 | 1.104 | 1350 | 7.13 |
| 3.4 | 0.001 | 0.504 | 0.006 | 0.022 | 0.969 | 1130 | 6.14 |
| 3.6 | 0.002 | 0.566 | 0.008 | 0.027 | 0.717 | 927 | 5.3 |
| 3.8 | 0.003 | 0.579 | 0.012 | 0.027 | 0.546 | 754 | 4.61 |
| 4.0 | 0.003 | 0.503 | 0.014 | 0.022 | 0.459 | 633 | 4.1 |
| 4.2 | 0.002 | 0.451 | 0.016 | 0.018 | 0.398 | 567 | 3.79 |
| 4.4 | 0.002 | 0.437 | 0.017 | 0.017 | 0.370 | 577 | 3.81 |
| 4.6 | 0.001 | 0.489 | 0.012 | 0.016 | 0.497 | 671 | 4.24 |
| 4.8 | 0.001 | 0.682 | 0.015 | 0.020 | 0.728 | 731 | 4.65 |
| 5.0 | 0.001 | 0.547 | 0.021 | 0.018 | 0.497 | 634 | 4.49 |
| 5.2 | 0.001 | 0.398 | 0.034 | 0.014 | 0.252 | 462 | 4.11 |
| 5.4 | 0.002 | 0.408 | 0.049 | 0.015 | 0.194 | 336 | 3.83 |
| 5.6 | 0.002 | 0.326 | 0.046 | 0.011 | 0.134 | 248 | 3.31 |
| 5.8 | 0.001 | 0.205 | 0.033 | 0.005 | 0.088 | 166 | 2.42 |
| 6.0 | 0.001 | 0.098 | 0.018 | 0.002 | 0.040 | 92.3 | 1.44 |
| 6.2 | 0.000 | 0.035 | 0.008 | 0.000 | 0.011 | 40.5 | 0.69 |
| 6.4 | 0.000 | 0.007 | 0.002 | 0.000 | 0.002 | 13.5 | 0.254 |
| 6.6 | 0.000 | 0.001 | 0.000 | 0.000 | 0.000 | 3.28 | 0.067 |
| 21.8 | 0.001 | 0.000 | 0.000 | 0.000 | 0.000 | 116 | 2.45 |
| 22.0 | 0.069 | 0.000 | 0.000 | 0.000 | 0.001 | 526 | 11.1 |
| 22.2 | 0.788 | 0.000 | 0.001 | 0.006 | 0.009 | 1360 | 28.7 |
| 22.4 | 1.876 | 0.000 | 0.003 | 0.015 | 0.019 | 2080 | 44.1 |
| 22.6 | 1.495 | 0.000 | 0.008 | 0.015 | 0.010 | 2030 | 43.1 |
| 22.8 | 0.810 | 0.000 | 0.011 | 0.007 | 0.003 | 1370 | 29.3 |
| 23.0 | 0.333 | 0.000 | 0.007 | 0.002 | 0.001 | 696 | 14.9 |
| 23.2 | 0.083 | 0.000 | 0.002 | 0.000 | 0.000 | 268 | 5.8 |
| 23.4 | 0.008 | 0.000 | 0.000 | 0.000 | 0.000 | 74.7 | 1.62 |

The peaks at 1.5 keV are below. A peak's place in LAK is the energy that has the same share of the electrons above it.

| Phase | Binding energy (eV) | In LAK (eV) | Height (b/eV per atom) | Made of |
| --- | --- | --- | --- | --- |
| ZnF2 | 2.9 ± <0.1 | 2.9 | 1520 | Zn d 95% |
| ZnF2 | 4.8 ± <0.1 | 4.8 | 731 | Zn d 84%, F p 12% |
| ZnF2 | 22.5 ± 0.6 | 23.1 | 2160 | F s 99% |

### MgF2, a competing phase

In r²SCAN, on a 9×6×6 mesh, the highest filled level is at -1.1626 eV. The settings and the last cycles are below, and then, as a sample of VASP's projections, those of the highest filled band at the first k-point. The atoms are 4 F, 2 Mg, in that order.

```
ENCUT = 500
ISMEAR = 0
SIGMA = 0.03
METAGGA = R2SCAN
LORBIT = 1
RWIGS = 0.85 1.41

       N       E                     dE             d eps       ncg     rms          rms(c)
DAV:   6    -0.438671958516E+02   -0.65058E-05   -0.18819E-05  2832   0.451E-02    0.516E-03
DAV:   7    -0.438671961331E+02   -0.28145E-06   -0.93220E-07  2232   0.193E-02
   1 F= -.43867196E+02 E0= -.43867196E+02  d E =-.160765E-19

band    16 # energy   -1.16260540 # occ.  2.00000000
ion      s     py     pz     px    dxy    dyz    dz2    dxz  x2-y2    tot
    1  0.000  0.103  0.000  0.103  0.000  0.000  0.000  0.000  0.000  0.205
    2  0.000  0.103  0.000  0.103  0.000  0.000  0.000  0.000  0.000  0.205
    3  0.000  0.103  0.000  0.103  0.000  0.000  0.000  0.000  0.000  0.205
    4  0.000  0.103  0.000  0.103  0.000  0.000  0.000  0.000  0.000  0.205
    5  0.000  0.000  0.000  0.000  0.000  0.000  0.000  0.000  0.000  0.000
    6  0.000  0.000  0.000  0.000  0.000  0.000  0.000  0.000  0.000  0.000
tot    0.000  0.411  0.000  0.411  0.000  0.000  0.000  0.000  0.000  0.821
```

In LAK, on a 9×6×6 mesh, the highest filled level is at -1.1523 eV. The settings and the last cycles are below, and then, as a sample of VASP's projections, those of the highest filled band at the first k-point. The atoms are 4 F, 2 Mg, in that order.

```
ENCUT = 500
ISMEAR = 0
SIGMA = 0.03
METAGGA = LAK
LORBIT = 1
RWIGS = 0.85 1.41

       N       E                     dE             d eps       ncg     rms          rms(c)
DAV:   6    -0.308142497513E+02   -0.63223E-05   -0.13945E-05  2448   0.565E-02    0.281E-03
DAV:   7    -0.308142459540E+02    0.37973E-05   -0.37289E-06  2192   0.309E-02
   1 F= -.30814246E+02 E0= -.30814246E+02  d E =-.152676E-34

band    16 # energy   -1.15233580 # occ.  2.00000000
ion      s     py     pz     px    dxy    dyz    dz2    dxz  x2-y2    tot
    1  0.000  0.103  0.000  0.103  0.000  0.000  0.000  0.000  0.000  0.205
    2  0.000  0.103  0.000  0.103  0.000  0.000  0.000  0.000  0.000  0.205
    3  0.000  0.103  0.000  0.103  0.000  0.000  0.000  0.000  0.000  0.205
    4  0.000  0.103  0.000  0.103  0.000  0.000  0.000  0.000  0.000  0.205
    5  0.000  0.000  0.000  0.000  0.000  0.000  0.000  0.000  0.000  0.000
    6  0.000  0.000  0.000  0.000  0.000  0.000  0.000  0.000  0.000  0.000
tot    0.000  0.410  0.000  0.410  0.000  0.000  0.000  0.000  0.000  0.821
```

The filled states of r²SCAN, per eV and atom, summed from VASP's projections with a Gaussian of standard deviation 0.15 eV, and the two spectra in barns per eV and atom, are below. Rows with next to no filled states are left out.

| Binding energy (eV) | F s | F p | Mg s | Mg p | Mg d | At 1.5 keV | At 6 keV |
| --- | --- | --- | --- | --- | --- | --- | --- |
| -0.2 | 0.000 | 0.008 | 0.000 | 0.000 | 0.000 | 6.76 | 0.0372 |
| 0.0 | 0.000 | 0.073 | 0.000 | 0.000 | 0.000 | 25.6 | 0.141 |
| 0.2 | 0.000 | 0.326 | 0.000 | 0.001 | 0.002 | 68 | 0.377 |
| 0.4 | 0.000 | 0.913 | 0.001 | 0.006 | 0.010 | 127 | 0.706 |
| 0.6 | 0.001 | 1.378 | 0.002 | 0.012 | 0.022 | 168 | 0.942 |
| 0.8 | 0.000 | 1.160 | 0.002 | 0.014 | 0.027 | 174 | 0.977 |
| 1.0 | 0.001 | 0.920 | 0.002 | 0.019 | 0.043 | 172 | 0.98 |
| 1.2 | 0.001 | 1.316 | 0.004 | 0.038 | 0.093 | 187 | 1.08 |
| 1.4 | 0.001 | 1.415 | 0.006 | 0.060 | 0.098 | 193 | 1.13 |
| 1.6 | 0.001 | 1.057 | 0.008 | 0.066 | 0.056 | 172 | 1.06 |
| 1.8 | 0.002 | 0.834 | 0.012 | 0.065 | 0.032 | 146 | 0.953 |
| 2.0 | 0.002 | 0.735 | 0.015 | 0.062 | 0.023 | 128 | 0.898 |
| 2.2 | 0.003 | 0.665 | 0.018 | 0.052 | 0.022 | 117 | 0.87 |
| 2.4 | 0.003 | 0.606 | 0.019 | 0.043 | 0.027 | 108 | 0.845 |
| 2.6 | 0.003 | 0.555 | 0.021 | 0.045 | 0.027 | 103 | 0.837 |
| 2.8 | 0.002 | 0.548 | 0.024 | 0.058 | 0.024 | 101 | 0.879 |
| 3.0 | 0.002 | 0.510 | 0.034 | 0.056 | 0.021 | 103 | 1 |
| 3.2 | 0.002 | 0.488 | 0.061 | 0.045 | 0.019 | 106 | 1.18 |
| 3.4 | 0.002 | 0.493 | 0.079 | 0.042 | 0.016 | 101 | 1.23 |
| 3.6 | 0.002 | 0.343 | 0.063 | 0.027 | 0.010 | 78.7 | 1.01 |
| 3.8 | 0.001 | 0.160 | 0.034 | 0.011 | 0.005 | 47.7 | 0.64 |
| 4.0 | 0.000 | 0.055 | 0.014 | 0.002 | 0.002 | 22.2 | 0.31 |
| 4.2 | 0.000 | 0.012 | 0.003 | 0.000 | 0.001 | 7.89 | 0.114 |
| 4.4 | 0.000 | 0.001 | 0.000 | 0.000 | 0.000 | 2.02 | 0.0301 |
| 20.6 | 0.014 | 0.000 | 0.000 | 0.000 | 0.001 | 279 | 5.92 |
| 20.8 | 0.324 | 0.000 | 0.001 | 0.006 | 0.011 | 915 | 19.4 |
| 21.0 | 1.469 | 0.000 | 0.003 | 0.033 | 0.046 | 1750 | 37.2 |
| 21.2 | 1.719 | 0.000 | 0.011 | 0.048 | 0.039 | 2080 | 44.1 |
| 21.4 | 1.092 | 0.000 | 0.021 | 0.033 | 0.014 | 1680 | 35.6 |
| 21.6 | 0.571 | 0.000 | 0.021 | 0.013 | 0.004 | 1020 | 21.7 |
| 21.8 | 0.237 | 0.000 | 0.013 | 0.004 | 0.001 | 497 | 10.6 |
| 22.0 | 0.056 | 0.000 | 0.004 | 0.001 | 0.000 | 188 | 4.01 |
| 22.2 | 0.004 | 0.000 | 0.000 | 0.000 | 0.000 | 51.4 | 1.1 |

The peaks at 1.5 keV are below. A peak's place in LAK is the energy that has the same share of the electrons above it.

| Phase | Binding energy (eV) | In LAK (eV) | Height (b/eV per atom) | Made of |
| --- | --- | --- | --- | --- |
| MgF2 | 1.3 ± <0.1 | 1.3 | 193 | F p 96% |
| MgF2 | 21.2 ± 0.6 | 21.8 | 2080 | F s 100% |

### SnO2, a competing phase

In r²SCAN, on a 9×6×6 mesh, the highest filled level is at 4.4781 eV. The settings and the last cycles are below, and then, as a sample of VASP's projections, those of the highest filled band at the first k-point. The atoms are 4 O, 2 Sn, in that order.

```
ENCUT = 500
ISMEAR = 0
SIGMA = 0.03
METAGGA = R2SCAN
LORBIT = 1
RWIGS = 0.85 1.39

       N       E                     dE             d eps       ncg     rms          rms(c)
DAV:  11    -0.847731850519E+02    0.27978E-04   -0.10966E-04  4408   0.477E-01    0.245E-01
DAV:  12    -0.847731880570E+02   -0.30051E-05   -0.53057E-05  4086   0.943E-02
   1 F= -.84773188E+02 E0= -.84773188E+02  d E =-.407274E-11

band    26 # energy    4.47813373 # occ.  1.99999999
ion      s     py     pz     px    dxy    dyz    dz2    dxz  x2-y2  fy3x2   fxyz   fyz2    fz3   fxz2   fzx2    fx3    tot
    1  0.000  0.093  0.000  0.093  0.000  0.000  0.000  0.000  0.000  0.000  0.000  0.000  0.000  0.000  0.000  0.000  0.186
    2  0.000  0.093  0.000  0.093  0.000  0.000  0.000  0.000  0.000  0.000  0.000  0.000  0.000  0.000  0.000  0.000  0.186
    3  0.000  0.093  0.000  0.093  0.000  0.000  0.000  0.000  0.000  0.000  0.000  0.000  0.000  0.000  0.000  0.000  0.186
    4  0.000  0.093  0.000  0.093  0.000  0.000  0.000  0.000  0.000  0.000  0.000  0.000  0.000  0.000  0.000  0.000  0.186
    5  0.000  0.000  0.000  0.000  0.000  0.000  0.000  0.000  0.000  0.000  0.000  0.000  0.000  0.000  0.000  0.000  0.000
    6  0.000  0.000  0.000  0.000  0.000  0.000  0.000  0.000  0.000  0.000  0.000  0.000  0.000  0.000  0.000  0.000  0.000
tot    0.000  0.372  0.000  0.372  0.000  0.000  0.000  0.000  0.000  0.000  0.000  0.000  0.000  0.000  0.000  0.000  0.745
```

In LAK, on a 9×6×6 mesh, the highest filled level is at 4.6744 eV. The settings and the last cycles are below, and then, as a sample of VASP's projections, those of the highest filled band at the first k-point. The atoms are 4 O, 2 Sn, in that order.

```
ENCUT = 500
ISMEAR = 0
SIGMA = 0.03
METAGGA = LAK
LORBIT = 1
RWIGS = 0.85 1.39

       N       E                     dE             d eps       ncg     rms          rms(c)
DAV:  13     0.255731905748E+02    0.12481E-04   -0.12378E-06  2744   0.537E-02    0.807E-03
DAV:  14     0.255731903557E+02   -0.21912E-06   -0.10212E-06  2680   0.327E-02
   1 F= 0.25573190E+02 E0= 0.25573190E+02  d E =-.125794E-12

band    26 # energy    4.67442444 # occ.  2.00000000
ion      s     py     pz     px    dxy    dyz    dz2    dxz  x2-y2  fy3x2   fxyz   fyz2    fz3   fxz2   fzx2    fx3    tot
    1  0.000  0.093  0.000  0.093  0.000  0.000  0.000  0.000  0.000  0.000  0.000  0.000  0.000  0.000  0.000  0.000  0.186
    2  0.000  0.093  0.000  0.093  0.000  0.000  0.000  0.000  0.000  0.000  0.000  0.000  0.000  0.000  0.000  0.000  0.186
    3  0.000  0.093  0.000  0.093  0.000  0.000  0.000  0.000  0.000  0.000  0.000  0.000  0.000  0.000  0.000  0.000  0.186
    4  0.000  0.093  0.000  0.093  0.000  0.000  0.000  0.000  0.000  0.000  0.000  0.000  0.000  0.000  0.000  0.000  0.186
    5  0.000  0.000  0.000  0.000  0.000  0.000  0.000  0.000  0.000  0.000  0.000  0.000  0.000  0.000  0.000  0.000  0.000
    6  0.000  0.000  0.000  0.000  0.000  0.000  0.000  0.000  0.000  0.000  0.000  0.000  0.000  0.000  0.000  0.000  0.000
tot    0.000  0.371  0.000  0.371  0.000  0.000  0.000  0.000  0.000  0.000  0.000  0.000  0.000  0.000  0.000  0.000  0.742
```

The filled states of r²SCAN, per eV and atom, summed from VASP's projections with a Gaussian of standard deviation 0.15 eV, and the two spectra in barns per eV and atom, are below. Rows with next to no filled states are left out.

| Binding energy (eV) | O s | O p | Sn s | Sn p | Sn d | Sn f | At 1.5 keV | At 6 keV |
| --- | --- | --- | --- | --- | --- | --- | --- | --- |
| -0.2 | 0.000 | 0.003 | 0.000 | 0.000 | 0.000 | 0.000 | 1.38 | 0.0109 |
| 0.0 | 0.000 | 0.024 | 0.000 | 0.000 | 0.000 | 0.000 | 5.59 | 0.0486 |
| 0.2 | 0.000 | 0.083 | 0.000 | 0.000 | 0.001 | 0.001 | 18.7 | 0.179 |
| 0.4 | 0.000 | 0.215 | 0.000 | 0.001 | 0.003 | 0.003 | 52.5 | 0.543 |
| 0.6 | 0.001 | 0.536 | 0.000 | 0.002 | 0.015 | 0.012 | 115 | 1.26 |
| 0.8 | 0.001 | 0.971 | 0.001 | 0.006 | 0.033 | 0.024 | 191 | 2.2 |
| 1.0 | 0.001 | 1.007 | 0.002 | 0.008 | 0.047 | 0.024 | 252 | 3.06 |
| 1.2 | 0.002 | 0.912 | 0.003 | 0.010 | 0.061 | 0.020 | 282 | 3.61 |
| 1.4 | 0.003 | 0.703 | 0.003 | 0.013 | 0.056 | 0.014 | 278 | 3.78 |
| 1.6 | 0.004 | 0.615 | 0.003 | 0.020 | 0.052 | 0.012 | 254 | 3.69 |
| 1.8 | 0.004 | 0.480 | 0.003 | 0.022 | 0.040 | 0.010 | 218 | 3.42 |
| 2.0 | 0.006 | 0.377 | 0.003 | 0.027 | 0.030 | 0.009 | 181 | 3.11 |
| 2.2 | 0.006 | 0.306 | 0.003 | 0.028 | 0.022 | 0.008 | 153 | 2.89 |
| 2.4 | 0.006 | 0.282 | 0.004 | 0.031 | 0.018 | 0.008 | 141 | 2.89 |
| 2.6 | 0.006 | 0.310 | 0.004 | 0.041 | 0.020 | 0.008 | 141 | 3.05 |
| 2.8 | 0.006 | 0.276 | 0.004 | 0.039 | 0.017 | 0.007 | 144 | 3.25 |
| 3.0 | 0.008 | 0.334 | 0.005 | 0.051 | 0.019 | 0.008 | 147 | 3.46 |
| 3.2 | 0.006 | 0.272 | 0.005 | 0.047 | 0.016 | 0.007 | 146 | 3.64 |
| 3.4 | 0.007 | 0.268 | 0.007 | 0.056 | 0.013 | 0.007 | 152 | 4.06 |
| 3.6 | 0.008 | 0.351 | 0.010 | 0.080 | 0.015 | 0.010 | 163 | 4.59 |
| 3.8 | 0.007 | 0.325 | 0.008 | 0.079 | 0.012 | 0.010 | 165 | 4.81 |
| 4.0 | 0.006 | 0.315 | 0.007 | 0.083 | 0.011 | 0.009 | 159 | 4.79 |
| 4.2 | 0.005 | 0.274 | 0.010 | 0.075 | 0.010 | 0.007 | 153 | 4.74 |
| 4.4 | 0.007 | 0.263 | 0.017 | 0.072 | 0.011 | 0.006 | 144 | 4.6 |
| 4.6 | 0.006 | 0.210 | 0.015 | 0.060 | 0.008 | 0.005 | 128 | 4.14 |
| 4.8 | 0.004 | 0.170 | 0.009 | 0.053 | 0.007 | 0.003 | 109 | 3.58 |
| 5.0 | 0.003 | 0.148 | 0.008 | 0.049 | 0.006 | 0.003 | 98.1 | 3.32 |
| 5.2 | 0.005 | 0.141 | 0.016 | 0.046 | 0.005 | 0.003 | 93.8 | 3.37 |
| 5.4 | 0.007 | 0.122 | 0.028 | 0.034 | 0.005 | 0.003 | 88.1 | 3.38 |
| 5.6 | 0.007 | 0.078 | 0.029 | 0.017 | 0.004 | 0.002 | 77.9 | 3.16 |
| 5.8 | 0.007 | 0.063 | 0.034 | 0.010 | 0.004 | 0.001 | 69 | 2.93 |
| 6.0 | 0.006 | 0.052 | 0.031 | 0.007 | 0.004 | 0.001 | 66.7 | 2.94 |
| 6.2 | 0.006 | 0.054 | 0.033 | 0.008 | 0.003 | 0.001 | 78.5 | 3.63 |
| 6.4 | 0.010 | 0.102 | 0.067 | 0.015 | 0.004 | 0.002 | 103 | 4.94 |
| 6.6 | 0.012 | 0.119 | 0.089 | 0.014 | 0.005 | 0.002 | 118 | 5.79 |
| 6.8 | 0.008 | 0.088 | 0.072 | 0.008 | 0.004 | 0.001 | 116 | 5.88 |
| 7.0 | 0.007 | 0.084 | 0.070 | 0.009 | 0.003 | 0.001 | 122 | 6.35 |
| 7.2 | 0.010 | 0.138 | 0.119 | 0.014 | 0.005 | 0.002 | 136 | 7.27 |
| 7.4 | 0.007 | 0.124 | 0.111 | 0.013 | 0.003 | 0.002 | 131 | 7.12 |
| 7.6 | 0.003 | 0.080 | 0.076 | 0.007 | 0.002 | 0.001 | 104 | 5.75 |
| 7.8 | 0.003 | 0.064 | 0.063 | 0.005 | 0.002 | 0.001 | 72.6 | 4.03 |
| 8.0 | 0.002 | 0.027 | 0.028 | 0.001 | 0.001 | 0.000 | 41.5 | 2.29 |
| 8.2 | 0.000 | 0.006 | 0.006 | 0.000 | 0.000 | 0.000 | 17.1 | 0.937 |
| 8.4 | 0.000 | 0.000 | 0.001 | 0.000 | 0.000 | 0.000 | 4.78 | 0.258 |
| 15.8 | 0.003 | 0.000 | 0.000 | 0.000 | 0.002 | 0.000 | 90.6 | 1.48 |
| 16.0 | 0.054 | 0.000 | 0.002 | 0.001 | 0.026 | 0.000 | 309 | 5.04 |
| 16.2 | 0.251 | 0.002 | 0.006 | 0.005 | 0.117 | 0.001 | 650 | 10.6 |
| 16.4 | 0.421 | 0.003 | 0.007 | 0.012 | 0.184 | 0.003 | 879 | 14.4 |
| 16.6 | 0.333 | 0.003 | 0.003 | 0.012 | 0.136 | 0.004 | 831 | 13.7 |
| 16.8 | 0.236 | 0.002 | 0.002 | 0.011 | 0.087 | 0.003 | 634 | 10.5 |
| 17.0 | 0.173 | 0.002 | 0.002 | 0.009 | 0.058 | 0.003 | 466 | 7.88 |
| 17.2 | 0.147 | 0.001 | 0.002 | 0.008 | 0.043 | 0.003 | 387 | 6.7 |
| 17.4 | 0.180 | 0.002 | 0.003 | 0.011 | 0.049 | 0.003 | 384 | 6.8 |
| 17.6 | 0.169 | 0.002 | 0.005 | 0.011 | 0.045 | 0.003 | 434 | 7.85 |
| 17.8 | 0.263 | 0.003 | 0.011 | 0.017 | 0.067 | 0.004 | 518 | 9.55 |
| 18.0 | 0.321 | 0.003 | 0.012 | 0.023 | 0.071 | 0.005 | 560 | 10.5 |
| 18.2 | 0.267 | 0.002 | 0.011 | 0.019 | 0.046 | 0.004 | 528 | 10.2 |
| 18.4 | 0.293 | 0.002 | 0.014 | 0.021 | 0.039 | 0.004 | 470 | 9.32 |
| 18.6 | 0.236 | 0.002 | 0.015 | 0.016 | 0.031 | 0.003 | 399 | 8.09 |
| 18.8 | 0.170 | 0.001 | 0.016 | 0.009 | 0.024 | 0.002 | 325 | 6.72 |
| 19.0 | 0.151 | 0.001 | 0.017 | 0.007 | 0.023 | 0.001 | 269 | 5.62 |
| 19.2 | 0.112 | 0.001 | 0.016 | 0.004 | 0.021 | 0.001 | 224 | 4.68 |
| 19.4 | 0.088 | 0.000 | 0.014 | 0.002 | 0.020 | 0.000 | 182 | 3.73 |
| 19.6 | 0.051 | 0.000 | 0.009 | 0.001 | 0.015 | 0.000 | 227 | 3.84 |
| 19.8 | 0.014 | 0.000 | 0.003 | 0.000 | 0.010 | 0.000 | 920 | 12.5 |
| 20.0 | 0.001 | 0.000 | 0.000 | 0.000 | 0.252 | 0.000 | 3700 | 48.8 |
| 20.2 | 0.003 | 0.003 | 0.000 | 0.000 | 2.469 | 0.000 | 8820 | 116 |
| 20.4 | 0.014 | 0.010 | 0.002 | 0.001 | 4.984 | 0.000 | 12200 | 162 |
| 20.6 | 0.045 | 0.016 | 0.004 | 0.002 | 2.972 | 0.000 | 10500 | 139 |
| 20.8 | 0.077 | 0.013 | 0.004 | 0.003 | 1.289 | 0.001 | 6490 | 86.2 |
| 21.0 | 0.091 | 0.007 | 0.003 | 0.003 | 0.759 | 0.001 | 3830 | 51.3 |
| 21.2 | 0.110 | 0.005 | 0.003 | 0.003 | 0.634 | 0.001 | 2990 | 40.4 |
| 21.4 | 0.184 | 0.004 | 0.004 | 0.003 | 0.859 | 0.001 | 2880 | 39.2 |
| 21.6 | 0.178 | 0.003 | 0.003 | 0.002 | 0.769 | 0.000 | 2390 | 32.5 |
| 21.8 | 0.061 | 0.001 | 0.001 | 0.000 | 0.254 | 0.000 | 1350 | 18.4 |
| 22.0 | 0.006 | 0.000 | 0.000 | 0.000 | 0.024 | 0.000 | 475 | 6.49 |
| 22.2 | 0.000 | 0.000 | 0.000 | 0.000 | 0.001 | 0.000 | 100 | 1.37 |

The peaks at 1.5 keV are below. A peak's place in LAK is the energy that has the same share of the electrons above it.

| Phase | Binding energy (eV) | In LAK (eV) | Height (b/eV per atom) | Made of |
| --- | --- | --- | --- | --- |
| SnO2 | 1.3 ± <0.1 | 1.3 | 284 | Sn d 71%, O p 23% |
| SnO2 | 3.7 ± <0.1 | 3.7 | 165 | Sn p 45%, Sn d 29%, O p 16% |
| SnO2 | 7.3 ± 0.1 | 7.2 | 137 | Sn s 69% |
| SnO2 | 16.5 ± 0.5 | 17.0 | 887 | Sn d 57%, O s 41% |
| SnO2 | 18.0 ± 0.4 | 18.4 | 560 | O s 55%, Sn d 39% |
| SnO2 | 20.4 ± 0.2 | 20.6 | 12200 | Sn d 100% |

### SnF2, a competing phase

In r²SCAN, on a 6×4×2 mesh, the highest filled level is at 2.0127 eV. The settings and the last cycles are below, and then, as a sample of VASP's projections, those of the highest filled band at the first k-point. The atoms are 16 F, 8 Sn, in that order.

```
ENCUT = 500
ISMEAR = 0
SIGMA = 0.03
METAGGA = R2SCAN
LORBIT = 1
RWIGS = 0.85 1.39

       N       E                     dE             d eps       ncg     rms          rms(c)
DAV:   9    -0.305423817798E+03    0.33621E-03   -0.14352E-04  5864   0.177E-01    0.125E-02
DAV:  10    -0.305423804110E+03    0.13689E-04   -0.22792E-05  5000   0.141E-01
   1 F= -.30542380E+03 E0= -.30542380E+03  d E =-.124910E-14

band   112 # energy    1.80997120 # occ.  2.00000000
ion      s     py     pz     px    dxy    dyz    dz2    dxz  x2-y2  fy3x2   fxyz   fyz2    fz3   fxz2   fzx2    fx3    tot
    1  0.000  0.005  0.000  0.022  0.000  0.000  0.000  0.000  0.000  0.000  0.000  0.000  0.000  0.000  0.000  0.000  0.028
    2  0.000  0.005  0.000  0.022  0.000  0.000  0.000  0.000  0.000  0.000  0.000  0.000  0.000  0.000  0.000  0.000  0.028
    3  0.000  0.005  0.000  0.022  0.000  0.000  0.000  0.000  0.000  0.000  0.000  0.000  0.000  0.000  0.000  0.000  0.028
    4  0.000  0.005  0.000  0.022  0.000  0.000  0.000  0.000  0.000  0.000  0.000  0.000  0.000  0.000  0.000  0.000  0.028
    5  0.001  0.007  0.000  0.013  0.000  0.000  0.000  0.000  0.000  0.000  0.000  0.000  0.000  0.000  0.000  0.000  0.021
    6  0.001  0.007  0.000  0.013  0.000  0.000  0.000  0.000  0.000  0.000  0.000  0.000  0.000  0.000  0.000  0.000  0.021
    7  0.001  0.007  0.000  0.013  0.000  0.000  0.000  0.000  0.000  0.000  0.000  0.000  0.000  0.000  0.000  0.000  0.021
    8  0.001  0.007  0.000  0.013  0.000  0.000  0.000  0.000  0.000  0.000  0.000  0.000  0.000  0.000  0.000  0.000  0.021
    9  0.001  0.000  0.003  0.000  0.000  0.000  0.000  0.000  0.000  0.000  0.000  0.000  0.000  0.000  0.000  0.000  0.005
   10  0.001  0.000  0.003  0.000  0.000  0.000  0.000  0.000  0.000  0.000  0.000  0.000  0.000  0.000  0.000  0.000  0.005
   11  0.001  0.000  0.003  0.000  0.000  0.000  0.000  0.000  0.000  0.000  0.000  0.000  0.000  0.000  0.000  0.000  0.005
   12  0.001  0.000  0.003  0.000  0.000  0.000  0.000  0.000  0.000  0.000  0.000  0.000  0.000  0.000  0.000  0.000  0.005
   13  0.000  0.008  0.010  0.000  0.000  0.000  0.000  0.000  0.000  0.000  0.000  0.000  0.000  0.000  0.000  0.000  0.018
   14  0.000  0.008  0.010  0.000  0.000  0.000  0.000  0.000  0.000  0.000  0.000  0.000  0.000  0.000  0.000  0.000  0.018
   15  0.000  0.008  0.010  0.000  0.000  0.000  0.000  0.000  0.000  0.000  0.000  0.000  0.000  0.000  0.000  0.000  0.018
   16  0.000  0.008  0.010  0.000  0.000  0.000  0.000  0.000  0.000  0.000  0.000  0.000  0.000  0.000  0.000  0.000  0.018
   17  0.028  0.004  0.000  0.000  0.000  0.000  0.000  0.000  0.000  0.000  0.000  0.000  0.000  0.000  0.000  0.000  0.032
   18  0.028  0.004  0.000  0.000  0.000  0.000  0.000  0.000  0.000  0.000  0.000  0.000  0.000  0.000  0.000  0.000  0.032
   19  0.028  0.004  0.000  0.000  0.000  0.000  0.000  0.000  0.000  0.000  0.000  0.000  0.000  0.000  0.000  0.000  0.032
   20  0.028  0.004  0.000  0.000  0.000  0.000  0.000  0.000  0.000  0.000  0.000  0.000  0.000  0.000  0.000  0.000  0.032
   21  0.067  0.014  0.001  0.001  0.000  0.000  0.000  0.000  0.000  0.000  0.000  0.000  0.000  0.000  0.000  0.000  0.083
   22  0.067  0.014  0.001  0.001  0.000  0.000  0.000  0.000  0.000  0.000  0.000  0.000  0.000  0.000  0.000  0.000  0.083
   23  0.067  0.014  0.001  0.001  0.000  0.000  0.000  0.000  0.000  0.000  0.000  0.000  0.000  0.000  0.000  0.000  0.083
   24  0.067  0.014  0.001  0.001  0.000  0.000  0.000  0.000  0.000  0.000  0.000  0.000  0.000  0.000  0.000  0.000  0.083
tot    0.386  0.152  0.058  0.147  0.001  0.000  0.001  0.000  0.001  0.000  0.000  0.001  0.000  0.000  0.000  0.000  0.747
```

In LAK, on a 6×4×2 mesh, the highest filled level is at 2.2526 eV. The settings and the last cycles are below, and then, as a sample of VASP's projections, those of the highest filled band at the first k-point. The atoms are 16 F, 8 Sn, in that order.

```
ENCUT = 500
ISMEAR = 0
SIGMA = 0.03
METAGGA = LAK
LORBIT = 1
RWIGS = 0.85 1.39

       N       E                     dE             d eps       ncg     rms          rms(c)
DAV:  13     0.140463775937E+03   -0.59339E-04   -0.24647E-05  4880   0.113E-01    0.181E-02
DAV:  14     0.140463775016E+03   -0.92075E-06   -0.29115E-05  4808   0.162E-01
   1 F= 0.14046378E+03 E0= 0.14046378E+03  d E =-.422697E-16

band   112 # energy    2.03927224 # occ.  2.00000000
ion      s     py     pz     px    dxy    dyz    dz2    dxz  x2-y2  fy3x2   fxyz   fyz2    fz3   fxz2   fzx2    fx3    tot
    1  0.000  0.005  0.000  0.022  0.000  0.000  0.000  0.000  0.000  0.000  0.000  0.000  0.000  0.000  0.000  0.000  0.027
    2  0.000  0.005  0.000  0.022  0.000  0.000  0.000  0.000  0.000  0.000  0.000  0.000  0.000  0.000  0.000  0.000  0.027
    3  0.000  0.005  0.000  0.022  0.000  0.000  0.000  0.000  0.000  0.000  0.000  0.000  0.000  0.000  0.000  0.000  0.027
    4  0.000  0.005  0.000  0.022  0.000  0.000  0.000  0.000  0.000  0.000  0.000  0.000  0.000  0.000  0.000  0.000  0.027
    5  0.001  0.007  0.000  0.012  0.000  0.000  0.000  0.000  0.000  0.000  0.000  0.000  0.000  0.000  0.000  0.000  0.020
    6  0.001  0.007  0.000  0.012  0.000  0.000  0.000  0.000  0.000  0.000  0.000  0.000  0.000  0.000  0.000  0.000  0.020
    7  0.001  0.007  0.000  0.012  0.000  0.000  0.000  0.000  0.000  0.000  0.000  0.000  0.000  0.000  0.000  0.000  0.020
    8  0.001  0.007  0.000  0.012  0.000  0.000  0.000  0.000  0.000  0.000  0.000  0.000  0.000  0.000  0.000  0.000  0.020
    9  0.001  0.000  0.003  0.000  0.000  0.000  0.000  0.000  0.000  0.000  0.000  0.000  0.000  0.000  0.000  0.000  0.004
   10  0.001  0.000  0.003  0.000  0.000  0.000  0.000  0.000  0.000  0.000  0.000  0.000  0.000  0.000  0.000  0.000  0.004
   11  0.001  0.000  0.003  0.000  0.000  0.000  0.000  0.000  0.000  0.000  0.000  0.000  0.000  0.000  0.000  0.000  0.004
   12  0.001  0.000  0.003  0.000  0.000  0.000  0.000  0.000  0.000  0.000  0.000  0.000  0.000  0.000  0.000  0.000  0.004
   13  0.000  0.008  0.010  0.000  0.000  0.000  0.000  0.000  0.000  0.000  0.000  0.000  0.000  0.000  0.000  0.000  0.018
   14  0.000  0.008  0.010  0.000  0.000  0.000  0.000  0.000  0.000  0.000  0.000  0.000  0.000  0.000  0.000  0.000  0.018
   15  0.000  0.008  0.010  0.000  0.000  0.000  0.000  0.000  0.000  0.000  0.000  0.000  0.000  0.000  0.000  0.000  0.018
   16  0.000  0.008  0.010  0.000  0.000  0.000  0.000  0.000  0.000  0.000  0.000  0.000  0.000  0.000  0.000  0.000  0.018
   17  0.028  0.003  0.000  0.000  0.000  0.000  0.000  0.000  0.000  0.000  0.000  0.000  0.000  0.000  0.000  0.000  0.032
   18  0.028  0.003  0.000  0.000  0.000  0.000  0.000  0.000  0.000  0.000  0.000  0.000  0.000  0.000  0.000  0.000  0.032
   19  0.028  0.003  0.000  0.000  0.000  0.000  0.000  0.000  0.000  0.000  0.000  0.000  0.000  0.000  0.000  0.000  0.032
   20  0.028  0.003  0.000  0.000  0.000  0.000  0.000  0.000  0.000  0.000  0.000  0.000  0.000  0.000  0.000  0.000  0.032
   21  0.068  0.014  0.001  0.001  0.000  0.000  0.000  0.000  0.000  0.000  0.000  0.000  0.000  0.000  0.000  0.000  0.085
   22  0.068  0.014  0.001  0.001  0.000  0.000  0.000  0.000  0.000  0.000  0.000  0.000  0.000  0.000  0.000  0.000  0.084
   23  0.068  0.014  0.001  0.001  0.000  0.000  0.000  0.000  0.000  0.000  0.000  0.000  0.000  0.000  0.000  0.000  0.085
   24  0.068  0.014  0.001  0.001  0.000  0.000  0.000  0.000  0.000  0.000  0.000  0.000  0.000  0.000  0.000  0.000  0.084
tot    0.394  0.148  0.056  0.143  0.001  0.000  0.001  0.000  0.001  0.000  0.000  0.001  0.000  0.000  0.000  0.000  0.745
```

The filled states of r²SCAN, per eV and atom, summed from VASP's projections with a Gaussian of standard deviation 0.15 eV, and the two spectra in barns per eV and atom, are below. Rows with next to no filled states are left out.

| Binding energy (eV) | F s | F p | Sn s | Sn p | Sn d | Sn f | At 1.5 keV | At 6 keV |
| --- | --- | --- | --- | --- | --- | --- | --- | --- |
| -0.2 | 0.000 | 0.002 | 0.002 | 0.001 | 0.000 | 0.000 | 14.4 | 0.83 |
| 0.0 | 0.000 | 0.014 | 0.020 | 0.005 | 0.000 | 0.000 | 46.5 | 2.66 |
| 0.2 | 0.001 | 0.055 | 0.073 | 0.016 | 0.001 | 0.000 | 101 | 5.75 |
| 0.4 | 0.002 | 0.113 | 0.142 | 0.030 | 0.001 | 0.000 | 151 | 8.54 |
| 0.6 | 0.003 | 0.112 | 0.136 | 0.030 | 0.001 | 0.000 | 165 | 9.28 |
| 0.8 | 0.002 | 0.090 | 0.101 | 0.023 | 0.001 | 0.000 | 156 | 8.7 |
| 1.0 | 0.003 | 0.104 | 0.111 | 0.025 | 0.001 | 0.001 | 151 | 8.34 |
| 1.2 | 0.003 | 0.110 | 0.112 | 0.025 | 0.001 | 0.001 | 147 | 8.06 |
| 1.4 | 0.003 | 0.106 | 0.102 | 0.024 | 0.001 | 0.001 | 130 | 7.09 |
| 1.6 | 0.002 | 0.074 | 0.066 | 0.016 | 0.001 | 0.001 | 102 | 5.48 |
| 1.8 | 0.002 | 0.058 | 0.047 | 0.011 | 0.001 | 0.000 | 75.6 | 4.02 |
| 2.0 | 0.002 | 0.050 | 0.038 | 0.009 | 0.000 | 0.000 | 59 | 3.1 |
| 2.2 | 0.002 | 0.048 | 0.034 | 0.008 | 0.000 | 0.000 | 46.8 | 2.43 |
| 2.4 | 0.001 | 0.033 | 0.022 | 0.005 | 0.000 | 0.000 | 34.1 | 1.75 |
| 2.6 | 0.001 | 0.021 | 0.011 | 0.002 | 0.000 | 0.000 | 24 | 1.16 |
| 2.8 | 0.001 | 0.028 | 0.011 | 0.002 | 0.000 | 0.000 | 23.2 | 0.869 |
| 3.0 | 0.001 | 0.058 | 0.008 | 0.002 | 0.000 | 0.000 | 41.7 | 0.816 |
| 3.2 | 0.000 | 0.375 | 0.004 | 0.002 | 0.001 | 0.001 | 92.5 | 1.06 |
| 3.4 | 0.001 | 1.086 | 0.006 | 0.004 | 0.004 | 0.004 | 163 | 1.56 |
| 3.6 | 0.001 | 1.348 | 0.008 | 0.007 | 0.006 | 0.006 | 214 | 2.03 |
| 3.8 | 0.001 | 1.265 | 0.008 | 0.008 | 0.008 | 0.006 | 232 | 2.3 |
| 4.0 | 0.001 | 1.156 | 0.007 | 0.011 | 0.012 | 0.007 | 231 | 2.47 |
| 4.2 | 0.002 | 1.032 | 0.007 | 0.015 | 0.014 | 0.007 | 220 | 2.59 |
| 4.4 | 0.002 | 0.805 | 0.007 | 0.017 | 0.014 | 0.006 | 207 | 2.77 |
| 4.6 | 0.003 | 0.706 | 0.010 | 0.023 | 0.014 | 0.005 | 206 | 3.18 |
| 4.8 | 0.004 | 0.763 | 0.016 | 0.034 | 0.015 | 0.005 | 218 | 3.81 |
| 5.0 | 0.004 | 0.768 | 0.018 | 0.043 | 0.016 | 0.005 | 228 | 4.29 |
| 5.2 | 0.004 | 0.726 | 0.017 | 0.048 | 0.016 | 0.004 | 222 | 4.38 |
| 5.4 | 0.003 | 0.591 | 0.014 | 0.045 | 0.013 | 0.003 | 202 | 4.16 |
| 5.6 | 0.002 | 0.496 | 0.013 | 0.046 | 0.012 | 0.003 | 177 | 3.84 |
| 5.8 | 0.002 | 0.442 | 0.014 | 0.046 | 0.011 | 0.003 | 143 | 3.32 |
| 6.0 | 0.001 | 0.206 | 0.013 | 0.022 | 0.005 | 0.001 | 98 | 2.57 |
| 6.2 | 0.001 | 0.076 | 0.017 | 0.007 | 0.002 | 0.000 | 64.5 | 2.14 |
| 6.4 | 0.002 | 0.084 | 0.030 | 0.006 | 0.001 | 0.001 | 56.1 | 2.29 |
| 6.6 | 0.002 | 0.087 | 0.034 | 0.006 | 0.001 | 0.001 | 60.5 | 2.68 |
| 6.8 | 0.002 | 0.091 | 0.039 | 0.006 | 0.002 | 0.001 | 69.4 | 3.19 |
| 7.0 | 0.003 | 0.107 | 0.051 | 0.006 | 0.002 | 0.001 | 83.4 | 3.95 |
| 7.2 | 0.004 | 0.128 | 0.067 | 0.007 | 0.002 | 0.001 | 101 | 4.92 |
| 7.4 | 0.004 | 0.153 | 0.082 | 0.009 | 0.002 | 0.001 | 120 | 5.9 |
| 7.6 | 0.004 | 0.175 | 0.098 | 0.010 | 0.002 | 0.001 | 131 | 6.57 |
| 7.8 | 0.004 | 0.164 | 0.096 | 0.009 | 0.002 | 0.001 | 130 | 6.62 |
| 8.0 | 0.002 | 0.135 | 0.085 | 0.007 | 0.001 | 0.000 | 119 | 6.19 |
| 8.2 | 0.002 | 0.137 | 0.091 | 0.006 | 0.001 | 0.000 | 98.6 | 5.25 |
| 8.4 | 0.001 | 0.076 | 0.052 | 0.003 | 0.000 | 0.000 | 64.5 | 3.47 |
| 8.6 | 0.000 | 0.014 | 0.010 | 0.001 | 0.000 | 0.000 | 28.4 | 1.54 |
| 8.8 | 0.000 | 0.001 | 0.000 | 0.000 | 0.000 | 0.000 | 7.74 | 0.422 |
| 20.0 | 0.000 | 0.000 | 0.000 | 0.000 | 0.003 | 0.000 | 382 | 5.12 |
| 20.2 | 0.009 | 0.000 | 0.000 | 0.000 | 0.115 | 0.000 | 1790 | 23.9 |
| 20.4 | 0.067 | 0.001 | 0.000 | 0.000 | 0.937 | 0.000 | 5490 | 73.1 |
| 20.6 | 0.123 | 0.004 | 0.000 | 0.000 | 2.909 | 0.000 | 11500 | 152 |
| 20.8 | 0.077 | 0.007 | 0.000 | 0.000 | 5.966 | 0.000 | 16000 | 211 |
| 21.0 | 0.020 | 0.006 | 0.000 | 0.000 | 4.995 | 0.000 | 14000 | 185 |
| 21.2 | 0.002 | 0.001 | 0.000 | 0.000 | 1.048 | 0.000 | 7300 | 96.3 |
| 21.4 | 0.000 | 0.000 | 0.000 | 0.000 | 0.046 | 0.000 | 2190 | 28.9 |
| 23.6 | 0.002 | 0.000 | 0.000 | 0.000 | 0.000 | 0.000 | 144 | 2.88 |
| 23.8 | 0.091 | 0.000 | 0.000 | 0.001 | 0.008 | 0.000 | 613 | 12.3 |
| 24.0 | 0.747 | 0.001 | 0.001 | 0.005 | 0.065 | 0.002 | 1550 | 31.3 |
| 24.2 | 1.773 | 0.002 | 0.007 | 0.013 | 0.137 | 0.004 | 2400 | 48.7 |
| 24.4 | 1.656 | 0.001 | 0.011 | 0.013 | 0.103 | 0.003 | 2340 | 47.8 |
| 24.6 | 0.746 | 0.001 | 0.008 | 0.006 | 0.033 | 0.001 | 1470 | 30.3 |
| 24.8 | 0.145 | 0.000 | 0.002 | 0.001 | 0.004 | 0.000 | 600 | 12.5 |
| 25.0 | 0.008 | 0.000 | 0.000 | 0.000 | 0.000 | 0.000 | 156 | 3.28 |

The peaks at 1.5 keV are below. A peak's place in LAK is the energy that has the same share of the electrons above it.

| Phase | Binding energy (eV) | In LAK (eV) | Height (b/eV per atom) | Made of |
| --- | --- | --- | --- | --- |
| SnF2 | 0.6 ± <0.1 | 0.6 | 165 | Sn s 70%, Sn p 16% |
| SnF2 | 3.9 ± 0.1 | 4.0 | 232 | F p 76%, Sn d 16% |
| SnF2 | 5.0 ± 0.1 | 5.1 | 228 | F p 48%, Sn d 24%, Sn p 18% |
| SnF2 | 7.7 ± 0.1 | 7.8 | 132 | Sn s 66%, F p 18% |
| SnF2 | 20.8 ± 0.3 | 21.1 | 16000 | Sn d 99% |
| SnF2 | 24.3 ± 0.7 | 25.0 | 2510 | F s 85%, Sn d 14% |

### Sn, a competing phase

In r²SCAN, on a 10×10×10 mesh, the Fermi level is at 3.4977 eV. The settings and the last cycles are below, and then, as a sample of VASP's projections, those of the highest filled band at the first k-point. The atoms are 2 Sn, in that order.

```
ENCUT = 500
ISMEAR = 0
SIGMA = 0.1
METAGGA = R2SCAN
LORBIT = 1
RWIGS = 1.39

       N       E                     dE             d eps       ncg     rms          rms(c)
DAV:   8    -0.495012796687E+02    0.39588E-05   -0.34033E-07  1600   0.249E-02    0.930E-04
DAV:   9    -0.495012812707E+02   -0.16020E-05   -0.21589E-07  1608   0.179E-02
   1 F= -.49501281E+02 E0= -.49501096E+02  d E =-.371187E-03

band    12 # energy    2.95002561 # occ.  2.00000000
ion      s     py     pz     px    dxy    dyz    dz2    dxz  x2-y2  fy3x2   fxyz   fyz2    fz3   fxz2   fzx2    fx3    tot
    1  0.392  0.000  0.000  0.000  0.000  0.000  0.000  0.000  0.000  0.000  0.005  0.000  0.000  0.000  0.000  0.000  0.397
    2  0.392  0.000  0.000  0.000  0.000  0.000  0.000  0.000  0.000  0.000  0.005  0.000  0.000  0.000  0.000  0.000  0.397
tot    0.784  0.000  0.000  0.000  0.000  0.000  0.000  0.000  0.000  0.000  0.011  0.000  0.000  0.000  0.000  0.000  0.795
```

In LAK, on a 10×10×10 mesh, the Fermi level is at 3.8303 eV. The settings and the last cycles are below, and then, as a sample of VASP's projections, those of the highest filled band at the first k-point. The atoms are 2 Sn, in that order.

```
ENCUT = 500
ISMEAR = 0
SIGMA = 0.1
METAGGA = LAK
LORBIT = 1
RWIGS = 1.39

       N       E                     dE             d eps       ncg     rms          rms(c)
DAV:  17     0.557990000529E+02    0.52699E-05   -0.84529E-07  1576   0.206E-02    0.133E-03
DAV:  18     0.557989981822E+02   -0.18707E-05   -0.49450E-07  1432   0.312E-02
   1 F= 0.55798998E+02 E0= 0.55799098E+02  d E =-.200495E-03

band    15 # energy    3.80499871 # occ.  1.27927256
ion      s     py     pz     px    dxy    dyz    dz2    dxz  x2-y2  fy3x2   fxyz   fyz2    fz3   fxz2   fzx2    fx3    tot
    1  0.000  0.141  0.104  0.000  0.009  0.000  0.000  0.013  0.000  0.000  0.000  0.000  0.001  0.000  0.000  0.000  0.268
    2  0.000  0.141  0.104  0.000  0.009  0.000  0.000  0.013  0.000  0.000  0.000  0.000  0.001  0.000  0.000  0.000  0.268
tot    0.000  0.283  0.207  0.000  0.018  0.000  0.000  0.025  0.000  0.001  0.000  0.001  0.001  0.000  0.000  0.000  0.536
```

The filled states of r²SCAN, per eV and atom, summed from VASP's projections with a Gaussian of standard deviation 0.15 eV, and the two spectra in barns per eV and atom, are below. Rows with next to no filled states are left out.

| Binding energy (eV) | Sn s | Sn p | Sn d | At 1.5 keV | At 6 keV |
| --- | --- | --- | --- | --- | --- |
| -0.2 | 0.000 | 0.002 | 0.000 | 10.1 | 0.38 |
| 0.0 | 0.001 | 0.017 | 0.001 | 26.7 | 1 |
| 0.2 | 0.000 | 0.041 | 0.003 | 49.3 | 1.86 |
| 0.4 | 0.001 | 0.055 | 0.004 | 74.9 | 2.86 |
| 0.6 | 0.002 | 0.077 | 0.005 | 110 | 4.24 |
| 0.8 | 0.003 | 0.124 | 0.008 | 162 | 6.31 |
| 1.0 | 0.004 | 0.192 | 0.011 | 223 | 8.76 |
| 1.2 | 0.004 | 0.239 | 0.012 | 279 | 11.1 |
| 1.4 | 0.007 | 0.276 | 0.013 | 326 | 13.1 |
| 1.6 | 0.012 | 0.309 | 0.014 | 369 | 15.1 |
| 1.8 | 0.028 | 0.353 | 0.015 | 401 | 16.6 |
| 2.0 | 0.027 | 0.348 | 0.014 | 403 | 16.8 |
| 2.2 | 0.012 | 0.323 | 0.011 | 389 | 16.2 |
| 2.4 | 0.012 | 0.340 | 0.010 | 382 | 16.1 |
| 2.6 | 0.024 | 0.341 | 0.010 | 372 | 15.8 |
| 2.8 | 0.032 | 0.281 | 0.009 | 345 | 14.9 |
| 3.0 | 0.037 | 0.245 | 0.008 | 317 | 13.9 |
| 3.2 | 0.037 | 0.260 | 0.007 | 286 | 12.6 |
| 3.4 | 0.024 | 0.213 | 0.005 | 221 | 9.77 |
| 3.6 | 0.013 | 0.081 | 0.002 | 135 | 6.08 |
| 3.8 | 0.020 | 0.017 | 0.001 | 78.5 | 3.87 |
| 4.0 | 0.053 | 0.021 | 0.002 | 64.4 | 3.5 |
| 4.2 | 0.035 | 0.014 | 0.002 | 63.2 | 3.54 |
| 4.4 | 0.048 | 0.018 | 0.002 | 64.1 | 3.62 |
| 4.6 | 0.046 | 0.017 | 0.002 | 65.1 | 3.69 |
| 4.8 | 0.034 | 0.013 | 0.001 | 73 | 4.16 |
| 5.0 | 0.073 | 0.026 | 0.003 | 95.1 | 5.45 |
| 5.2 | 0.095 | 0.032 | 0.003 | 112 | 6.42 |
| 5.4 | 0.073 | 0.025 | 0.003 | 114 | 6.58 |
| 5.6 | 0.075 | 0.025 | 0.002 | 126 | 7.33 |
| 5.8 | 0.123 | 0.038 | 0.004 | 158 | 9.23 |
| 6.0 | 0.148 | 0.045 | 0.004 | 192 | 11.3 |
| 6.2 | 0.157 | 0.049 | 0.004 | 225 | 13.3 |
| 6.4 | 0.197 | 0.060 | 0.005 | 264 | 15.6 |
| 6.6 | 0.269 | 0.073 | 0.007 | 279 | 16.6 |
| 6.8 | 0.184 | 0.044 | 0.005 | 246 | 14.7 |
| 7.0 | 0.147 | 0.029 | 0.004 | 202 | 12.1 |
| 7.2 | 0.167 | 0.030 | 0.004 | 161 | 9.78 |
| 7.4 | 0.070 | 0.012 | 0.002 | 115 | 6.97 |
| 7.6 | 0.057 | 0.009 | 0.001 | 84.9 | 5.2 |
| 7.8 | 0.075 | 0.011 | 0.002 | 82.7 | 5.11 |
| 8.0 | 0.059 | 0.007 | 0.001 | 104 | 6.44 |
| 8.2 | 0.146 | 0.016 | 0.003 | 147 | 9.16 |
| 8.4 | 0.179 | 0.019 | 0.004 | 188 | 11.8 |
| 8.6 | 0.186 | 0.017 | 0.003 | 224 | 14.1 |
| 8.8 | 0.263 | 0.022 | 0.005 | 258 | 16.4 |
| 9.0 | 0.258 | 0.019 | 0.004 | 279 | 17.8 |
| 9.2 | 0.283 | 0.019 | 0.004 | 282 | 18.1 |
| 9.4 | 0.270 | 0.017 | 0.004 | 259 | 16.7 |
| 9.6 | 0.191 | 0.011 | 0.002 | 219 | 14.2 |
| 9.8 | 0.186 | 0.009 | 0.002 | 183 | 12 |
| 10.0 | 0.148 | 0.006 | 0.001 | 154 | 10.2 |
| 10.2 | 0.129 | 0.004 | 0.001 | 129 | 8.55 |
| 10.4 | 0.110 | 0.003 | 0.001 | 105 | 7.02 |
| 10.6 | 0.083 | 0.002 | 0.000 | 78.9 | 5.31 |
| 10.8 | 0.054 | 0.001 | 0.000 | 50.7 | 3.42 |
| 11.0 | 0.018 | 0.000 | 0.000 | 25 | 1.69 |
| 11.2 | 0.002 | 0.000 | 0.000 | 8.49 | 0.577 |
| 21.4 | 0.000 | 0.000 | 0.007 | 1610 | 21.3 |
| 21.6 | 0.000 | 0.000 | 0.402 | 7700 | 101 |
| 21.8 | 0.001 | 0.001 | 4.525 | 21900 | 288 |
| 22.0 | 0.003 | 0.003 | 13.008 | 38800 | 511 |
| 22.2 | 0.005 | 0.003 | 15.517 | 45500 | 599 |
| 22.4 | 0.003 | 0.005 | 11.475 | 36300 | 478 |
| 22.6 | 0.001 | 0.002 | 3.790 | 19400 | 256 |
| 22.8 | 0.000 | 0.000 | 0.312 | 6590 | 86.9 |
| 23.0 | 0.000 | 0.000 | 0.005 | 1340 | 17.7 |

The peaks at 1.5 keV are below. A peak's place in LAK is the energy that has the same share of the electrons above it.

| Phase | Binding energy (eV) | In LAK (eV) | Height (b/eV per atom) | Made of |
| --- | --- | --- | --- | --- |
| Sn | 1.9 ± <0.1 | 1.9 | 406 | Sn p 82%, Sn d 12% |
| Sn | 6.6 ± 0.1 | 6.7 | 279 | Sn s 72%, Sn p 21% |
| Sn | 9.1 ± 0.1 | 9.2 | 283 | Sn s 88% |
| Sn | 22.2 ± 0.2 | 22.4 | 45500 | Sn d 100% |

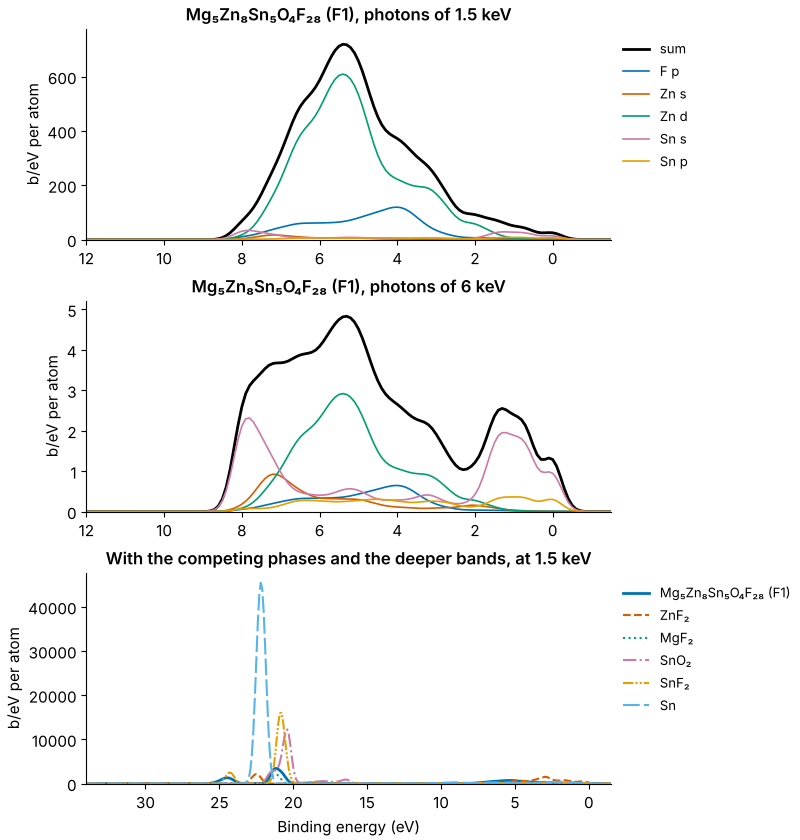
The valence photoemission of Mg5Zn8Sn5O4F28 (F1) in r²SCAN without spin–orbit coupling, by orbital at two photon energies, and beside its competing phases. Each crystal's energies are counted from its own valence top, or Fermi level if it has no gap, and lines are drawn 0.6 eV wide. The first two panels are scaled to the upper band, so a deeper peak may run off them.

### Wall times

Each is the whole time from the start to the converged result. Like runs can differ several times over from one machine to another.

```
VASP, r²SCAN, valence states, Mg5Zn8Sn5O4F28 (F1-1), 50 atoms, 500 eV, 4×3×3 k-points: 23.8 min on 16 virtual CPU cores (AMD EPYC)
VASP, LAK, valence states, Mg5Zn8Sn5O4F28 (F1-1), 50 atoms, 500 eV, 4×3×3 k-points: 25.2 min on 16 virtual CPU cores (AMD EPYC)
VASP, r²SCAN, valence states, ZnF2, 6 atoms, 500 eV, 9×6×6 k-points: 0.47 min on 16 virtual CPU cores (AMD EPYC)
VASP, LAK, valence states, ZnF2, 6 atoms, 500 eV, 9×6×6 k-points: 0.53 min on 16 virtual CPU cores (AMD EPYC)
VASP, r²SCAN, valence states, MgF2, 6 atoms, 500 eV, 9×6×6 k-points: 0.17 min on 16 virtual CPU cores (AMD EPYC)
VASP, LAK, valence states, MgF2, 6 atoms, 500 eV, 9×6×6 k-points: 0.38 min on 16 virtual CPU cores (AMD EPYC)
VASP, r²SCAN, valence states, SnO2, 6 atoms, 500 eV, 9×6×6 k-points: 0.70 min on 16 virtual CPU cores (Intel(R) Xeon(R) Processor)
VASP, LAK, valence states, SnO2, 6 atoms, 500 eV, 9×6×6 k-points: 0.72 min on 16 virtual CPU cores (AMD EPYC)
VASP, r²SCAN, valence states, SnF2, 24 atoms, 500 eV, 6×4×2 k-points: 7.8 min on 16 virtual CPU cores (AMD EPYC)
VASP, LAK, valence states, SnF2, 24 atoms, 500 eV, 6×4×2 k-points: 11.9 min on 16 virtual CPU cores (AMD EPYC)
VASP, r²SCAN, valence states, Sn, 2 atoms, 500 eV, 10×10×10 k-points: 0.45 min on 16 virtual CPU cores (AMD EPYC)
VASP, LAK, valence states, Sn, 2 atoms, 500 eV, 10×10×10 k-points: 0.85 min on 16 virtual CPU cores (AMD EPYC)
```

## X-ray absorption at the K edges of Mg5Zn8Sn5O4F28, polymorph F1

At a K edge an X-ray lifts a 1s electron into the empty states that have p character at the same atom. The edge's place follows the atom's charge, and its shape the neighbours' arrangement, so it is a fingerprint of the site that needs no long-range order. An electron-loss spectrum at small angles has the same shape.

The hole pulls those states down, so it is put in. For each absorbing site a supercell is converged in r²SCAN at a cutoff of 450 eV, with the atoms held and one electron taken from that atom's 1s shell. With that density held, many more bands are found on a mesh at least as fine, and VASP sums the dipole transitions into the imaginary permittivity ε₂. It prints that multiplied by the factor CH_AMPLIFICATION, and the cross-section is σ = ωε₂V/c, with V the supercell's volume.

A transition's energy is the cost of making the hole, plus the empty level's own energy, which in a metal is counted from the Fermi level. That holds a constant of the absorber's PAW file, so only differences between crystals have meaning. The absorbing atom can have a fuller PAW file than the others, with its hole or without, so one supercell's energy and count of electrons can differ from one absorbing element to the next. The holes are made on sites that are picked to differ in the ground state's core levels and in neighbours, and each stands for the sites that are most like it in both. Quadrupole transitions, spin–orbit coupling, vibrations, multiplets and the hole's lifetime are left out.

Ordering of polymorph F1: F1-1, P1, 50 atoms, standing for orderings with 100% of the polymorph's weight at 300 K. Taken as metals: Sn.

For reference, ZnF2, MgF2, SnO2, SnF2 and Sn are relaxed in the same way and put through the same calculation. They made up the lowest mixture of competing phases at 0 K in the learned potential of the structure search. DFT may favour another mixture, so a sample that split could hold other phases, with other spectra.

### Mg5Zn8Sn5O4F28, polymorph F1, ordering F1-1

Within 0.02 Å its space group is P1, and its cell of 50 atoms has these vectors in Å, which fix x, y and z: a₁ = (6.4601, -0.0168, -0.0113); a₂ = (0.9391, 9.9458, -0.0155); a₃ = (0.0792, 3.4514, 9.8983). Each atom's number in VASP's tables for this cell (a supercell has its own), its site and its fractional coordinates are:

(This output is printed above, under “Field gradients at the nuclei of Mg5Zn8Sn5O4F28, polymorph F1”.)

(This table is printed above, under “NMR shieldings of Mg5Zn8Sn5O4F28, polymorph F1”.)

Its holes are made in a supercell of 100 atoms, in which a hole's images lie at least 11.4 Å away. The electron leaves the cell, whose charge a uniform background cancels.

With this electronic permittivity, from r²SCAN for independent particles, the images' energy is 0.642 eV.

```
  frequency dependent      REAL DIELECTRIC FUNCTION (independent particle, no local field effects) density-density
     E(ev)        X           Y           Z
  ------------------------------------------------
    0.000000    2.922747    2.950249    3.080950
```

Only the diagonal is shown and used.

A hole in O1's 1s shell, on a 2×2×2 mesh. The settings with the hole are below, and then the last cycles without it and with it.

(This output is printed above, under “Core-level photoemission of Mg5Zn8Sn5O4F28, polymorph F1”.)

The transitions use 1080 bands on a 3×3×3 mesh, and are amplified 10000 times. These are VASP's rows round the strongest, with the energy in eV on its own scale and ε₂ along xx, yy and zz, cut of the off-diagonal columns, which aren't used:

```
    519.474700636338      0.522633007700      0.153428036538      0.010944751774
    519.496004096531      1.001440731926      0.277674602866      0.020274174335
    519.517307556723      1.574366998520      0.402082129251      0.030851239952
    519.538611016915      2.237202770422      0.522696079791      0.042482985352
    519.559914477108      3.011177842433      0.665417184295      0.060920255016
    519.581217937300      3.679062585071      0.802429880557      0.093776113687
    519.602521397493      3.809422097755      0.835290685281      0.144130477101
    519.623824857685      3.230684219258      0.712073492822      0.210271946641
    519.645128317877      2.292722383357      0.504017939131      0.283637792209
    519.666431778070      1.478099269285      0.317169464882      0.339634999184
    519.687735238262      0.952571233075      0.189776671377      0.349897704569
    519.709038698455      0.629393122932      0.110360513494      0.320450423253
    519.730342158647      0.418048948527      0.066477570128      0.299178585959
```

In the strongest row the mean of xx, yy and zz is 1.6, so before any further broadening σ = 519.6 eV × (1.6/10000) × 1273 Å³/(ħc = 1973.3 eV Å) = 5.35 Mb, as 1 Å² is 100 Mb. The table's scale differs from the bands' by a constant, and on theirs that row is at 4.90 eV.

With the PAW file's arbitrary constant, the hole changes the energy by (-1052.612) − (-924.072) = -128.541 eV, and the lowest empty level is at 4.042 eV. So on the scale with that constant, which isn't the photon's energy, the transitions begin at -124.499 eV. This site stands for O1.

A hole in O3's 1s shell, on a 2×2×2 mesh. The settings with the hole are below, and then the last cycles without it and with it.

(This output is printed above, under “Core-level photoemission of Mg5Zn8Sn5O4F28, polymorph F1”.)

The transitions use 1080 bands on a 3×3×3 mesh, and are amplified 10000 times. These are VASP's rows round the strongest, with the energy in eV on its own scale and ε₂ along xx, yy and zz, cut of the off-diagonal columns, which aren't used:

```
    519.195837973999      0.507603093535      0.013550652675      0.001631205663
    519.216995732882      1.007196911503      0.026066103434      0.003500798543
    519.238153491765      1.579091723710      0.038147554024      0.005882502839
    519.259311250648      2.125558277904      0.045703603035      0.008303636112
    519.280469009531      2.625029281227      0.048721102700      0.010414175332
    519.301626768414      2.984689691802      0.047854918991      0.011719728578
    519.322784527297      3.014850040195      0.042119996153      0.011632458538
    519.343942286180      2.639145304054      0.032090814609      0.010119322872
    519.365100045063      1.991624847720      0.020973243201      0.007785009531
    519.386257803946      1.285781923039      0.011754086782      0.005277886201
    519.407415562829      0.689780742438      0.005548753090      0.003031899716
    519.428573321712      0.293810678573      0.002122134287      0.001388247822
    519.449731080595      0.095106998106      0.000631523589      0.000481412605
```

In the strongest row the mean of xx, yy and zz is 1.02, so before any further broadening σ = 519.3 eV × (1.02/10000) × 1273 Å³/(ħc = 1973.3 eV Å) = 3.43 Mb, as 1 Å² is 100 Mb. The table's scale differs from the bands' by a constant, and on theirs that row is at 4.62 eV.

With the PAW file's arbitrary constant, the hole changes the energy by (-1053.142) − (-924.075) = -129.067 eV, and the lowest empty level is at 4.175 eV. So on the scale with that constant, which isn't the photon's energy, the transitions begin at -124.892 eV. This site stands for O3.

A hole in O4's 1s shell, on a 2×2×2 mesh. The settings with the hole are below, and then the last cycles without it and with it.

(This output is printed above, under “Core-level photoemission of Mg5Zn8Sn5O4F28, polymorph F1”.)

The transitions use 1080 bands on a 3×3×3 mesh, and are amplified 10000 times. These are VASP's rows round the strongest, with the energy in eV on its own scale and ε₂ along xx, yy and zz, cut of the off-diagonal columns, which aren't used:

```
    521.145609293849      0.295981466308      0.581157708550      0.206668432937
    521.166806967189      0.286192917391      0.686136125182      0.291018450784
    521.188004640529      0.301809577452      0.819040475054      0.357078726124
    521.209202313869      0.329919074239      0.915321715216      0.384551384327
    521.230399987210      0.388331061426      1.011561317601      0.401341454644
    521.251597660550      0.473352535994      1.144921112578      0.429503704983
    521.272795333890      0.524441717326      1.243677385142      0.447841505897
    521.293993007230      0.489872120476      1.198172273705      0.426433446002
    521.315190680570      0.396303169087      0.997213852496      0.374360095560
    521.336388353911      0.309436570244      0.730594187439      0.340804333184
    521.357586027251      0.261625563168      0.502000406381      0.375451965674
    521.378783700591      0.244716075330      0.368416398562      0.478917534233
    521.399981373931      0.239039255740      0.326303928739      0.586180143849
```

In the strongest row the mean of xx, yy and zz is 0.739, so before any further broadening σ = 521.3 eV × (0.739/10000) × 1273 Å³/(ħc = 1973.3 eV Å) = 2.48 Mb, as 1 Å² is 100 Mb. The table's scale differs from the bands' by a constant, and on theirs that row is at 6.57 eV.

With the PAW file's arbitrary constant, the hole changes the energy by (-1053.079) − (-924.073) = -129.006 eV, and the lowest empty level is at 4.346 eV. So on the scale with that constant, which isn't the photon's energy, the transitions begin at -124.659 eV. This site stands for O2, O4.

A hole in F3's 1s shell, on a 2×2×2 mesh. The settings with the hole are below, and then the last cycles without it and with it.

(This output is printed above, under “Core-level photoemission of Mg5Zn8Sn5O4F28, polymorph F1”.)

The transitions use 1080 bands on a 3×3×3 mesh, and are amplified 20000 times. These are VASP's rows round the strongest, with the energy in eV on its own scale and ε₂ along xx, yy and zz, cut of the off-diagonal columns, which aren't used:

```
    667.662127771395      0.020421594107      0.003628445399      0.000354994544
    667.685418489662      0.087046886426      0.015002062381      0.001422793819
    667.708709207930      0.268103118346      0.044438947137      0.004032346491
    667.731999926198      0.620937730478      0.098398082522      0.008434353074
    667.755290644466      1.121150870373      0.170034045908      0.013693374930
    667.778581362733      1.601021743084      0.234698050253      0.017895672008
    667.801872081001      1.779483446707      0.255781265758      0.018780126659
    667.825162799269      1.487140730855      0.212196324144      0.015244745297
    667.848453517536      0.902092358796      0.128772511144      0.009147953862
    667.871744235804      0.386320876824      0.055393777388      0.003914957666
    667.895034954072      0.114464812341      0.016515921730      0.001165601815
    667.918325672340      0.023118713551      0.003358677783      0.000237279251
    667.941616390607      0.003147348843      0.000460374680      0.000032608298
```

In the strongest row the mean of xx, yy and zz is 0.685, so before any further broadening σ = 667.8 eV × (0.685/20000) × 1273 Å³/(ħc = 1973.3 eV Å) = 1.47 Mb, as 1 Å² is 100 Mb. The table's scale differs from the bands' by a constant, and on theirs that row is at 4.42 eV.

With the PAW file's arbitrary constant, the hole changes the energy by (-1101.900) − (-924.062) = -177.839 eV, and the lowest empty level is at 4.356 eV. So on the scale with that constant, which isn't the photon's energy, the transitions begin at -173.482 eV. This site stands for F3, F17.

A hole in F10's 1s shell, on a 2×2×2 mesh. The settings with the hole are below, and then the last cycles without it and with it.

(This output is printed above, under “Core-level photoemission of Mg5Zn8Sn5O4F28, polymorph F1”.)

The transitions use 1080 bands on a 3×3×3 mesh, and are amplified 20000 times. These are VASP's rows round the strongest, with the energy in eV on its own scale and ε₂ along xx, yy and zz, cut of the off-diagonal columns, which aren't used:

```
    667.175022417401      0.000412779804      0.000209249191      0.000582433216
    667.198391411881      0.004412952035      0.002226555000      0.006212408299
    667.221760406361      0.030918968377      0.015510317289      0.043411853893
    667.245129400841      0.142303468358      0.070871883691      0.199183098379
    667.268498395321      0.431408572543      0.212913924993      0.601630622905
    667.291867389800      0.864149240410      0.421681524218      1.199887124410
    667.315236384280      1.147482616044      0.552230813785      1.585220339949
    667.338605378760      1.013332920701      0.479701410752      1.391804370316
    667.361974373239      0.596736257550      0.277215069008      0.814397796218
    667.385343367719      0.234749290479      0.106829090392      0.318224826819
    667.408712362199      0.061719868462      0.027491254086      0.083102286822
    667.432081356679      0.010835176544      0.004724824281      0.014494626779
    667.455450351158      0.001267291100      0.000541671601      0.001685295549
```

In the strongest row the mean of xx, yy and zz is 1.09, so before any further broadening σ = 667.3 eV × (1.09/20000) × 1273 Å³/(ħc = 1973.3 eV Å) = 2.36 Mb, as 1 Å² is 100 Mb. The table's scale differs from the bands' by a constant, and on theirs that row is at 3.93 eV.

With the PAW file's arbitrary constant, the hole changes the energy by (-1101.024) − (-924.057) = -176.966 eV, and the lowest empty level is at 3.923 eV. So on the scale with that constant, which isn't the photon's energy, the transitions begin at -173.043 eV. This site stands for F10, F16, F23.

A hole in F12's 1s shell, on a 2×2×2 mesh. The settings with the hole are below, and then the last cycles without it and with it.

(This output is printed above, under “Core-level photoemission of Mg5Zn8Sn5O4F28, polymorph F1”.)

The transitions use 1080 bands on a 3×3×3 mesh, and are amplified 20000 times. These are VASP's rows round the strongest, with the energy in eV on its own scale and ε₂ along xx, yy and zz, cut of the off-diagonal columns, which aren't used:

```
    672.752467793872      0.545063559771      0.221698332189      0.939791654460
    672.775848830873      0.617995681784      0.248514869182      0.950429675448
    672.799229867874      0.617529158342      0.257958251358      0.832319891951
    672.822610904876      0.594399986209      0.262765686801      0.692853830972
    672.845991941877      0.630184587157      0.285872405730      0.641229952740
    672.869372978878      0.737439373466      0.335860209905      0.669469144470
    672.892754015880      0.844968145443      0.397285141786      0.687742586764
    672.916135052881      0.854576041497      0.428324492545      0.622120812598
    672.939516089882      0.740294408386      0.391268636789      0.483044630193
    672.962897126883      0.587343857273      0.306065731697      0.359232097186
    672.986278163885      0.479745081693      0.231636853358      0.315443321804
    673.009659200886      0.408687733115      0.195419148469      0.343603810905
    673.033040237887      0.332042435344      0.186796696941      0.431659593733
```

In the strongest row the mean of xx, yy and zz is 0.643, so before any further broadening σ = 672.9 eV × (0.643/20000) × 1273 Å³/(ħc = 1973.3 eV Å) = 1.4 Mb, as 1 Å² is 100 Mb. The table's scale differs from the bands' by a constant, and on theirs that row is at 9.51 eV.

With the PAW file's arbitrary constant, the hole changes the energy by (-1101.669) − (-924.061) = -177.608 eV, and the lowest empty level is at 4.438 eV. So on the scale with that constant, which isn't the photon's energy, the transitions begin at -173.171 eV. This site stands for F12, F15.

A hole in F18's 1s shell, on a 2×2×2 mesh. The settings with the hole are below, and then the last cycles without it and with it.

(This output is printed above, under “Core-level photoemission of Mg5Zn8Sn5O4F28, polymorph F1”.)

The transitions use 1080 bands on a 3×3×3 mesh, and are amplified 20000 times. These are VASP's rows round the strongest, with the energy in eV on its own scale and ε₂ along xx, yy and zz, cut of the off-diagonal columns, which aren't used:

```
    670.973973600071      0.089852979774      0.292195681601      0.320360636827
    670.997178026818      0.106535102841      0.362348786841      0.465691268121
    671.020382453565      0.130572271068      0.433832103408      0.634307750148
    671.043586880313      0.139802725450      0.456978623678      0.738433493390
    671.066791307060      0.131500537007      0.453608757110      0.806675770906
    671.089995733807      0.118487509984      0.479848094229      0.900270954854
    671.113200160554      0.110988132914      0.543555099671      0.940671306121
    671.136404587301      0.110404660753      0.603210138230      0.801142856907
    671.159609014048      0.111964945446      0.619896850689      0.538799068029
    671.182813440795      0.108153234269      0.579716888994      0.329905417167
    671.206017867543      0.097258037625      0.502129188645      0.249266800497
    671.229222294290      0.086515000274      0.431131190458      0.247392672974
    671.252426721037      0.080597031085      0.389648577955      0.250866167403
```

In the strongest row the mean of xx, yy and zz is 0.532, so before any further broadening σ = 671.1 eV × (0.532/20000) × 1273 Å³/(ħc = 1973.3 eV Å) = 1.15 Mb, as 1 Å² is 100 Mb. The table's scale differs from the bands' by a constant, and on theirs that row is at 7.73 eV.

With the PAW file's arbitrary constant, the hole changes the energy by (-1101.817) − (-924.051) = -177.766 eV, and the lowest empty level is at 4.345 eV. So on the scale with that constant, which isn't the photon's energy, the transitions begin at -173.421 eV. This site stands for F8, F18, F22, F27.

A hole in F20's 1s shell, on a 2×2×2 mesh. The settings with the hole are below, and then the last cycles without it and with it.

(This output is printed above, under “Core-level photoemission of Mg5Zn8Sn5O4F28, polymorph F1”.)

The transitions use 1080 bands on a 3×3×3 mesh, and are amplified 20000 times. These are VASP's rows round the strongest, with the energy in eV on its own scale and ε₂ along xx, yy and zz, cut of the off-diagonal columns, which aren't used:

```
    668.422296213110      1.285991597441      0.277571074340      0.635893725803
    668.445622234754      1.089962587368      0.236677884137      0.567781269497
    668.468948256397      0.891484718299      0.194122178134      0.534722247835
    668.492274278041      0.871375736347      0.174211898786      0.606508814609
    668.515600299685      1.091821808436      0.191084000540      0.769321327832
    668.538926321328      1.404333465734      0.225360094957      0.909486926035
    668.562252342972      1.555738552151      0.237353801591      0.916864370540
    668.585578364615      1.369200233697      0.203425060323      0.765230633127
    668.608904386259      0.931001339497      0.143212893391      0.541894484733
    668.632230407903      0.533334957039      0.096795266804      0.383810174907
    668.655556429546      0.354464619919      0.076859702395      0.347367364179
    668.678882451190      0.364751534490      0.070976530589      0.404103577203
    668.702208472833      0.456194828112      0.067840837737      0.491015576967
```

In the strongest row the mean of xx, yy and zz is 0.903, so before any further broadening σ = 668.6 eV × (0.903/20000) × 1273 Å³/(ħc = 1973.3 eV Å) = 1.95 Mb, as 1 Å² is 100 Mb. The table's scale differs from the bands' by a constant, and on theirs that row is at 5.18 eV.

With the PAW file's arbitrary constant, the hole changes the energy by (-1101.231) − (-924.057) = -177.174 eV, and the lowest empty level is at 4.025 eV. So on the scale with that constant, which isn't the photon's energy, the transitions begin at -173.149 eV. This site stands for F20.

A hole in F21's 1s shell, on a 2×2×2 mesh. The settings with the hole are below, and then the last cycles without it and with it.

(This output is printed above, under “Core-level photoemission of Mg5Zn8Sn5O4F28, polymorph F1”.)

The transitions use 1080 bands on a 3×3×3 mesh, and are amplified 20000 times. These are VASP's rows round the strongest, with the energy in eV on its own scale and ε₂ along xx, yy and zz, cut of the off-diagonal columns, which aren't used:

```
    667.418061057331      0.003267358845      0.000193913675      0.000663177943
    667.441340379552      0.026519329572      0.001619007696      0.005305292924
    667.464619701773      0.145102723654      0.009158278235      0.028534218745
    667.487899023993      0.537887457911      0.035203876585      0.103783874447
    667.511178346214      1.354480766159      0.091951797069      0.256313204723
    667.534457668435      2.316390953817      0.162726255881      0.430403683009
    667.557736990656      2.682282881016      0.194160894130      0.490597013945
    667.581016312877      2.092836638456      0.155314902550      0.378037360173
    667.604295635098      1.094138825425      0.082840823331      0.195854839947
    667.627574957319      0.381221889149      0.029324254876      0.067833932200
    667.650854279539      0.088113304738      0.006863535040      0.015625182214
    667.674133601760      0.013460319706      0.001059207179      0.002383433528
    667.697412923981      0.001355214972      0.000107651736      0.000239966684
```

In the strongest row the mean of xx, yy and zz is 1.12, so before any further broadening σ = 667.6 eV × (1.12/20000) × 1273 Å³/(ħc = 1973.3 eV Å) = 2.42 Mb, as 1 Å² is 100 Mb. The table's scale differs from the bands' by a constant, and on theirs that row is at 4.17 eV.

With the PAW file's arbitrary constant, the hole changes the energy by (-1101.638) − (-924.062) = -177.576 eV, and the lowest empty level is at 4.149 eV. So on the scale with that constant, which isn't the photon's energy, the transitions begin at -173.427 eV. This site stands for F19, F21.

A hole in F25's 1s shell, on a 2×2×2 mesh. The settings with the hole are below, and then the last cycles without it and with it.

(This output is printed above, under “Core-level photoemission of Mg5Zn8Sn5O4F28, polymorph F1”.)

The transitions use 1080 bands on a 3×3×3 mesh, and are amplified 20000 times. These are VASP's rows round the strongest, with the energy in eV on its own scale and ε₂ along xx, yy and zz, cut of the off-diagonal columns, which aren't used:

```
    668.047295460642      0.097265269757      0.052649306519      0.353314373349
    668.070415820615      0.251237820699      0.140826585412      0.747861758672
    668.093536180588      0.469021391095      0.266660351959      1.175934031072
    668.116656540561      0.649455874144      0.364431018563      1.489719017732
    668.139776900534      0.705539855872      0.376339199422      1.673049450764
    668.162897260507      0.682586737267      0.324936110027      1.810234026510
    668.186017620480      0.674637062542      0.269520397988      1.934613379976
    668.209137980453      0.646792450028      0.221002906174      1.887095827251
    668.232258340426      0.510888591021      0.157798888314      1.488342156095
    668.255378700399      0.328815086108      0.088343622894      0.883913224954
    668.278499060372      0.259344350888      0.043958874259      0.416333255196
    668.301619420345      0.349899301423      0.035028487470      0.227134692205
    668.324739780318      0.486206142087      0.045855026742      0.203091924661
```

In the strongest row the mean of xx, yy and zz is 0.96, so before any further broadening σ = 668.2 eV × (0.96/20000) × 1273 Å³/(ħc = 1973.3 eV Å) = 2.07 Mb, as 1 Å² is 100 Mb. The table's scale differs from the bands' by a constant, and on theirs that row is at 4.80 eV.

With the PAW file's arbitrary constant, the hole changes the energy by (-1102.152) − (-924.058) = -178.094 eV, and the lowest empty level is at 4.263 eV. So on the scale with that constant, which isn't the photon's energy, the transitions begin at -173.831 eV. This site stands for F1, F9, F14, F24, F25.

A hole in F28's 1s shell, on a 2×2×2 mesh. The settings with the hole are below, and then the last cycles without it and with it.

(This output is printed above, under “Core-level photoemission of Mg5Zn8Sn5O4F28, polymorph F1”.)

The transitions use 1080 bands on a 3×3×3 mesh, and are amplified 20000 times. These are VASP's rows round the strongest, with the energy in eV on its own scale and ε₂ along xx, yy and zz, cut of the off-diagonal columns, which aren't used:

```
    672.928589277911      0.042235047832      0.251919184862      0.113017152096
    672.952039191167      0.045115616767      0.291647001070      0.124810714067
    672.975489104422      0.049252951201      0.363746525355      0.131946272909
    672.998939017677      0.055272327969      0.581236645070      0.161715085788
    673.022388930933      0.069702433073      0.996317468843      0.234291395075
    673.045838844188      0.085736436516      1.381200719482      0.302561105479
    673.069288757443      0.089903029318      1.406108861619      0.299640557677
    673.092738670699      0.085683679472      1.082333767436      0.233574133807
    673.116188583954      0.084465041793      0.716522881532      0.164440065016
    673.139638497209      0.087161796150      0.495495610312      0.127050342101
    673.163088410465      0.095630273576      0.402888066023      0.125120076736
    673.186538323720      0.114413144645      0.381703290876      0.146179840296
    673.209988236975      0.135116349672      0.376461939381      0.159440389289
```

In the strongest row the mean of xx, yy and zz is 0.599, so before any further broadening σ = 673.1 eV × (0.599/20000) × 1273 Å³/(ħc = 1973.3 eV Å) = 1.3 Mb, as 1 Å² is 100 Mb. The table's scale differs from the bands' by a constant, and on theirs that row is at 9.69 eV.

With the PAW file's arbitrary constant, the hole changes the energy by (-1101.125) − (-924.056) = -177.070 eV, and the lowest empty level is at 4.492 eV. So on the scale with that constant, which isn't the photon's energy, the transitions begin at -172.578 eV. This site stands for F2, F4, F5, F6, F7, F11, F13, F26, F28.

A hole in Mg2's 1s shell, on a 2×2×2 mesh. The settings with the hole are below, and then the last cycles without it and with it.

```
ENCUT = 450
LREAL = Auto
NBANDS = 365
ISMEAR = 0
SIGMA = 0.03
NELECT = 700.0
METAGGA = R2SCAN
ICORELEVEL = 2
CLNT = 3
CLN = 1
CLL = 0
CLZ = 1

       N       E                     dE             d eps       ncg     rms          rms(c)
DAV:  13    -0.938197353109E+03    0.20337E-03   -0.12615E-03  8490   0.110E-01    0.392E-02
DAV:  14    -0.938197340834E+03    0.12276E-04   -0.13573E-04  3630   0.334E-02
   1 F= -.93819734E+03 E0= -.93819734E+03  d E =-.103390E-13
the core state eigenenergies are
  65-  1s  -1273.2733

       N       E                     dE             d eps       ncg     rms          rms(c)
DAV:  17    -0.127071141453E+04    0.40860E-03   -0.17980E-03  8730   0.168E-01    0.114E-01
DAV:  18    -0.127071134812E+04    0.66416E-04   -0.40353E-04  5865   0.120E-01
   1 F= -.12707113E+04 E0= -.12707113E+04  d E =-.977760E-31
```

The transitions use 1080 bands on a 3×3×3 mesh, and are amplified 60000 times. These are VASP's rows round the strongest, with the energy in eV on its own scale and ε₂ along xx, yy and zz, cut of the off-diagonal columns, which aren't used:

```
   1282.411433564293      0.554689669845      0.362659261857      0.252939459124
   1282.444178340120      0.475810869717      0.325658744758      0.232852224980
   1282.476923115947      0.522927441542      0.267768566585      0.299073048303
   1282.509667891774      0.597462167706      0.282078198816      0.459394145291
   1282.542412667601      0.543755621947      0.439965447333      0.774972896546
   1282.575157443428      0.505575573461      0.696853077930      1.171423211688
   1282.607902219255      0.611705252726      0.849639202953      1.357038915215
   1282.640646995082      0.721295149537      0.789203343343      1.183543310932
   1282.673391770909      0.671035452991      0.611082762452      0.809136016011
   1282.706136546736      0.488019859446      0.438757318346      0.508708532484
   1282.738881322563      0.330682900233      0.315240342211      0.286004479146
   1282.771626098390      0.250356714712      0.256056232889      0.134725866477
   1282.804370874217      0.218588261043      0.238380917278      0.082359252147
```

In the strongest row the mean of xx, yy and zz is 0.939, so before any further broadening σ = 1282.6 eV × (0.939/60000) × 1273 Å³/(ħc = 1973.3 eV Å) = 1.3 Mb, as 1 Å² is 100 Mb. The table's scale differs from the bands' by a constant, and on theirs that row is at 9.97 eV.

With the PAW file's arbitrary constant, the hole changes the energy by (-1270.711) − (-938.197) = -332.514 eV, and the lowest empty level is at 4.648 eV. So on the scale with that constant, which isn't the photon's energy, the transitions begin at -327.866 eV. This site stands for Mg2, Mg5.

A hole in Mg3's 1s shell, on a 2×2×2 mesh. The settings with the hole are below, and then the last cycles without it and with it.

```
ENCUT = 450
LREAL = Auto
NBANDS = 365
ISMEAR = 0
SIGMA = 0.03
NELECT = 700.0
METAGGA = R2SCAN
ICORELEVEL = 2
CLNT = 3
CLN = 1
CLL = 0
CLZ = 1

       N       E                     dE             d eps       ncg     rms          rms(c)
DAV:  10    -0.938195053996E+03    0.68811E-03   -0.31050E-03  9435   0.247E-01    0.120E-01
DAV:  11    -0.938194980969E+03    0.73027E-04   -0.72354E-04  6060   0.919E-02
   1 F= -.93819498E+03 E0= -.93819498E+03  d E =-.340753E-12
the core state eigenenergies are
  65-  1s  -1273.3844

       N       E                     dE             d eps       ncg     rms          rms(c)
DAV:  16    -0.127055724347E+04   -0.10127E-03   -0.36603E-04  4920   0.113E-01    0.661E-02
DAV:  17    -0.127055723186E+04    0.11607E-04   -0.18972E-04  3480   0.399E-02
   1 F= -.12705572E+04 E0= -.12705572E+04  d E =-.492305E-26
```

The transitions use 1080 bands on a 3×3×3 mesh, and are amplified 60000 times. These are VASP's rows round the strongest, with the energy in eV on its own scale and ε₂ along xx, yy and zz, cut of the off-diagonal columns, which aren't used:

```
   1281.805870893956      0.271338230119      0.377155197994      0.130021680944
   1281.838643251430      0.269826523239      0.507843349241      0.135847846699
   1281.871415608904      0.264424494913      0.659201768451      0.130920507713
   1281.904187966379      0.330399221132      0.957114791375      0.161196922667
   1281.936960323853      0.399818287028      1.265938097490      0.236530605719
   1281.969732681327      0.439311510624      1.633151930099      0.283593356146
   1282.002505038802      0.409734907813      2.065811239033      0.223134958878
   1282.035277396276      0.321571968222      2.118046356337      0.182525163578
   1282.068049753750      0.271422323152      1.565782449201      0.325184563738
   1282.100822111225      0.342530133875      0.990072831542      0.576807193061
   1282.133594468699      0.438489368658      0.662863871653      0.657400540650
   1282.166366826173      0.481282687025      0.449794561674      0.604600571800
   1282.199139183648      0.625080454314      0.396558021368      0.632657992197
```

In the strongest row the mean of xx, yy and zz is 0.9, so before any further broadening σ = 1282.0 eV × (0.9/60000) × 1273 Å³/(ħc = 1973.3 eV Å) = 1.24 Mb, as 1 Å² is 100 Mb. The table's scale differs from the bands' by a constant, and on theirs that row is at 9.36 eV.

With the PAW file's arbitrary constant, the hole changes the energy by (-1270.557) − (-938.195) = -332.362 eV, and the lowest empty level is at 4.614 eV. So on the scale with that constant, which isn't the photon's energy, the transitions begin at -327.748 eV. This site stands for Mg1, Mg3.

A hole in Mg4's 1s shell, on a 2×2×2 mesh. The settings with the hole are below, and then the last cycles without it and with it.

```
ENCUT = 450
LREAL = Auto
NBANDS = 365
ISMEAR = 0
SIGMA = 0.03
NELECT = 700.0
METAGGA = R2SCAN
ICORELEVEL = 2
CLNT = 3
CLN = 1
CLL = 0
CLZ = 1

       N       E                     dE             d eps       ncg     rms          rms(c)
DAV:  10    -0.938200085749E+03   -0.58859E-04   -0.20641E-03  9705   0.229E-01    0.123E-01
DAV:  11    -0.938200054374E+03    0.31375E-04   -0.75017E-04  6330   0.105E-01
   1 F= -.93820005E+03 E0= -.93820005E+03  d E =-.520333E-11
the core state eigenenergies are
  65-  1s  -1273.6655

       N       E                     dE             d eps       ncg     rms          rms(c)
DAV:  13    -0.127031895362E+04   -0.85135E-04   -0.24912E-03  8715   0.197E-01    0.997E-02
DAV:  14    -0.127031886831E+04    0.85311E-04   -0.36868E-04  4785   0.163E-01
   1 F= -.12703189E+04 E0= -.12703189E+04  d E =-.123184E-27
```

The transitions use 1080 bands on a 3×3×3 mesh, and are amplified 60000 times. These are VASP's rows round the strongest, with the energy in eV on its own scale and ε₂ along xx, yy and zz, cut of the off-diagonal columns, which aren't used:

```
   1281.742888681638      0.017391052292      0.222933246851      0.148889585309
   1281.775685300674      0.040568925415      0.452052910004      0.316882018118
   1281.808481919711      0.073087487216      0.806527972318      0.626794575214
   1281.841278538747      0.085944659264      1.182301885579      0.884557576381
   1281.874075157783      0.087246063559      1.600654653985      1.115597425229
   1281.906871776820      0.117027273767      2.071747347020      1.503340458546
   1281.939668395856      0.156120715198      2.392379341009      1.798137209532
   1281.972465014893      0.144110968496      2.143170329137      1.569732117334
   1282.005261633929      0.100463840225      1.620507417675      1.193075627321
   1282.038058252965      0.080319872926      1.644182431181      1.069018789441
   1282.070854872002      0.075460209762      1.887397828194      0.881424717264
   1282.103651491038      0.092352970732      1.657350436251      0.635286563147
   1282.136448110075      0.161734645850      1.176075897036      0.673488609582
```

In the strongest row the mean of xx, yy and zz is 1.45, so before any further broadening σ = 1281.9 eV × (1.45/60000) × 1273 Å³/(ħc = 1973.3 eV Å) = 2 Mb, as 1 Å² is 100 Mb. The table's scale differs from the bands' by a constant, and on theirs that row is at 9.30 eV.

With the PAW file's arbitrary constant, the hole changes the energy by (-1270.319) − (-938.200) = -332.119 eV, and the lowest empty level is at 4.544 eV. So on the scale with that constant, which isn't the photon's energy, the transitions begin at -327.575 eV. This site stands for Mg4.

A hole in Zn1's 1s shell, on a 2×2×2 mesh. The settings with the hole are below, and then the last cycles without it and with it.

```
ENCUT = 450
LREAL = Auto
NBANDS = 361
ISMEAR = 0
SIGMA = 0.03
METAGGA = R2SCAN
ICORELEVEL = 2
CLNT = 4
CLN = 1
CLL = 0
CLZ = 1
NELECT = 692.0

       N       E                     dE             d eps       ncg     rms          rms(c)
DAV:   7    -0.924119266357E+03   -0.38938E-04   -0.17195E-03  7110   0.136E-01    0.387E-02
DAV:   8    -0.924119314352E+03   -0.47995E-04   -0.15496E-04  3405   0.102E-01
   1 F= -.92411931E+03 E0= -.92411931E+03  d E =-.667055E-19
the core state eigenenergies are
  75-  1s  -9581.5850  2s  -1171.6006  2p  -1018.5167  3s   -130.8623  3p    -84.2854

       N       E                     dE             d eps       ncg     rms          rms(c)
DAV:  15    -0.102056618682E+04    0.10440E-03   -0.17452E-04  4215   0.102E-01    0.358E-02
DAV:  16    -0.102056624560E+04   -0.58780E-04   -0.92426E-04  7830   0.100E-01
   1 F= -.10205662E+04 E0= -.10205662E+04  d E =-.189183E-18
```

The transitions use 1080 bands on a 3×3×3 mesh, and are amplified 4e+06 times. These are VASP's rows round the strongest, with the energy in eV on its own scale and ε₂ along xx, yy and zz, cut of the off-diagonal columns, which aren't used:

```
   9532.688994676102      1.477203545318      0.262415256147      0.118678274751
   9532.713348912794      1.576330356780      0.234476770488      0.147513734370
   9532.737703149485      1.911876988935      0.187137180715      0.166916999394
   9532.762057386177      2.696200309565      0.168335285928      0.184800265053
   9532.786411622868      3.825178340932      0.198482060673      0.216625287758
   9532.810765859562      4.909989896976      0.261810146478      0.258163506275
   9532.835120096253      5.526413713148      0.323721579673      0.286558766823
   9532.859474332945      5.435951161483      0.345175256791      0.284271982308
   9532.883828569637      4.716078010177      0.312736371896      0.263304916914
   9532.908182806328      3.776290552151      0.261337758812      0.257516967912
   9532.932537043020      3.014464419651      0.239959525953      0.280361970314
   9532.956891279713      2.544191769581      0.260986743540      0.314264682913
   9532.981245516405      2.314174599616      0.293072904114      0.333922796975
```

In the strongest row the mean of xx, yy and zz is 2.05, so before any further broadening σ = 9532.8 eV × (2.05/4e+06) × 1273 Å³/(ħc = 1973.3 eV Å) = 0.314 Mb, as 1 Å² is 100 Mb. The table's scale differs from the bands' by a constant, and on theirs that row is at 7.89 eV.

With the PAW file's arbitrary constant, the hole changes the energy by (-1020.566) − (-924.119) = -96.447 eV, and the lowest empty level is at 3.191 eV. So on the scale with that constant, which isn't the photon's energy, the transitions begin at -93.256 eV. This site stands for Zn1.

A hole in Zn2's 1s shell, on a 2×2×2 mesh. The settings with the hole are below, and then the last cycles without it and with it.

```
ENCUT = 450
LREAL = Auto
NBANDS = 361
ISMEAR = 0
SIGMA = 0.03
METAGGA = R2SCAN
ICORELEVEL = 2
CLNT = 4
CLN = 1
CLL = 0
CLZ = 1
NELECT = 692.0

       N       E                     dE             d eps       ncg     rms          rms(c)
DAV:   7    -0.924112912537E+03   -0.12050E-04   -0.14103E-03  7530   0.137E-01    0.373E-02
DAV:   8    -0.924112961372E+03   -0.48835E-04   -0.17125E-04  3405   0.104E-01
   1 F= -.92411296E+03 E0= -.92411296E+03  d E =-.138708E-19
the core state eigenenergies are
  75-  1s  -9581.5371  2s  -1171.5665  2p  -1018.4833  3s   -130.7458  3p    -84.1638

       N       E                     dE             d eps       ncg     rms          rms(c)
DAV:  16    -0.102094386250E+04   -0.14155E-03   -0.13917E-03  7485   0.113E-01    0.826E-02
DAV:  17    -0.102094380703E+04    0.55467E-04   -0.71775E-05  3360   0.356E-02
   1 F= -.10209438E+04 E0= -.10209438E+04  d E =-.180394E-18
```

The transitions use 1080 bands on a 3×3×3 mesh, and are amplified 4e+06 times. These are VASP's rows round the strongest, with the energy in eV on its own scale and ε₂ along xx, yy and zz, cut of the off-diagonal columns, which aren't used:

```
   9534.171611445941      0.972142977857      0.648938122044      0.613790770426
   9534.195960057545      0.918393110214      0.895159081748      0.734358313862
   9534.220308669146      0.764420004970      1.147748819089      0.894971202586
   9534.244657280748      0.609165514843      1.346260131302      1.042759762670
   9534.269005892351      0.468227944165      1.643745561995      1.200882375158
   9534.293354503952      0.339724831942      2.142798057970      1.448354307048
   9534.317703115554      0.240073199020      2.502017804919      1.689910079985
   9534.342051727157      0.171124313680      2.342809866419      1.684507342833
   9534.366400338758      0.120067152718      1.813982019711      1.400323693328
   9534.390748950360      0.081887456152      1.354450024429      1.064244985423
   9534.415097561963      0.061525541020      1.199152450873      0.874981929094
   9534.439446173565      0.061721687106      1.280080088879      0.826659264778
   9534.463794785166      0.077780792066      1.367067542886      0.774948469177
```

In the strongest row the mean of xx, yy and zz is 1.48, so before any further broadening σ = 9534.3 eV × (1.48/4e+06) × 1273 Å³/(ħc = 1973.3 eV Å) = 0.227 Mb, as 1 Å² is 100 Mb. The table's scale differs from the bands' by a constant, and on theirs that row is at 9.37 eV.

With the PAW file's arbitrary constant, the hole changes the energy by (-1020.944) − (-924.113) = -96.831 eV, and the lowest empty level is at 3.695 eV. So on the scale with that constant, which isn't the photon's energy, the transitions begin at -93.136 eV. This site stands for Zn2.

A hole in Zn3's 1s shell, on a 2×2×2 mesh. The settings with the hole are below, and then the last cycles without it and with it.

```
ENCUT = 450
LREAL = Auto
NBANDS = 361
ISMEAR = 0
SIGMA = 0.03
METAGGA = R2SCAN
ICORELEVEL = 2
CLNT = 4
CLN = 1
CLL = 0
CLZ = 1
NELECT = 692.0

       N       E                     dE             d eps       ncg     rms          rms(c)
DAV:   7    -0.924118184998E+03   -0.39450E-04   -0.15523E-03  8580   0.140E-01    0.383E-02
DAV:   8    -0.924118218845E+03   -0.33847E-04   -0.13306E-04  3390   0.973E-02
   1 F= -.92411822E+03 E0= -.92411822E+03  d E =-.636295E-19
the core state eigenenergies are
  75-  1s  -9581.5833  2s  -1171.6163  2p  -1018.5319  3s   -130.8357  3p    -84.2564

       N       E                     dE             d eps       ncg     rms          rms(c)
DAV:  14    -0.102086522649E+04   -0.22139E-04   -0.11597E-03  6690   0.141E-01    0.610E-02
DAV:  15    -0.102086516450E+04    0.61984E-04   -0.91864E-05  3765   0.115E-01
   1 F= -.10208652E+04 E0= -.10208652E+04  d E =-.209271E-23
```

The transitions use 1080 bands on a 3×3×3 mesh, and are amplified 4e+06 times. These are VASP's rows round the strongest, with the energy in eV on its own scale and ε₂ along xx, yy and zz, cut of the off-diagonal columns, which aren't used:

```
   9534.253766735686      0.532555306297      1.107805679345      1.872468732893
   9534.278114345143      0.633482119461      1.315331044387      1.825210947097
   9534.302461954599      0.748093255198      1.655354212423      1.297047142342
   9534.326809564056      0.964185176666      2.351079003591      0.786403767285
   9534.351157173513      1.221610731538      3.242606539580      0.557435302469
   9534.375504782967      1.382753673188      3.868076505307      0.501541993379
   9534.399852392424      1.440172461791      4.089373464926      0.516200920450
   9534.424200001880      1.390669959159      3.939155906332      0.557687130180
   9534.448547611337      1.171614642817      3.331443869662      0.516409347637
   9534.472895220793      0.872459754003      2.466103973275      0.349969538805
   9534.497242830248      0.653693992971      1.719701587529      0.171442655853
   9534.521590439705      0.539789707326      1.196045997422      0.084574467599
   9534.545938049161      0.497237586741      0.891178660974      0.084307175024
```

In the strongest row the mean of xx, yy and zz is 2.02, so before any further broadening σ = 9534.4 eV × (2.02/4e+06) × 1273 Å³/(ħc = 1973.3 eV Å) = 0.31 Mb, as 1 Å² is 100 Mb. The table's scale differs from the bands' by a constant, and on theirs that row is at 9.46 eV.

With the PAW file's arbitrary constant, the hole changes the energy by (-1020.865) − (-924.118) = -96.747 eV, and the lowest empty level is at 3.668 eV. So on the scale with that constant, which isn't the photon's energy, the transitions begin at -93.079 eV. This site stands for Zn3.

A hole in Zn4's 1s shell, on a 2×2×2 mesh. The settings with the hole are below, and then the last cycles without it and with it.

```
ENCUT = 450
LREAL = Auto
NBANDS = 361
ISMEAR = 0
SIGMA = 0.03
METAGGA = R2SCAN
ICORELEVEL = 2
CLNT = 4
CLN = 1
CLL = 0
CLZ = 1
NELECT = 692.0

       N       E                     dE             d eps       ncg     rms          rms(c)
DAV:   7    -0.924116735941E+03   -0.31212E-04   -0.17076E-03  8010   0.139E-01    0.390E-02
DAV:   8    -0.924116781741E+03   -0.45800E-04   -0.15851E-04  3435   0.916E-02
   1 F= -.92411678E+03 E0= -.92411678E+03  d E =-.446507E-19
the core state eigenenergies are
  75-  1s  -9581.9056  2s  -1171.9373  2p  -1018.8531  3s   -131.1491  3p    -84.5692

       N       E                     dE             d eps       ncg     rms          rms(c)
DAV:  13    -0.102045520920E+04   -0.10421E-03   -0.24383E-03  8250   0.275E-01    0.507E-02
DAV:  14    -0.102045523343E+04   -0.24229E-04   -0.60629E-04  6660   0.118E-01
   1 F= -.10204552E+04 E0= -.10204552E+04  d E =-.369073E-25
```

The transitions use 1080 bands on a 3×3×3 mesh, and are amplified 4e+06 times. These are VASP's rows round the strongest, with the energy in eV on its own scale and ε₂ along xx, yy and zz, cut of the off-diagonal columns, which aren't used:

```
   9533.858700524066      0.376403675925      3.044442195698      0.489037310542
   9533.883060949498      0.342455302613      2.942240942316      0.457706734398
   9533.907421374932      0.318591625677      2.873275925942      0.449921637820
   9533.931781800366      0.351719682169      2.887555342664      0.523240008304
   9533.956142225798      0.484934665380      2.943106929246      0.719618599963
   9533.980502651231      0.707285145212      2.945574835181      1.079410603866
   9534.004863076663      0.918503943873      2.937716044870      1.514647775947
   9534.029223502097      0.926485586595      2.710608041639      1.656874578058
   9534.053583927529      0.677281795267      2.016627913234      1.281758259739
   9534.077944352963      0.373138133072      1.149515859174      0.697731157670
   9534.102304778395      0.212744117787      0.574540610287      0.305222853539
   9534.126665203828      0.214200488944      0.389683120119      0.169963921173
   9534.151025629260      0.289169722058      0.402230796556      0.162260901301
```

In the strongest row the mean of xx, yy and zz is 1.79, so before any further broadening σ = 9534.0 eV × (1.79/4e+06) × 1273 Å³/(ħc = 1973.3 eV Å) = 0.275 Mb, as 1 Å² is 100 Mb. The table's scale differs from the bands' by a constant, and on theirs that row is at 9.06 eV.

With the PAW file's arbitrary constant, the hole changes the energy by (-1020.455) − (-924.117) = -96.338 eV, and the lowest empty level is at 3.104 eV. So on the scale with that constant, which isn't the photon's energy, the transitions begin at -93.234 eV. This site stands for Zn4, Zn6.

A hole in Zn5's 1s shell, on a 2×2×2 mesh. The settings with the hole are below, and then the last cycles without it and with it.

```
ENCUT = 450
LREAL = Auto
NBANDS = 361
ISMEAR = 0
SIGMA = 0.03
METAGGA = R2SCAN
ICORELEVEL = 2
CLNT = 4
CLN = 1
CLL = 0
CLZ = 1
NELECT = 692.0

       N       E                     dE             d eps       ncg     rms          rms(c)
DAV:   7    -0.924118352895E+03   -0.34446E-04   -0.16265E-03  7020   0.135E-01    0.389E-02
DAV:   8    -0.924118393844E+03   -0.40948E-04   -0.14210E-04  3390   0.109E-01
   1 F= -.92411839E+03 E0= -.92411839E+03  d E =-.229989E-18
the core state eigenenergies are
  75-  1s  -9581.9255  2s  -1171.9499  2p  -1018.8660  3s   -131.1728  3p    -84.5931

       N       E                     dE             d eps       ncg     rms          rms(c)
DAV:  14    -0.102036497114E+04   -0.34385E-04   -0.11129E-03  7365   0.111E-01    0.549E-02
DAV:  15    -0.102036501405E+04   -0.42913E-04   -0.21460E-04  3585   0.815E-02
   1 F= -.10203650E+04 E0= -.10203650E+04  d E =-.143937E-13
```

The transitions use 1080 bands on a 3×3×3 mesh, and are amplified 4e+06 times. These are VASP's rows round the strongest, with the energy in eV on its own scale and ε₂ along xx, yy and zz, cut of the off-diagonal columns, which aren't used:

```
   9534.332984167699      1.302945364485      0.355065607088      0.080105076785
   9534.357342415155      1.405751031083      0.562473090377      0.097157017022
   9534.381700662610      1.371662275267      0.787912682384      0.124106174287
   9534.406058910065      1.390112433620      1.102449678554      0.163801487183
   9534.430417157520      1.652054564447      1.633150498904      0.218823635905
   9534.454775404976      1.989974669831      2.278926293467      0.269991087428
   9534.479133652432      2.014965689212      2.754707767637      0.293080349878
   9534.503491899888      1.661338470812      2.964507644527      0.295261363839
   9534.527850147344      1.238423660471      2.995631646863      0.295695091282
   9534.552208394800      0.998225435466      2.897604997511      0.300788236525
   9534.576566642256      0.928703524339      2.702156396192      0.320541741231
   9534.600924889712      0.937802692072      2.466753006526      0.351824485502
   9534.625283137168      0.961477669597      2.171396161001      0.343925067320
```

In the strongest row the mean of xx, yy and zz is 1.69, so before any further broadening σ = 9534.5 eV × (1.69/4e+06) × 1273 Å³/(ħc = 1973.3 eV Å) = 0.259 Mb, as 1 Å² is 100 Mb. The table's scale differs from the bands' by a constant, and on theirs that row is at 9.53 eV.

With the PAW file's arbitrary constant, the hole changes the energy by (-1020.365) − (-924.118) = -96.247 eV, and the lowest empty level is at 2.863 eV. So on the scale with that constant, which isn't the photon's energy, the transitions begin at -93.384 eV. This site stands for Zn5.

A hole in Zn7's 1s shell, on a 2×2×2 mesh. The settings with the hole are below, and then the last cycles without it and with it.

```
ENCUT = 450
LREAL = Auto
NBANDS = 361
ISMEAR = 0
SIGMA = 0.03
METAGGA = R2SCAN
ICORELEVEL = 2
CLNT = 4
CLN = 1
CLL = 0
CLZ = 1
NELECT = 692.0

       N       E                     dE             d eps       ncg     rms          rms(c)
DAV:   7    -0.924118176519E+03   -0.40194E-04   -0.16290E-03  6945   0.133E-01    0.383E-02
DAV:   8    -0.924118219215E+03   -0.42696E-04   -0.14931E-04  3390   0.102E-01
   1 F= -.92411822E+03 E0= -.92411822E+03  d E =-.331038E-21
the core state eigenenergies are
  75-  1s  -9581.4482  2s  -1171.4865  2p  -1018.4016  3s   -130.7039  3p    -84.1245

       N       E                     dE             d eps       ncg     rms          rms(c)
DAV:  14    -0.102092901450E+04    0.11073E-03   -0.21343E-03  7440   0.220E-01    0.733E-02
DAV:  15    -0.102092899248E+04    0.22020E-04   -0.87835E-04  7800   0.117E-01
   1 F= -.10209290E+04 E0= -.10209290E+04  d E =-.228260E-23
```

The transitions use 1080 bands on a 3×3×3 mesh, and are amplified 4e+06 times. These are VASP's rows round the strongest, with the energy in eV on its own scale and ε₂ along xx, yy and zz, cut of the off-diagonal columns, which aren't used:

```
   9533.503665826614      0.220258170054      0.646124180852      2.250703835413
   9533.528009237425      0.286950581676      0.779169923392      2.902884365442
   9533.552352648238      0.368390969922      0.811045203831      3.261491244319
   9533.576696059050      0.411096137986      0.812285534746      3.753900167903
   9533.601039469861      0.377942335432      0.899397374428      4.689911419792
   9533.625382880673      0.307053073848      1.030388279586      5.534465104330
   9533.649726291485      0.258228841745      1.032994993207      5.657617087472
   9533.674069702296      0.238450643329      0.839216707771      4.944726224785
   9533.698413113108      0.219012665307      0.569113596433      3.658453416299
   9533.722756523921      0.193329566977      0.364202950431      2.352040054287
   9533.747099934732      0.190645295472      0.271550626949      1.493119011882
   9533.771443345544      0.228947748186      0.275806174059      1.112625696222
   9533.795786756356      0.271174264258      0.330159993051      1.033535944790
```

In the strongest row the mean of xx, yy and zz is 2.32, so before any further broadening σ = 9533.6 eV × (2.32/4e+06) × 1273 Å³/(ħc = 1973.3 eV Å) = 0.356 Mb, as 1 Å² is 100 Mb. The table's scale differs from the bands' by a constant, and on theirs that row is at 8.71 eV.

With the PAW file's arbitrary constant, the hole changes the energy by (-1020.929) − (-924.118) = -96.811 eV, and the lowest empty level is at 3.522 eV. So on the scale with that constant, which isn't the photon's energy, the transitions begin at -93.288 eV. This site stands for Zn7.

A hole in Zn8's 1s shell, on a 2×2×2 mesh. The settings with the hole are below, and then the last cycles without it and with it.

```
ENCUT = 450
LREAL = Auto
NBANDS = 361
ISMEAR = 0
SIGMA = 0.03
METAGGA = R2SCAN
ICORELEVEL = 2
CLNT = 4
CLN = 1
CLL = 0
CLZ = 1
NELECT = 692.0

       N       E                     dE             d eps       ncg     rms          rms(c)
DAV:   7    -0.924109739112E+03   -0.45269E-04   -0.13902E-03  7380   0.137E-01    0.368E-02
DAV:   8    -0.924109777128E+03   -0.38017E-04   -0.16044E-04  3375   0.103E-01
   1 F= -.92410978E+03 E0= -.92410978E+03  d E =-.119301E-11
the core state eigenenergies are
  75-  1s  -9581.7842  2s  -1171.8505  2p  -1018.7657  3s   -130.9503  3p    -84.3631

       N       E                     dE             d eps       ncg     rms          rms(c)
DAV:  15    -0.102095221490E+04    0.33262E-03   -0.22295E-03 10800   0.272E-01    0.970E-02
DAV:  16    -0.102095214002E+04    0.74873E-04   -0.67686E-04  6495   0.112E-01
   1 F= -.10209521E+04 E0= -.10209521E+04  d E =-.387846E-12
```

The transitions use 1080 bands on a 3×3×3 mesh, and are amplified 4e+06 times. These are VASP's rows round the strongest, with the energy in eV on its own scale and ε₂ along xx, yy and zz, cut of the off-diagonal columns, which aren't used:

```
   9534.057404454978      0.336741633497      0.458695227432      0.718845206783
   9534.081744012890      0.310395764890      0.392899067103      0.855994106893
   9534.106083570805      0.333566057370      0.337145844519      1.005293880159
   9534.130423128719      0.369715698396      0.275923980591      1.176612721627
   9534.154762686634      0.403454066452      0.226882634085      1.429469662684
   9534.179102244547      0.451488345395      0.203962358824      1.808943270723
   9534.203441802461      0.506205144616      0.187402239107      2.172094982484
   9534.227781360376      0.497959187924      0.147022981730      2.169483218176
   9534.252120918289      0.402053188928      0.101875087669      1.722491425907
   9534.276460476203      0.301580463115      0.103905100269      1.222234272883
   9534.300800034118      0.257313375760      0.162455822656      0.977486135047
   9534.325139592031      0.243248160879      0.228540851876      0.916696663901
   9534.349479149945      0.219009106313      0.247317325884      0.845378893341
```

In the strongest row the mean of xx, yy and zz is 0.955, so before any further broadening σ = 9534.2 eV × (0.955/4e+06) × 1273 Å³/(ħc = 1973.3 eV Å) = 0.147 Mb, as 1 Å² is 100 Mb. The table's scale differs from the bands' by a constant, and on theirs that row is at 9.26 eV.

With the PAW file's arbitrary constant, the hole changes the energy by (-1020.952) − (-924.110) = -96.842 eV, and the lowest empty level is at 3.534 eV. So on the scale with that constant, which isn't the photon's energy, the transitions begin at -93.309 eV. This site stands for Zn8.

A hole in Sn1's 1s shell, on a 2×2×2 mesh. The settings with the hole are below, and then the last cycles without it and with it.

```
ENCUT = 450
LREAL = Auto
NBANDS = 366
ISMEAR = 0
SIGMA = 0.03
NELECT = 702.0
METAGGA = R2SCAN
ICORELEVEL = 2
CLNT = 5
CLN = 1
CLL = 0
CLZ = 1

       N       E                     dE             d eps       ncg     rms          rms(c)
DAV:   7    -0.924041437463E+03    0.90734E-04   -0.29754E-03  9720   0.193E-01    0.507E-02
DAV:   8    -0.924041529658E+03   -0.92195E-04   -0.55301E-04  6270   0.105E-01
   1 F= -.92404153E+03 E0= -.92404153E+03  d E =-.116244E-16
the core state eigenenergies are
  91-  1s -29118.9380  2s  -4415.6177  2p  -3969.4301  3s   -857.8160  3p   -710.7917
       3d   -484.5215  4s   -135.0758  4p    -90.1695

       N       E                     dE             d eps       ncg     rms          rms(c)
DAV:  15    -0.666656250253E+03    0.13959E-03   -0.26127E-04  4800   0.133E-01    0.230E-02
DAV:  16    -0.666656190673E+03    0.59580E-04   -0.30167E-04  4290   0.629E-02
   1 F= -.66665619E+03 E0= -.66665619E+03  d E =-.383725E-20
```

The transitions use 1080 bands on a 3×3×3 mesh, and are amplified 3e+07 times. These are VASP's rows round the strongest, with the energy in eV on its own scale and ε₂ along xx, yy and zz, cut of the off-diagonal columns, which aren't used:

```
  29009.835598351652      0.001532412043      0.001148791798      0.000181220463
  29009.860406064836      0.024093980804      0.018059106370      0.002847359877
  29009.885213778020      0.233304896140      0.174827270790      0.027547454665
  29009.910021491203      1.393809450511      1.044138394527      0.164397079593
  29009.934829204387      5.147997270596      3.855056690483      0.606402973996
  29009.959636917571     11.781370478391      8.818462958198      1.385624497352
  29009.984444630751     16.744025438329     12.526487157115      1.965775985237
  29010.009252343934     14.809684049842     11.072851889123      1.735225370202
  29010.034060057118      8.165799776204      6.101497214794      0.954732032388
  29010.058867770302      2.809932053855      2.098205419814      0.327810365440
  29010.083675483485      0.603638456984      0.450449860447      0.070268220554
  29010.108483196669      0.080914117699      0.060342895949      0.009399638553
  29010.133290909853      0.006759243996      0.005037987398      0.000783737995
```

In the strongest row the mean of xx, yy and zz is 10.4, so before any further broadening σ = 29010.0 eV × (10.4/3e+07) × 1273 Å³/(ħc = 1973.3 eV Å) = 0.649 Mb, as 1 Å² is 100 Mb. The table's scale differs from the bands' by a constant, and on theirs that row is at 2.58 eV.

With the PAW file's arbitrary constant, the hole changes the energy by (-666.656) − (-924.042) = 257.385 eV, and the lowest empty level is at 2.581 eV. So on the scale with that constant, which isn't the photon's energy, the transitions begin at 259.966 eV. This site stands for Sn1.

A hole in Sn2's 1s shell, on a 2×2×2 mesh. The settings with the hole are below, and then the last cycles without it and with it.

```
ENCUT = 450
LREAL = Auto
NBANDS = 366
ISMEAR = 0
SIGMA = 0.03
NELECT = 702.0
METAGGA = R2SCAN
ICORELEVEL = 2
CLNT = 5
CLN = 1
CLL = 0
CLZ = 1

       N       E                     dE             d eps       ncg     rms          rms(c)
DAV:   8    -0.924046641675E+03   -0.11919E-03   -0.50315E-04  5760   0.102E-01    0.290E-02
DAV:   9    -0.924046574991E+03    0.66684E-04   -0.74379E-05  3360   0.684E-02
   1 F= -.92404657E+03 E0= -.92404657E+03  d E =-.457108E-14
the core state eigenenergies are
  91-  1s -29118.9697  2s  -4415.6615  2p  -3969.4732  3s   -857.8605  3p   -710.8363
       3d   -484.5667  4s   -135.1162  4p    -90.2090

       N       E                     dE             d eps       ncg     rms          rms(c)
DAV:  13    -0.666920775221E+03    0.20937E-03   -0.26459E-03  9300   0.223E-01    0.546E-02
DAV:  14    -0.666920735196E+03    0.40025E-04   -0.53229E-04  6045   0.150E-01
   1 F= -.66692074E+03 E0= -.66692074E+03  d E =-.124804E-16
```

The transitions use 1080 bands on a 3×3×3 mesh, and are amplified 3e+07 times. These are VASP's rows round the strongest, with the energy in eV on its own scale and ε₂ along xx, yy and zz, cut of the off-diagonal columns, which aren't used:

```
  29010.020782758049      0.000170038526      0.000978741484      0.000949107142
  29010.045586331056      0.002876230685      0.016547183600      0.016034950349
  29010.070389904067      0.029840568901      0.171586275371      0.166157074460
  29010.095193477078      0.189898470148      1.091359155579      1.056073063897
  29010.119997050086      0.741285416433      4.257930402495      4.117303079208
  29010.144800623097      1.775056138376     10.190338166161      9.846678494420
  29010.169604196108      2.607406020510     14.960480515691     14.445525167184
  29010.194407769119      2.349519928387     13.473228033860     13.000104733582
  29010.219211342126      1.299131596141      7.443557997466      7.177148026756
  29010.244014915137      0.447912210543      2.528005975553      2.437968809558
  29010.268818488148      0.174439451471      0.586119695251      0.588765790434
  29010.293622061159      0.571775712157      0.484547221871      0.632372875524
  29010.318425634166      2.337093502421      1.746984831342      2.377395206510
```

In the strongest row the mean of xx, yy and zz is 10.7, so before any further broadening σ = 29010.2 eV × (10.7/3e+07) × 1273 Å³/(ħc = 1973.3 eV Å) = 0.666 Mb, as 1 Å² is 100 Mb. The table's scale differs from the bands' by a constant, and on theirs that row is at 2.77 eV.

With the PAW file's arbitrary constant, the hole changes the energy by (-666.921) − (-924.047) = 257.126 eV, and the lowest empty level is at 2.768 eV. So on the scale with that constant, which isn't the photon's energy, the transitions begin at 259.894 eV. This site stands for Sn2.

A hole in Sn3's 1s shell, on a 2×2×2 mesh. The settings with the hole are below, and then the last cycles without it and with it.

```
ENCUT = 450
LREAL = Auto
NBANDS = 366
ISMEAR = 0
SIGMA = 0.03
NELECT = 702.0
METAGGA = R2SCAN
ICORELEVEL = 2
CLNT = 5
CLN = 1
CLL = 0
CLZ = 1

       N       E                     dE             d eps       ncg     rms          rms(c)
DAV:   8    -0.924050001731E+03   -0.12897E-03   -0.48773E-04  5520   0.101E-01    0.277E-02
DAV:   9    -0.924049943585E+03    0.58146E-04   -0.73729E-05  3360   0.721E-02
   1 F= -.92404994E+03 E0= -.92404994E+03  d E =-.248530E-15
the core state eigenenergies are
  91-  1s -29118.3646  2s  -4415.0538  2p  -3968.8654  3s   -857.2527  3p   -710.2285
       3d   -483.9590  4s   -134.5054  4p    -89.5969

       N       E                     dE             d eps       ncg     rms          rms(c)
DAV:  14    -0.667580024565E+03    0.19043E-03   -0.28391E-04  4455   0.181E-01    0.541E-02
DAV:  15    -0.667579989782E+03    0.34783E-04   -0.93692E-04  8040   0.153E-01
   1 F= -.66757999E+03 E0= -.66757999E+03  d E =-.512509E-25
```

The transitions use 1080 bands on a 3×3×3 mesh, and are amplified 3e+07 times. These are VASP's rows round the strongest, with the energy in eV on its own scale and ε₂ along xx, yy and zz, cut of the off-diagonal columns, which aren't used:

```
  29010.513267770140      0.001495687022      0.000010961603      0.000287085232
  29010.538065805325      0.025374329943      0.000184249100      0.004882367976
  29010.562863840511      0.265490211624      0.001909275177      0.051213436921
  29010.587661875696      1.713471192332      0.012201076447      0.331380931346
  29010.612459910881      6.821795700893      0.048092762377      1.322701440184
  29010.637257946066     16.752433471800      0.116935138517      3.256358323400
  29010.662055981251     25.370292283637      0.175376288589      4.943480282551
  29010.686854016436     23.686776242115      0.162211331091      4.626086554472
  29010.711652051617     13.628427538646      0.092502263594      2.667411297541
  29010.736450086803      4.829952076259      0.032510301401      0.947221129497
  29010.761248121988      1.053845229694      0.007038712959      0.207048835990
  29010.786046157173      0.141487704774      0.000938329789      0.027843477383
  29010.810844192358      0.011682616490      0.000077091917      0.002302788638
```

In the strongest row the mean of xx, yy and zz is 10.2, so before any further broadening σ = 29010.7 eV × (10.2/3e+07) × 1273 Å³/(ħc = 1973.3 eV Å) = 0.634 Mb, as 1 Å² is 100 Mb. The table's scale differs from the bands' by a constant, and on theirs that row is at 3.26 eV.

With the PAW file's arbitrary constant, the hole changes the energy by (-667.580) − (-924.050) = 256.470 eV, and the lowest empty level is at 3.260 eV. So on the scale with that constant, which isn't the photon's energy, the transitions begin at 259.730 eV. This site stands for Sn3.

A hole in Sn4's 1s shell, on a 2×2×2 mesh. The settings with the hole are below, and then the last cycles without it and with it.

```
ENCUT = 450
LREAL = Auto
NBANDS = 366
ISMEAR = 0
SIGMA = 0.03
NELECT = 702.0
METAGGA = R2SCAN
ICORELEVEL = 2
CLNT = 5
CLN = 1
CLL = 0
CLZ = 1

       N       E                     dE             d eps       ncg     rms          rms(c)
DAV:   8    -0.924042002909E+03   -0.12610E-03   -0.43064E-04  5235   0.102E-01    0.255E-02
DAV:   9    -0.924041935359E+03    0.67550E-04   -0.76794E-05  3345   0.776E-02
   1 F= -.92404194E+03 E0= -.92404194E+03  d E =-.140829E-13
the core state eigenenergies are
  91-  1s -29118.6935  2s  -4415.3868  2p  -3969.1982  3s   -857.5889  3p   -710.5647
       3d   -484.2948  4s   -134.8505  4p    -89.9439

       N       E                     dE             d eps       ncg     rms          rms(c)
DAV:  14    -0.667177731340E+03    0.33370E-03   -0.71953E-04  6255   0.373E-01    0.550E-02
DAV:  15    -0.667177763454E+03   -0.32114E-04   -0.61101E-04  6225   0.949E-02
   1 F= -.66717776E+03 E0= -.66717776E+03  d E =-.308133E-34
```

The transitions use 1080 bands on a 3×3×3 mesh, and are amplified 3e+07 times. These are VASP's rows round the strongest, with the energy in eV on its own scale and ε₂ along xx, yy and zz, cut of the off-diagonal columns, which aren't used:

```
  29010.295314665706      0.000176119202      0.001932236357      0.006314421818
  29010.320116558261      0.002331938961      0.025603951660      0.083756252592
  29010.344918450814      0.018910805890      0.207803361855      0.680480542280
  29010.369720343369      0.093933321591      1.033092529292      3.386547604014
  29010.394522235922      0.285842398288      3.147174370726     10.324686761769
  29010.419324128477      0.533495110940      5.890541751941     19.287896080316
  29010.444126021033      0.616703929172      6.932435702770     22.119844229305
  29010.468927913586      0.479387730179      6.132706573933     15.828242127241
  29010.493729806141      0.394655541353      7.701484943906      8.077869214684
  29010.518531698694      0.567229036616     14.523933869480      5.292234462476
  29010.543333591249      0.797500368894     21.496429357326      5.726743683588
  29010.568135483805      0.747388499110     20.369665768826      5.227913268928
  29010.592937376357      0.438559557727     12.027084884907      3.086358221709
```

In the strongest row the mean of xx, yy and zz is 9.89, so before any further broadening σ = 29010.4 eV × (9.89/3e+07) × 1273 Å³/(ħc = 1973.3 eV Å) = 0.617 Mb, as 1 Å² is 100 Mb. The table's scale differs from the bands' by a constant, and on theirs that row is at 3.04 eV.

With the PAW file's arbitrary constant, the hole changes the energy by (-667.178) − (-924.042) = 256.864 eV, and the lowest empty level is at 3.032 eV. So on the scale with that constant, which isn't the photon's energy, the transitions begin at 259.896 eV. This site stands for Sn4.

A hole in Sn5's 1s shell, on a 2×2×2 mesh. The settings with the hole are below, and then the last cycles without it and with it.

```
ENCUT = 450
LREAL = Auto
NBANDS = 366
ISMEAR = 0
SIGMA = 0.03
NELECT = 702.0
METAGGA = R2SCAN
ICORELEVEL = 2
CLNT = 5
CLN = 1
CLL = 0
CLZ = 1

       N       E                     dE             d eps       ncg     rms          rms(c)
DAV:   8    -0.924037058956E+03   -0.12174E-03   -0.54730E-04  5730   0.101E-01    0.301E-02
DAV:   9    -0.924036998892E+03    0.60064E-04   -0.68395E-05  3345   0.707E-02
   1 F= -.92403700E+03 E0= -.92403700E+03  d E =-.830946E-18
the core state eigenenergies are
  91-  1s -29118.1929  2s  -4414.8920  2p  -3968.7025  3s   -857.0982  3p   -710.0740
       3d   -483.8043  4s   -134.3594  4p    -89.4510

       N       E                     dE             d eps       ncg     rms          rms(c)
DAV:  15    -0.667923992760E+03    0.19355E-03   -0.15090E-03  9960   0.154E-01    0.461E-02
DAV:  16    -0.667923986337E+03    0.64237E-05   -0.72567E-04  6180   0.245E-01
   1 F= -.66792399E+03 E0= -.66792399E+03  d E =-.250432E-26
```

The transitions use 1080 bands on a 3×3×3 mesh, and are amplified 3e+07 times. These are VASP's rows round the strongest, with the energy in eV on its own scale and ε₂ along xx, yy and zz, cut of the off-diagonal columns, which aren't used:

```
  29011.023087562804      2.753814796113      0.174274339049     14.364488692957
  29011.047881905713      1.731042361212      0.130747737732      9.058531439915
  29011.072676248627      0.981382413724      0.279002287650      3.608519604283
  29011.097470591536      1.825811428555      1.232306280768      1.003818975400
  29011.122264934449      5.340586113239      3.886426898988      0.482072426719
  29011.147059277358     10.627150820097      7.732512823093      0.666583791980
  29011.171853620268     13.284215099453      9.631375198620      0.779333323395
  29011.196647963181     10.367007822211      7.491740604715      0.581395550735
  29011.221442306090      5.037121522189      3.630036916329      0.271602773641
  29011.246236649004      1.519890794103      1.092857968945      0.079228283010
  29011.271030991913      0.284128657077      0.203936954189      0.014397870593
  29011.295825334826      0.032838624507      0.023538452766      0.001626106898
  29011.320619677736      0.002342364969      0.001677317720      0.000113875875
```

In the strongest row the mean of xx, yy and zz is 7.9, so before any further broadening σ = 29011.2 eV × (7.9/3e+07) × 1273 Å³/(ħc = 1973.3 eV Å) = 0.493 Mb, as 1 Å² is 100 Mb. The table's scale differs from the bands' by a constant, and on theirs that row is at 3.77 eV.

With the PAW file's arbitrary constant, the hole changes the energy by (-667.924) − (-924.037) = 256.113 eV, and the lowest empty level is at 3.589 eV. So on the scale with that constant, which isn't the photon's energy, the transitions begin at 259.702 eV. This site stands for Sn5.

### ZnF2, a competing phase

Within 0.02 Å its space group is P42/mnm, and its cell of 6 atoms has these vectors in Å, which fix x, y and z: a₁ = (0.0000, 0.0000, 3.1251); a₂ = (4.6868, 0.0000, 0.0000); a₃ = (0.0000, 4.6868, 0.0000). Each atom's number in VASP's tables for this cell (a supercell has its own), its site and its fractional coordinates are:

```
  1 F1    0.00000 0.69696 0.69696
  2 F1    0.50000 0.80304 0.19696
  3 F1    0.00000 0.30304 0.30304
  4 F1    0.50000 0.19696 0.80304
  5 Zn1   0.50000 0.50000 0.50000
  6 Zn1   0.00000 0.00000 0.00000
```

| Site | Atoms in the cell | Neighbours (within 1.2 times either atom's nearest, as they are or scaled by covalent radii, with no atom but hydrogen between; a cation among anions lists only those) |
| --- | --- | --- |
| F1 | 4 | 3 Zn at 2.01–2.04 Å |
| Zn1 | 2 | 6 F at 2.01–2.04 Å |

Its holes are made in a supercell of 48 atoms, in which a hole's images lie at least 9.1 Å away. The electron leaves the cell, whose charge a uniform background cancels.

With this electronic permittivity, from r²SCAN for independent particles, the images' energy is 1.084 eV.

(This output is printed above, under “Core-level photoemission of Mg5Zn8Sn5O4F28, polymorph F1”.)

A hole in F1's 1s shell, on a 3×3×3 mesh. The settings with the hole are below, and then the last cycles without it and with it.

(This output is printed above, under “Core-level photoemission of Mg5Zn8Sn5O4F28, polymorph F1”.)

The transitions use 528 bands on a 4×4×4 mesh, and are amplified 20000 times. These are VASP's rows round the strongest, with the energy in eV on its own scale and ε₂ along xx, yy and zz, cut of the off-diagonal columns, which aren't used:

```
    668.667510349548      1.197476981011      1.197476981011      1.328313464992
    668.691039534951      1.147905618324      1.147905618324      1.120656689146
    668.714568720353      1.039499494548      1.039499494548      0.962604294111
    668.738097905756      1.176086238683      1.176086238683      1.186491355287
    668.761627091159      1.515668360719      1.515668360719      1.655692267579
    668.785156276562      1.884136466531      1.884136466531      1.991598436609
    668.808685461964      2.219513889425      2.219513889425      1.938009134828
    668.832214647367      2.409850498024      2.409850498024      1.535163134328
    668.855743832770      2.138275943252      2.138275943252      1.021381517340
    668.879273018172      1.380688425039      1.380688425039      0.657899442495
    668.902802203575      0.638923363486      0.638923363486      0.629924720453
    668.926331388978      0.278926082720      0.278926082720      0.880225722156
    668.949860574381      0.219268049682      0.219268049682      1.165703857438
```

In the strongest row the mean of xx, yy and zz is 2.13, so before any further broadening σ = 668.8 eV × (2.13/20000) × 549 Å³/(ħc = 1973.3 eV Å) = 1.98 Mb, as 1 Å² is 100 Mb. The table's scale differs from the bands' by a constant, and on theirs that row is at 5.43 eV.

With the PAW file's arbitrary constant, the hole changes the energy by (-541.880) − (-365.374) = -176.506 eV, and the lowest empty level is at 2.518 eV. So on the scale with that constant, which isn't the photon's energy, the transitions begin at -173.988 eV. This site stands for F1.

A hole in Zn1's 1s shell, on a 3×3×3 mesh. The settings with the hole are below, and then the last cycles without it and with it.

```
ENCUT = 450
LREAL = Auto
NBANDS = 216
ISMEAR = 0
SIGMA = 0.03
METAGGA = R2SCAN
ICORELEVEL = 2
CLNT = 2
CLN = 1
CLL = 0
CLZ = 1
NELECT = 416.0

       N       E                     dE             d eps       ncg     rms          rms(c)
DAV:   7    -0.365445888768E+03    0.39693E-03   -0.33871E-03  5000   0.334E-01    0.630E-02
DAV:   8    -0.365445850644E+03    0.38125E-04   -0.36252E-04  3592   0.129E-01
   1 F= -.36544585E+03 E0= -.36544585E+03  d E =-.526060E-23
the core state eigenenergies are
  33-  1s  -9582.3699  2s  -1172.3913  2p  -1019.3065  3s   -131.6751  3p    -85.0999

       N       E                     dE             d eps       ncg     rms          rms(c)
DAV:  15    -0.461318493568E+03    0.85626E-04   -0.81025E-04  5792   0.182E-01    0.656E-02
DAV:  16    -0.461318496390E+03   -0.28219E-05   -0.22822E-04  3656   0.107E-01
   1 F= -.46131850E+03 E0= -.46131850E+03  d E =-.300054E-26
```

The transitions use 528 bands on a 4×4×4 mesh, and are amplified 4e+06 times. These are VASP's rows round the strongest, with the energy in eV on its own scale and ε₂ along xx, yy and zz, cut of the off-diagonal columns, which aren't used:

```
   9534.390577950027      1.062333756902      1.062333756902      1.620627727106
   9534.414964828658      0.952363130616      0.952363130616      0.785067691420
   9534.439351707288      0.699914833284      0.699914833284      1.057934901414
   9534.463738585919      0.526253856174      0.526253856174      3.280019927540
   9534.488125464548      0.572429296476      0.572429296476      7.658340776878
   9534.512512343177      0.721830701448      0.721830701448     11.935037222439
   9534.536899221808      0.736712768618      0.736712768618     12.632070526651
   9534.561286100437      0.551780829270      0.551780829270      9.409375936137
   9534.585672979068      0.407350015779      0.407350015779      5.288721327287
   9534.610059857698      0.600037665025      0.600037665025      2.971128034637
   9534.634446736329      1.164833228263      1.164833228263      2.902023780767
   9534.658833614958      1.842431917546      1.842431917546      3.666812728355
   9534.683220493589      2.458602815244      2.458602815244      3.750915614575
```

In the strongest row the mean of xx, yy and zz is 4.7, so before any further broadening σ = 9534.5 eV × (4.7/4e+06) × 549 Å³/(ħc = 1973.3 eV Å) = 0.312 Mb, as 1 Å² is 100 Mb. The table's scale differs from the bands' by a constant, and on theirs that row is at 9.59 eV.

With the PAW file's arbitrary constant, the hole changes the energy by (-461.318) − (-365.446) = -95.873 eV, and the lowest empty level is at 2.211 eV. So on the scale with that constant, which isn't the photon's energy, the transitions begin at -93.662 eV. This site stands for Zn1.

### MgF2, a competing phase

Within 0.02 Å its space group is P42/mnm, and its cell of 6 atoms has these vectors in Å, which fix x, y and z: a₁ = (0.0000, 0.0000, 3.0290); a₂ = (4.5949, 0.0000, 0.0000); a₃ = (0.0000, 4.5949, 0.0000). Each atom's number in VASP's tables for this cell (a supercell has its own), its site and its fractional coordinates are:

```
  1 F1    0.00000 0.19724 0.19724
  2 F1    0.50000 0.30276 0.69724
  3 F1    0.00000 0.80276 0.80276
  4 F1    0.50000 0.69724 0.30276
  5 Mg1   0.50000 0.00000 0.00000
  6 Mg1   0.00000 0.50000 0.50000
```

| Site | Atoms in the cell | Neighbours (within 1.2 times either atom's nearest, as they are or scaled by covalent radii, with no atom but hydrogen between; a cation among anions lists only those) |
| --- | --- | --- |
| F1 | 4 | 3 Mg at 1.97–1.98 Å |
| Mg1 | 2 | 6 F at 1.97–1.98 Å |

Its holes are made in a supercell of 48 atoms, in which a hole's images lie at least 8.9 Å away. The electron leaves the cell, whose charge a uniform background cancels.

With this electronic permittivity, from r²SCAN for independent particles, the images' energy is 1.376 eV.

(This output is printed above, under “Core-level photoemission of Mg5Zn8Sn5O4F28, polymorph F1”.)

A hole in F1's 1s shell, on a 3×3×3 mesh. The settings with the hole are below, and then the last cycles without it and with it.

(This output is printed above, under “Core-level photoemission of Mg5Zn8Sn5O4F28, polymorph F1”.)

The transitions use 432 bands on a 4×4×4 mesh, and are amplified 20000 times. These are VASP's rows round the strongest, with the energy in eV on its own scale and ε₂ along xx, yy and zz, cut of the off-diagonal columns, which aren't used:

```
    672.411950850424      1.494388746604      1.494388746604      1.811507696126
    672.435658708513      1.515693032986      1.515693032986      1.161251757117
    672.459366566603      1.663801887137      1.663801887137      1.244115068683
    672.483074424692      1.838106339014      1.838106339014      1.712848326415
    672.506782282782      1.991206852735      1.991206852735      2.334059844332
    672.530490140872      2.189604865847      2.189604865847      3.282723685327
    672.554197998961      2.251052446692      2.251052446692      4.309753345668
    672.577905857051      1.925605957693      1.925605957693      4.597853635924
    672.601613715140      1.433947495877      1.433947495877      3.905272717324
    672.625321573230      1.272441346429      1.272441346429      2.865291246703
    672.649029431319      1.491446733636      1.491446733636      2.049370553235
    672.672737289409      1.561669958452      1.561669958452      1.439430422971
    672.696445147498      1.165445070069      1.165445070069      0.855045298288
```

In the strongest row the mean of xx, yy and zz is 2.94, so before any further broadening σ = 672.6 eV × (2.94/20000) × 512 Å³/(ħc = 1973.3 eV Å) = 2.56 Mb, as 1 Å² is 100 Mb. The table's scale differs from the bands' by a constant, and on theirs that row is at 9.17 eV.

With the PAW file's arbitrary constant, the hole changes the energy by (-527.901) − (-350.858) = -177.043 eV, and the lowest empty level is at 6.034 eV. So on the scale with that constant, which isn't the photon's energy, the transitions begin at -171.008 eV. This site stands for F1.

A hole in Mg1's 1s shell, on a 3×3×3 mesh. The settings with the hole are below, and then the last cycles without it and with it.

```
ENCUT = 450
LREAL = Auto
NBANDS = 140
ISMEAR = 0
SIGMA = 0.03
NELECT = 264.0
METAGGA = R2SCAN
ICORELEVEL = 2
CLNT = 2
CLN = 1
CLL = 0
CLZ = 1

       N       E                     dE             d eps       ncg     rms          rms(c)
DAV:   7    -0.365000026907E+03    0.99180E-04   -0.19116E-04  1972   0.145E-01    0.180E-02
DAV:   8    -0.365000011948E+03    0.14959E-04   -0.19112E-04  1952   0.873E-02
   1 F= -.36500001E+03 E0= -.36500001E+03  d E =-.801070E-79
the core state eigenenergies are
  33-  1s  -1273.2962

       N       E                     dE             d eps       ncg     rms          rms(c)
DAV:  11    -0.697618086037E+03   -0.38857E-04   -0.71932E-04  2552   0.111E-01    0.806E-02
DAV:  12    -0.697618054303E+03    0.31734E-04   -0.31917E-05  1312   0.363E-02
   1 F= -.69761805E+03 E0= -.69761805E+03  d E =-.164015E-15
```

The transitions use 432 bands on a 4×4×4 mesh, and are amplified 60000 times. These are VASP's rows round the strongest, with the energy in eV on its own scale and ε₂ along xx, yy and zz, cut of the off-diagonal columns, which aren't used:

```
   1286.959599479982      0.931487654435      0.931487654435      1.194380674030
   1286.992449840249      1.382512237776      1.382512237776      1.449250254003
   1287.025300200517      1.441194621248      1.441194621248      1.876857839695
   1287.058150560784      1.362130204871      1.362130204871      2.058396970129
   1287.091000921051      1.630461256619      1.630461256619      2.028516544620
   1287.123851281318      1.992129462457      1.992129462457      2.376072291561
   1287.156701641585      1.857801577403      1.857801577403      2.726975126940
   1287.189552001852      1.469136561904      1.469136561904      2.255627852818
   1287.222402362120      1.321840300568      1.321840300568      1.719424484818
   1287.255252722387      1.107966049755      1.107966049755      1.577402465693
   1287.288103082654      1.077032943978      1.077032943978      1.673290475054
   1287.320953442921      1.482552992403      1.482552992403      1.793699680687
   1287.353803803189      1.633864424286      1.633864424286      1.493985738569
```

In the strongest row the mean of xx, yy and zz is 2.15, so before any further broadening σ = 1287.2 eV × (2.15/60000) × 512 Å³/(ħc = 1973.3 eV Å) = 1.19 Mb, as 1 Å² is 100 Mb. The table's scale differs from the bands' by a constant, and on theirs that row is at 14.52 eV.

With the PAW file's arbitrary constant, the hole changes the energy by (-697.618) − (-365.000) = -332.618 eV, and the lowest empty level is at 5.785 eV. So on the scale with that constant, which isn't the photon's energy, the transitions begin at -326.833 eV. This site stands for Mg1.

### SnO2, a competing phase

Within 0.02 Å its space group is P42/mnm, and its cell of 6 atoms has these vectors in Å, which fix x, y and z: a₁ = (0.0000, 0.0000, 3.2004); a₂ = (4.7469, 0.0000, 0.0000); a₃ = (0.0000, 4.7469, 0.0000). Each atom's number in VASP's tables for this cell (a supercell has its own), its site and its fractional coordinates are:

```
  1 O1    0.50000 0.19420 0.80580
  2 O1    0.50000 0.80580 0.19420
  3 O1    0.00000 0.30580 0.30580
  4 O1    0.00000 0.69420 0.69420
  5 Sn1   0.50000 0.50000 0.50000
  6 Sn1   0.00000 0.00000 0.00000
```

| Site | Atoms in the cell | Neighbours (within 1.2 times either atom's nearest, as they are or scaled by covalent radii, with no atom but hydrogen between; a cation among anions lists only those) |
| --- | --- | --- |
| O1 | 4 | 3 Sn at 2.05–2.06 Å |
| Sn1 | 2 | 6 O at 2.05–2.06 Å |

Its holes are made in a supercell of 48 atoms, in which a hole's images lie at least 9.3 Å away. The electron leaves the cell, whose charge a uniform background cancels.

With this electronic permittivity, from r²SCAN for independent particles, the images' energy is 0.649 eV.

(This output is printed above, under “Core-level photoemission of Mg5Zn8Sn5O4F28, polymorph F1”.)

A hole in O1's 1s shell, on a 3×3×3 mesh. The settings with the hole are below, and then the last cycles without it and with it.

(This output is printed above, under “Core-level photoemission of Mg5Zn8Sn5O4F28, polymorph F1”.)

The transitions use 464 bands on a 4×4×4 mesh, and are amplified 10000 times. These are VASP's rows round the strongest, with the energy in eV on its own scale and ε₂ along xx, yy and zz, cut of the off-diagonal columns, which aren't used:

```
    523.236226393380      1.012030112671      1.012030112671      1.799520680387
    523.256974201356      1.275727077321      1.275727077321      2.351393731148
    523.277722009331      1.373007303006      1.373007303006      2.438626177212
    523.298469817307      1.450682943131      1.450682943131      2.177295788938
    523.319217625282      1.683842437416      1.683842437416      1.919359363681
    523.339965433258      2.072074971879      2.072074971879      1.941488934033
    523.360713241233      2.344333052378      2.344333052378      2.237254522793
    523.381461049208      2.172205136113      2.172205136113      2.505330738238
    523.402208857184      1.564454764979      1.564454764979      2.400881910738
    523.422956665159      0.880502004437      0.880502004437      1.869967579767
    523.443704473135      0.435139892334      0.435139892334      1.230533428645
    523.464452281110      0.270146489262      0.270146489262      0.927466218293
    523.485200089086      0.273836478123      0.273836478123      1.215815486177
```

In the strongest row the mean of xx, yy and zz is 2.31, so before any further broadening σ = 523.4 eV × (2.31/10000) × 577 Å³/(ħc = 1973.3 eV Å) = 3.53 Mb, as 1 Å² is 100 Mb. The table's scale differs from the bands' by a constant, and on theirs that row is at 8.66 eV.

With the PAW file's arbitrary constant, the hole changes the energy by (-811.840) − (-679.901) = -131.939 eV, and the lowest empty level is at 5.363 eV. So on the scale with that constant, which isn't the photon's energy, the transitions begin at -126.576 eV. This site stands for O1.

A hole in Sn1's 1s shell, on a 3×3×3 mesh. The settings with the hole are below, and then the last cycles without it and with it.

```
ENCUT = 450
LREAL = Auto
NBANDS = 141
ISMEAR = 0
SIGMA = 0.03
NELECT = 266.0
METAGGA = R2SCAN
ICORELEVEL = 2
CLNT = 2
CLN = 1
CLL = 0
CLZ = 1

       N       E                     dE             d eps       ncg     rms          rms(c)
DAV:   7    -0.679793665549E+03    0.76745E-03   -0.40463E-03  3540   0.297E-01    0.826E-02
DAV:   8    -0.679793650223E+03    0.15326E-04   -0.17416E-04  2152   0.706E-02
   1 F= -.67979365E+03 E0= -.67979365E+03  d E =-.447306E-11
the core state eigenenergies are
  33-  1s -29115.5517  2s  -4412.1480  2p  -3965.9567  3s   -854.4396  3p   -707.4145
       3d   -481.1323  4s   -131.8533  4p    -86.9517

       N       E                     dE             d eps       ncg     rms          rms(c)
DAV:  16    -0.426383470247E+03    0.24314E-03   -0.11294E-03  3276   0.149E-01    0.279E-02
DAV:  17    -0.426383478472E+03   -0.82252E-05   -0.74793E-05  1566   0.434E-02
   1 F= -.42638348E+03 E0= -.42638348E+03  d E =-.471753E-14
```

The transitions use 464 bands on a 4×4×4 mesh, and are amplified 3e+07 times. These are VASP's rows round the strongest, with the energy in eV on its own scale and ε₂ along xx, yy and zz, cut of the off-diagonal columns, which aren't used:

```
  29019.785798299468      3.744072468887      3.744072468887      1.090096753304
  29019.810567010838      3.240302721533      3.240302721533      0.690918339607
  29019.835335722211      2.184343157050      2.184343157050      1.669829304615
  29019.860104433585      1.680809641725      1.680809641725      4.772233582236
  29019.884873144958      1.930689341744      1.930689341744     10.054511161355
  29019.909641856331      2.139159860032      2.139159860032     15.508828655510
  29019.934410567701      1.832321965267      1.832321965267     17.932117904785
  29019.959179279074      1.369015684987      1.369015684987     15.518402768818
  29019.983947990448      1.054164496886      1.054164496886      9.834559015401
  29020.008716701821      0.763586653309      0.763586653309      4.448265713419
  29020.033485413191      0.457748871650      0.457748871650      1.416310914620
  29020.058254124564      0.264265914340      0.264265914340      0.349576233354
  29020.083022835937      0.211047214851      0.211047214851      0.149555915684
```

In the strongest row the mean of xx, yy and zz is 7.2, so before any further broadening σ = 29019.9 eV × (7.2/3e+07) × 577 Å³/(ħc = 1973.3 eV Å) = 0.204 Mb, as 1 Å² is 100 Mb. The table's scale differs from the bands' by a constant, and on theirs that row is at 12.53 eV.

With the PAW file's arbitrary constant, the hole changes the energy by (-426.383) − (-679.794) = 253.410 eV, and the lowest empty level is at 5.124 eV. So on the scale with that constant, which isn't the photon's energy, the transitions begin at 258.534 eV. This site stands for Sn1.

### SnF2, a competing phase

Within 0.02 Å its space group is C2/c, and its cell of 24 atoms has these vectors in Å, which fix x, y and z: a₁ = (0.0000, -4.7259, 0.0000); a₂ = (-6.5430, 2.3629, -0.0268); a₃ = (-2.0863, 2.3629, -12.9188). Each atom's number in VASP's tables for this cell (a supercell has its own), its site and its fractional coordinates are:

(This output is printed above, under “NMR shieldings of Mg5Zn8Sn5O4F28, polymorph F1”.)

(This table is printed above, under “NMR shieldings of Mg5Zn8Sn5O4F28, polymorph F1”.)

Its holes are made in a supercell of 72 atoms, in which a hole's images lie at least 9.6 Å away. The electron leaves the cell, whose charge a uniform background cancels.

With this electronic permittivity, from r²SCAN for independent particles, the images' energy is 0.504 eV.

(This output is printed above, under “Core-level photoemission of Mg5Zn8Sn5O4F28, polymorph F1”.)

A hole in F2's 1s shell, on a 2×2×2 mesh. The settings with the hole are below, and then the last cycles without it and with it.

(This output is printed above, under “Core-level photoemission of Mg5Zn8Sn5O4F28, polymorph F1”.)

The transitions use 896 bands on a 3×3×2 mesh, and are amplified 20000 times. These are VASP's rows round the strongest, with the energy in eV on its own scale and ε₂ along xx, yy and zz, cut of the off-diagonal columns, which aren't used:

```
    674.639096035759      0.147825203577      0.102111825846      0.199185046195
    674.662066558569      0.210877156262      0.147782535830      0.296853852303
    674.685037081379      0.240110567910      0.184766801016      0.378272618968
    674.708007604189      0.265464903024      0.259861751376      0.524070502629
    674.730978126999      0.347030486111      0.434942975845      0.863844849322
    674.753948649809      0.493086901181      0.684986306932      1.379450014588
    674.776919172619      0.610123569278      0.857705244426      1.782193416090
    674.799889695429      0.592377591506      0.821666124788      1.775332009845
    674.822860218239      0.449399436591      0.616157873972      1.389274460767
    674.845830741049      0.273252460677      0.372233675774      0.875235060627
    674.868801263859      0.135152938198      0.179860941258      0.443788740997
    674.891771786669      0.061007042015      0.067691334753      0.196296273226
    674.914742309479      0.043677257112      0.022594623551      0.128636405464
```

In the strongest row the mean of xx, yy and zz is 1.08, so before any further broadening σ = 674.8 eV × (1.08/20000) × 1198 Å³/(ħc = 1973.3 eV Å) = 2.22 Mb, as 1 Å² is 100 Mb. The table's scale differs from the bands' by a constant, and on theirs that row is at 11.39 eV.

With the PAW file's arbitrary constant, the hole changes the energy by (-1095.426) − (-917.288) = -178.138 eV, and the lowest empty level is at 4.323 eV. So on the scale with that constant, which isn't the photon's energy, the transitions begin at -173.815 eV. This site stands for F2.

A hole in F3's 1s shell, on a 2×2×2 mesh. The settings with the hole are below, and then the last cycles without it and with it.

(This output is printed above, under “Core-level photoemission of Mg5Zn8Sn5O4F28, polymorph F1”.)

The transitions use 896 bands on a 3×3×2 mesh, and are amplified 20000 times. These are VASP's rows round the strongest, with the energy in eV on its own scale and ε₂ along xx, yy and zz, cut of the off-diagonal columns, which aren't used:

```
    667.673912873602      0.015293670167      0.022301394409      0.000351677334
    667.696896681897      0.062090002241      0.090093077443      0.001403425477
    667.719880490191      0.177848559678      0.255839988723      0.003910892543
    667.742864298486      0.378265931969      0.536729774246      0.007972388510
    667.765848106781      0.637866885931      0.888321283112      0.012729938929
    667.788831915076      0.891586719513      1.215285857099      0.016929369243
    667.811815723371      1.026405234955      1.367381473873      0.018944172282
    667.834799531665      0.938760337631      1.219867650416      0.017186909760
    667.857783339960      0.659623685642      0.834987136488      0.012080906167
    667.880767148255      0.346328846869      0.427866492576      0.006337980382
    667.903750956550      0.132046736061      0.160013393814      0.002403441199
    667.926734764844      0.035532618153      0.042487457750      0.000640703999
    667.949718573139      0.006589021931      0.007813782334      0.000117461680
```

In the strongest row the mean of xx, yy and zz is 0.804, so before any further broadening σ = 667.8 eV × (0.804/20000) × 1198 Å³/(ħc = 1973.3 eV Å) = 1.63 Mb, as 1 Å² is 100 Mb. The table's scale differs from the bands' by a constant, and on theirs that row is at 4.43 eV.

With the PAW file's arbitrary constant, the hole changes the energy by (-1095.537) − (-917.293) = -178.244 eV, and the lowest empty level is at 4.371 eV. So on the scale with that constant, which isn't the photon's energy, the transitions begin at -173.874 eV. This site stands for F1, F3, F4.

A hole in Sn1's 1s shell, on a 2×2×2 mesh. The settings with the hole are below, and then the last cycles without it and with it.

```
ENCUT = 450
LREAL = Auto
NBANDS = 232
ISMEAR = 0
SIGMA = 0.03
NELECT = 442.0
METAGGA = R2SCAN
ICORELEVEL = 2
CLNT = 2
CLN = 1
CLL = 0
CLZ = 1

       N       E                     dE             d eps       ncg     rms          rms(c)
DAV:   7    -0.917257849973E+03   -0.12226E-03   -0.32660E-04  2976   0.593E-02    0.295E-02
DAV:   8    -0.917257813920E+03    0.36052E-04   -0.36817E-05  2240   0.779E-02
   1 F= -.91725781E+03 E0= -.91725781E+03  d E =-.244818E-13
the core state eigenenergies are
  49-  1s -29118.5077  2s  -4415.1824  2p  -3968.9947  3s   -857.3843  3p   -710.3600
       3d   -484.0893  4s   -134.6492  4p    -89.7422

       N       E                     dE             d eps       ncg     rms          rms(c)
DAV:  15    -0.660506736260E+03    0.94035E-04   -0.11271E-04  2384   0.778E-02    0.192E-02
DAV:  16    -0.660506798313E+03   -0.62052E-04   -0.12490E-04  2288   0.765E-02
   1 F= -.66050680E+03 E0= -.66050680E+03  d E =-.924631E-12
```

The transitions use 896 bands on a 3×3×2 mesh, and are amplified 3e+07 times. These are VASP's rows round the strongest, with the energy in eV on its own scale and ε₂ along xx, yy and zz, cut of the off-diagonal columns, which aren't used:

```
  29011.122544771679      0.759329715320      0.005528929879      0.148818966704
  29011.147339116978      0.145138779191      0.022104383475      0.170121397027
  29011.172133462278      0.210136607757      0.143054169245      1.008624589265
  29011.196927807578      0.838540957378      0.604624981233      4.296050395369
  29011.221722152877      2.246864164188      1.626594189634     11.658615705161
  29011.246516498177      3.833204074521      2.779135196025     20.080628422600
  29011.271310843476      4.148105511234      3.005409204531     21.874667347103
  29011.296105188776      2.835717632838      2.048591709543     15.008367157555
  29011.320899534079      1.219248102476      0.879316477517      6.458807420790
  29011.345693879379      0.328978316702      0.281263035945      1.741512222386
  29011.370488224678      0.061514246013      0.473934952912      0.336905746009
  29011.395282569978      0.042041235068      2.475810046744      0.292603313005
  29011.420076915278      0.127687571476      8.629627699476      0.919316941051
```

In the strongest row the mean of xx, yy and zz is 9.68, so before any further broadening σ = 29011.3 eV × (9.68/3e+07) × 1198 Å³/(ħc = 1973.3 eV Å) = 0.568 Mb, as 1 Å² is 100 Mb. The table's scale differs from the bands' by a constant, and on theirs that row is at 3.87 eV.

With the PAW file's arbitrary constant, the hole changes the energy by (-660.507) − (-917.258) = 256.751 eV, and the lowest empty level is at 3.596 eV. So on the scale with that constant, which isn't the photon's energy, the transitions begin at 260.347 eV. This site stands for Sn1.

A hole in Sn2's 1s shell, on a 2×2×2 mesh. The settings with the hole are below, and then the last cycles without it and with it.

```
ENCUT = 450
LREAL = Auto
NBANDS = 232
ISMEAR = 0
SIGMA = 0.03
NELECT = 442.0
METAGGA = R2SCAN
ICORELEVEL = 2
CLNT = 2
CLN = 1
CLL = 0
CLZ = 1

       N       E                     dE             d eps       ncg     rms          rms(c)
DAV:   7    -0.917271044059E+03   -0.18194E-03   -0.42280E-04  3440   0.716E-02    0.284E-02
DAV:   8    -0.917271034083E+03    0.99764E-05   -0.34717E-05  2240   0.731E-02
   1 F= -.91727103E+03 E0= -.91727103E+03  d E =-.446361E-16
the core state eigenenergies are
  49-  1s -29118.5849  2s  -4415.2641  2p  -3969.0763  3s   -857.4650  3p   -710.4407
       3d   -484.1703  4s   -134.7268  4p    -89.8198

       N       E                     dE             d eps       ncg     rms          rms(c)
DAV:  14    -0.660442434737E+03    0.29080E-03   -0.25112E-04  2824   0.129E-01    0.229E-02
DAV:  15    -0.660442433043E+03    0.16942E-05   -0.57169E-04  4048   0.950E-02
   1 F= -.66044243E+03 E0= -.66044243E+03  d E =-.239841E-14
```

The transitions use 896 bands on a 3×3×2 mesh, and are amplified 3e+07 times. These are VASP's rows round the strongest, with the energy in eV on its own scale and ε₂ along xx, yy and zz, cut of the off-diagonal columns, which aren't used:

```
  29011.036898410235      0.023607358701      0.000266206491      0.007790036171
  29011.061692659383      0.229484543837      0.002558069219      0.075380099513
  29011.086486908531      1.416124784912      0.015599735067      0.462913575091
  29011.111281157675      5.569774546950      0.060699858119      1.812047513373
  29011.136075406823     13.996481053969      0.151316375826      4.534248667906
  29011.160869655971     22.479763760243      0.242088069669      7.258048164150
  29011.185663905115     23.033579036389      0.248310899003      7.420348806529
  29011.210458154263     15.002619168051      0.162695700265      4.828166380955
  29011.235252403407      6.182798721193      0.067728329490      1.989851481929
  29011.260046652555      1.604147924891      0.017804094533      0.516741618888
  29011.284840901702      0.260776304660      0.002937872971      0.084130507308
  29011.309635150847      0.026449234719      0.000302704048      0.008548992100
  29011.334429399994      0.001667715722      0.000019389898      0.000540152400
```

In the strongest row the mean of xx, yy and zz is 10.2, so before any further broadening σ = 29011.2 eV × (10.2/3e+07) × 1198 Å³/(ħc = 1973.3 eV Å) = 0.601 Mb, as 1 Å² is 100 Mb. The table's scale differs from the bands' by a constant, and on theirs that row is at 3.78 eV.

With the PAW file's arbitrary constant, the hole changes the energy by (-660.442) − (-917.271) = 256.829 eV, and the lowest empty level is at 3.223 eV. So on the scale with that constant, which isn't the photon's energy, the transitions begin at 260.052 eV. This site stands for Sn2.

### Sn, a competing phase

Within 0.02 Å its space group is Fd-3m, and its cell of 2 atoms has these vectors in Å, which fix x, y and z: a₁ = (0.0000, 3.2705, 3.2705); a₂ = (3.2705, 0.0000, 3.2705); a₃ = (3.2705, 3.2705, 0.0000). Each atom's number in VASP's tables for this cell (a supercell has its own), its site and its fractional coordinates are:

```
  1 Sn1   0.00000 0.00000 0.00000
  2 Sn1   0.25000 0.25000 0.25000
```

| Site | Atoms in the cell | Neighbours (within 1.2 times either atom's nearest, as they are or scaled by covalent radii, with no atom but hydrogen between; a cation among anions lists only those) |
| --- | --- | --- |
| Sn1 | 2 | 4 Sn at 2.83 Å |

Its holes are made in a supercell of 26 atoms, in which a hole's images lie at least 10.3 Å away. It has no gap, so the electron stays in the cell, at the Fermi level.

A hole in Sn1's 1s shell, on a 4×4×4 mesh. The settings with the hole are below, and then the last cycles without it and with it.

```
ENCUT = 450
LREAL = Auto
NBANDS = 69
ISMEAR = 0
SIGMA = 0.1
NELECT = 115.0
METAGGA = R2SCAN
ICORELEVEL = 2
CLNT = 1
CLN = 1
CLL = 0
CLZ = 1

       N       E                     dE             d eps       ncg     rms          rms(c)
DAV:   5    -0.643461377097E+03    0.26769E-04   -0.90226E-05  2505   0.116E-01    0.117E-02
DAV:   6    -0.643461359710E+03    0.17388E-04   -0.12950E-05  1890   0.342E-02
   1 F= -.64346136E+03 E0= -.64345906E+03  d E =-.460827E-02
the core state eigenenergies are
   1-  1s -29118.1292  2s  -4414.8580  2p  -3968.6677  3s   -857.0306  3p   -710.0068
       3d   -483.7440  4s   -134.1892  4p    -89.2620

       N       E                     dE             d eps       ncg     rms          rms(c)
DAV:  12    -0.385226907321E+03   -0.13976E-03   -0.18714E-04  2730   0.937E-02    0.221E-02
DAV:  13    -0.385226918754E+03   -0.11433E-04   -0.12038E-05  1725   0.176E-02
   1 F= -.38522692E+03 E0= -.38522013E+03  d E =-.135805E-01
```

The transitions use 600 bands on a 4×4×4 mesh, and are amplified 3e+07 times. These are VASP's rows round the strongest, with the energy in eV on its own scale and ε₂ along xx, yy and zz, cut of the off-diagonal columns, which aren't used:

```
  29011.803845215632      0.545379674878      0.545379674878      0.545379674878
  29011.828609860571      0.566227795593      0.566227795593      0.566227795593
  29011.853374505510      0.551024065427      0.551024065427      0.551024065427
  29011.878139150445      0.563693617666      0.563693617666      0.563693617666
  29011.902903795384      0.667919866943      0.667919866943      0.667919866943
  29011.927668440319      0.783670719036      0.783670719036      0.783670719036
  29011.952433085258      0.794736431120      0.794736431120      0.794736431120
  29011.977197730193      0.717076096013      0.717076096013      0.717076096013
  29012.001962375132      0.641917181805      0.641917181805      0.641917181805
  29012.026727020067      0.613357907693      0.613357907693      0.613357907693
  29012.051491665006      0.615787383221      0.615787383221      0.615787383221
  29012.076256309942      0.609415983647      0.609415983647      0.609415983647
  29012.101020954880      0.584881339829      0.584881339829      0.584881339829
```

In the strongest row the mean of xx, yy and zz is 0.795, so before any further broadening σ = 29012.0 eV × (0.795/3e+07) × 910 Å³/(ħc = 1973.3 eV Å) = 0.0354 Mb, as 1 Å² is 100 Mb. The table's scale differs from the bands' by a constant, and on theirs that row is at 4.55 eV.

With the PAW file's arbitrary constant, the hole changes the energy by (-385.220) − (-643.459) = 258.239 eV, and the lowest empty level is at 3.882 eV, with the Fermi level at 3.823. So on the scale with that constant, which isn't the photon's energy, the transitions begin at 258.298 eV. This site stands for Sn1.

### The spectra

Each is the mean over directions and sites, broadened by a Gaussian of 0.7 eV and a Lorentzian of 0.4 eV. Energies are counted from where the reference's curve first reaches half its greatest height. Two crystals' maxima need not be the same features. So the reference's whole curve is moved, in steps of 0.01 eV up to 4 either way, and scaled, until it fits the other best by least squares, leaving out the last 4 eV. The misfit is the root mean square of what is left, as a share of the curve's own, and the shift is given only where that is under 15%. Transitions are kept up to 20 eV above the lowest empty level, or until bands run out, so an edge with weak low states ends soon after its main peak. A charged cell's images would raise a tightly bound final state by their energy and lower a free one by as much, so they aren't corrected for. The error bar is the largest of the difference between two crystals' image energies, the fit's own uncertainty, taken as half the range of shifts whose misfit is within a tenth of the best, and the spectra's step of 0.05 eV. In F1-1 these sites' edges stand in for their element's other sites: O1, O3 and O4 (of 4 sites); F3, F10, F12, F18, F20, F21, F25 and F28 (of 28 sites); Mg2, Mg3 and Mg4 (of 5 sites); Zn1, Zn2, Zn3, Zn4, Zn5, Zn7 and Zn8 (of 8 sites).

#### O

The curves' zero, the half height of SnO2's, lies at -123.91 eV on the scale with the file's constant. The cross-sections are in Mb per atom.

| Energy (eV) | Mg5Zn8Sn5O4F28 (F1) | SnO2 |
| --- | --- | --- |
| -5.65 | 0.00195 | 0 |
| -5.40 | 0.00267 | 0.00207 |
| -5.15 | 0.0035 | 0.00324 |
| -4.90 | 0.00443 | 0.00425 |
| -4.65 | 0.00549 | 0.00523 |
| -4.40 | 0.00683 | 0.00618 |
| -4.15 | 0.00828 | 0.00713 |
| -3.90 | 0.00996 | 0.00825 |
| -3.65 | 0.0118 | 0.00962 |
| -3.40 | 0.0139 | 0.0112 |
| -3.15 | 0.0165 | 0.0133 |
| -2.90 | 0.0196 | 0.0161 |
| -2.65 | 0.0234 | 0.0203 |
| -2.40 | 0.0285 | 0.0267 |
| -2.15 | 0.0355 | 0.0357 |
| -1.90 | 0.0462 | 0.0473 |
| -1.65 | 0.065 | 0.0644 |
| -1.40 | 0.103 | 0.0905 |
| -1.15 | 0.18 | 0.128 |
| -0.90 | 0.308 | 0.181 |
| -0.65 | 0.468 | 0.269 |
| -0.40 | 0.628 | 0.409 |
| -0.15 | 0.784 | 0.605 |
| +0.10 | 0.929 | 0.849 |
| +0.35 | 1.03 | 1.1 |
| +0.60 | 1.08 | 1.26 |
| +0.85 | 1.11 | 1.22 |
| +1.10 | 1.16 | 1.03 |
| +1.35 | 1.2 | 0.818 |
| +1.60 | 1.21 | 0.65 |
| +1.85 | 1.17 | 0.548 |
| +2.10 | 1.08 | 0.499 |
| +2.35 | 0.993 | 0.471 |
| +2.60 | 0.901 | 0.442 |
| +2.85 | 0.806 | 0.419 |
| +3.10 | 0.706 | 0.418 |
| +3.35 | 0.605 | 0.455 |
| +3.60 | 0.52 | 0.525 |
| +3.85 | 0.48 | 0.601 |
| +4.10 | 0.502 | 0.674 |
| +4.35 | 0.561 | 0.754 |
| +4.60 | 0.605 | 0.836 |
| +4.85 | 0.609 | 0.899 |
| +5.10 | 0.594 | 0.934 |
| +5.35 | 0.591 | 0.941 |
| +5.60 | 0.613 | 0.934 |
| +5.85 | 0.639 | 0.963 |
| +6.10 | 0.647 | 1.06 |
| +6.35 | 0.634 | 1.22 |
| +6.60 | 0.618 | 1.37 |
| +6.85 | 0.612 | 1.46 |
| +7.10 | 0.619 | 1.41 |
| +7.35 | 0.635 | 1.24 |
| +7.60 | 0.646 | 1.05 |
| +7.85 | 0.642 | 0.941 |
| +8.10 | 0.632 | 0.914 |
| +8.35 | 0.634 | 0.865 |
| +8.60 | 0.642 | 0.729 |
| +8.85 | 0.641 | 0.548 |
| +9.10 | 0.622 | 0.393 |
| +9.35 | 0.594 | 0.291 |
| +9.60 | 0.564 | 0.234 |
| +9.85 | 0.53 | 0.203 |
| +10.10 | 0.489 | 0.185 |
| +10.35 | 0.446 | 0.174 |
| +10.60 | 0.408 | 0.172 |
| +10.85 | 0.379 | 0.179 |
| +11.10 | 0.362 | 0.186 |
| +11.35 | 0.355 | 0.185 |
| +11.60 | 0.355 | 0.17 |
| +11.85 | 0.355 | 0.152 |
| +12.10 | 0.352 | 0.144 |
| +12.35 | 0.347 | 0.153 |
| +12.60 | 0.343 | 0.167 |
| +12.85 | 0.339 | 0.179 |
| +13.10 | 0.338 | 0.191 |
| +13.35 | 0.341 | 0.207 |
| +13.60 | 0.347 | 0.227 |
| +13.85 | 0.356 | 0.241 |
| +14.10 | 0.366 | 0.245 |
| +14.35 | 0.374 | 0.242 |
| +14.60 | 0.379 | 0.243 |
| +14.85 | 0.38 | 0.251 |
| +15.10 | 0.376 | 0.268 |
| +15.35 | 0.37 | 0.286 |
| +15.60 | 0.364 | 0.301 |
| +15.85 | 0.36 | 0.321 |
| +16.10 | 0.356 | 0.351 |
| +16.35 | 0.353 |  |
| +16.60 | 0.357 |  |
| +16.85 | 0.368 |  |
| +17.10 | 0.383 |  |
| +17.35 | 0.396 |  |
| +17.60 | 0.402 |  |
| +17.85 | 0.401 |  |

#### F

The curves' zero, the half height of ZnF2's, lies at -171.93 eV on the scale with the file's constant. The cross-sections are in Mb per atom.

| Energy (eV) | Mg5Zn8Sn5O4F28 (F1) | ZnF2 | MgF2 | SnF2 |
| --- | --- | --- | --- | --- |
| -5.05 | 0.00263 | 0.00161 | 0 | 0.00548 |
| -4.80 | 0.00313 | 0.00215 | 0 | 0.00652 |
| -4.55 | 0.00373 | 0.00267 | 0 | 0.00772 |
| -4.30 | 0.00441 | 0.00326 | 0 | 0.00916 |
| -4.05 | 0.00524 | 0.00398 | 0 | 0.011 |
| -3.80 | 0.00624 | 0.00472 | 0 | 0.0133 |
| -3.55 | 0.0075 | 0.00561 | 0 | 0.0166 |
| -3.30 | 0.00917 | 0.00654 | 0 | 0.0213 |
| -3.05 | 0.0115 | 0.00766 | 0 | 0.0291 |
| -2.80 | 0.015 | 0.00908 | 0 | 0.0442 |
| -2.55 | 0.021 | 0.011 | 0 | 0.0769 |
| -2.30 | 0.0326 | 0.0136 | 0 | 0.142 |
| -2.05 | 0.0564 | 0.0177 | 0.00148 | 0.237 |
| -1.80 | 0.101 | 0.0237 | 0.00242 | 0.338 |
| -1.55 | 0.164 | 0.0323 | 0.00302 | 0.433 |
| -1.30 | 0.226 | 0.0439 | 0.00354 | 0.508 |
| -1.05 | 0.271 | 0.0621 | 0.00449 | 0.532 |
| -0.80 | 0.303 | 0.0962 | 0.00557 | 0.515 |
| -0.55 | 0.326 | 0.157 | 0.00667 | 0.492 |
| -0.30 | 0.339 | 0.243 | 0.00811 | 0.476 |
| -0.05 | 0.345 | 0.34 | 0.0097 | 0.462 |
| +0.20 | 0.352 | 0.44 | 0.0116 | 0.45 |
| +0.45 | 0.357 | 0.548 | 0.0139 | 0.444 |
| +0.70 | 0.355 | 0.643 | 0.017 | 0.443 |
| +0.95 | 0.35 | 0.675 | 0.0212 | 0.435 |
| +1.20 | 0.343 | 0.643 | 0.0268 | 0.409 |
| +1.45 | 0.333 | 0.607 | 0.0337 | 0.367 |
| +1.70 | 0.321 | 0.588 | 0.0435 | 0.325 |
| +1.95 | 0.311 | 0.556 | 0.0618 | 0.29 |
| +2.20 | 0.308 | 0.502 | 0.1 | 0.262 |
| +2.45 | 0.316 | 0.439 | 0.171 | 0.234 |
| +2.70 | 0.34 | 0.386 | 0.269 | 0.204 |
| +2.95 | 0.375 | 0.356 | 0.375 | 0.175 |
| +3.20 | 0.417 | 0.346 | 0.482 | 0.15 |
| +3.45 | 0.46 | 0.356 | 0.612 | 0.127 |
| +3.70 | 0.496 | 0.398 | 0.77 | 0.105 |
| +3.95 | 0.518 | 0.465 | 0.88 | 0.0872 |
| +4.20 | 0.521 | 0.52 | 0.871 | 0.0859 |
| +4.45 | 0.507 | 0.54 | 0.828 | 0.117 |
| +4.70 | 0.488 | 0.56 | 0.863 | 0.198 |
| +4.95 | 0.481 | 0.607 | 0.928 | 0.326 |
| +5.20 | 0.497 | 0.646 | 0.947 | 0.456 |
| +5.45 | 0.523 | 0.637 | 0.938 | 0.553 |
| +5.70 | 0.546 | 0.588 | 0.912 | 0.606 |
| +5.95 | 0.559 | 0.531 | 0.857 | 0.604 |
| +6.20 | 0.561 | 0.496 | 0.784 | 0.556 |
| +6.45 | 0.553 | 0.505 | 0.722 | 0.496 |
| +6.70 | 0.544 | 0.568 | 0.699 | 0.451 |
| +6.95 | 0.541 | 0.656 | 0.712 | 0.421 |
| +7.20 | 0.537 | 0.707 | 0.727 | 0.4 |
| +7.45 | 0.52 | 0.692 | 0.738 | 0.377 |
| +7.70 | 0.49 | 0.629 | 0.756 | 0.349 |
| +7.95 | 0.458 | 0.555 | 0.774 | 0.316 |
| +8.20 | 0.434 | 0.492 | 0.766 | 0.286 |
| +8.45 | 0.419 | 0.436 | 0.726 | 0.263 |
| +8.70 | 0.41 | 0.383 | 0.677 | 0.252 |
| +8.95 | 0.4 | 0.336 | 0.624 | 0.254 |
| +9.20 | 0.385 | 0.301 | 0.558 | 0.263 |
| +9.45 | 0.365 | 0.276 | 0.494 | 0.273 |
| +9.70 | 0.341 | 0.257 | 0.437 | 0.283 |
| +9.95 | 0.317 | 0.238 | 0.379 | 0.292 |
| +10.20 | 0.296 | 0.214 | 0.326 | 0.301 |
| +10.45 | 0.282 | 0.188 | 0.287 | 0.308 |
| +10.70 | 0.273 | 0.168 | 0.255 | 0.312 |
| +10.95 | 0.269 | 0.158 | 0.229 | 0.311 |
| +11.20 | 0.267 | 0.151 | 0.22 | 0.306 |
| +11.45 | 0.267 | 0.14 | 0.228 | 0.301 |
| +11.70 | 0.265 | 0.127 | 0.243 | 0.3 |
| +11.95 | 0.262 | 0.116 | 0.253 | 0.302 |
| +12.20 | 0.257 | 0.114 | 0.25 | 0.304 |
| +12.45 | 0.253 | 0.12 | 0.231 | 0.303 |
| +12.70 | 0.249 | 0.129 | 0.205 | 0.301 |
| +12.95 | 0.245 | 0.135 | 0.183 | 0.297 |
| +13.20 | 0.241 | 0.133 | 0.165 | 0.291 |
| +13.45 | 0.237 | 0.124 | 0.15 | 0.285 |
| +13.70 | 0.231 | 0.112 | 0.141 | 0.277 |
| +13.95 | 0.226 | 0.103 | 0.14 | 0.266 |
| +14.20 | 0.22 | 0.102 | 0.147 | 0.255 |
| +14.45 | 0.214 | 0.112 | 0.161 | 0.246 |
| +14.70 | 0.21 | 0.13 | 0.181 | 0.24 |
| +14.95 | 0.207 | 0.147 | 0.206 | 0.238 |
| +15.20 | 0.207 | 0.155 | 0.224 | 0.244 |
| +15.45 | 0.207 | 0.158 | 0.225 | 0.258 |
| +15.70 | 0.207 | 0.167 | 0.209 | 0.278 |
| +15.95 | 0.208 | 0.177 | 0.194 | 0.297 |
| +16.20 | 0.211 | 0.18 | 0.187 | 0.312 |
| +16.45 | 0.215 | 0.178 | 0.18 | 0.323 |
| +16.70 | 0.22 | 0.182 | 0.171 | 0.333 |
| +16.95 | 0.226 |  | 0.166 | 0.345 |
| +17.20 |  |  | 0.166 |  |
| +17.45 |  |  | 0.173 |  |
| +17.70 |  |  | 0.185 |  |
| +17.95 |  |  | 0.2 |  |
| +18.20 |  |  | 0.226 |  |
| +18.45 |  |  | 0.27 |  |
| +18.70 |  |  | 0.331 |  |
| +18.95 |  |  | 0.394 |  |
| +19.20 |  |  | 0.443 |  |
| +19.45 |  |  | 0.469 |  |
| +19.70 |  |  | 0.474 |  |

#### Mg

The curves' zero, the half height of MgF2's, lies at -323.99 eV on the scale with the file's constant. The cross-sections are in Mb per atom.

| Energy (eV) | Mg5Zn8Sn5O4F28 (F1) | MgF2 |
| --- | --- | --- |
| -6.90 | 0 | 0 |
| -6.65 | 0 | 0 |
| -6.40 | 0 | 0 |
| -6.15 | 0.000672 | 0 |
| -5.90 | 0.000816 | 0 |
| -5.65 | 0.000998 | 0 |
| -5.40 | 0.00124 | 0.000844 |
| -5.15 | 0.00161 | 0.00114 |
| -4.90 | 0.0022 | 0.00141 |
| -4.65 | 0.0031 | 0.00187 |
| -4.40 | 0.00441 | 0.00233 |
| -4.15 | 0.0064 | 0.00286 |
| -3.90 | 0.00967 | 0.00341 |
| -3.65 | 0.0145 | 0.00407 |
| -3.40 | 0.0207 | 0.0049 |
| -3.15 | 0.0281 | 0.00583 |
| -2.90 | 0.0361 | 0.00702 |
| -2.65 | 0.0436 | 0.00845 |
| -2.40 | 0.05 | 0.0102 |
| -2.15 | 0.0557 | 0.0125 |
| -1.90 | 0.0622 | 0.016 |
| -1.65 | 0.0701 | 0.0221 |
| -1.40 | 0.0791 | 0.0341 |
| -1.15 | 0.0883 | 0.056 |
| -0.90 | 0.0972 | 0.0875 |
| -0.65 | 0.107 | 0.125 |
| -0.40 | 0.121 | 0.171 |
| -0.15 | 0.141 | 0.238 |
| +0.10 | 0.176 | 0.321 |
| +0.35 | 0.237 | 0.392 |
| +0.60 | 0.333 | 0.421 |
| +0.85 | 0.448 | 0.434 |
| +1.10 | 0.538 | 0.46 |
| +1.35 | 0.56 | 0.484 |
| +1.60 | 0.516 | 0.48 |
| +1.85 | 0.455 | 0.46 |
| +2.10 | 0.413 | 0.445 |
| +2.35 | 0.394 | 0.434 |
| +2.60 | 0.392 | 0.416 |
| +2.85 | 0.405 | 0.394 |
| +3.10 | 0.425 | 0.378 |
| +3.35 | 0.443 | 0.367 |
| +3.60 | 0.451 | 0.354 |
| +3.85 | 0.454 | 0.339 |
| +4.10 | 0.463 | 0.327 |
| +4.35 | 0.481 | 0.318 |
| +4.60 | 0.495 | 0.311 |
| +4.85 | 0.491 | 0.317 |
| +5.10 | 0.469 | 0.354 |
| +5.35 | 0.444 | 0.426 |
| +5.60 | 0.42 | 0.509 |
| +5.85 | 0.396 | 0.553 |
| +6.10 | 0.368 | 0.526 |
| +6.35 | 0.337 | 0.466 |
| +6.60 | 0.304 | 0.426 |
| +6.85 | 0.276 | 0.415 |
| +7.10 | 0.254 | 0.415 |
| +7.35 | 0.237 | 0.401 |
| +7.60 | 0.223 | 0.364 |
| +7.85 | 0.212 | 0.314 |
| +8.10 | 0.205 | 0.267 |
| +8.35 | 0.2 | 0.225 |
| +8.60 | 0.196 | 0.187 |
| +8.85 | 0.19 | 0.159 |
| +9.10 | 0.184 | 0.145 |
| +9.35 | 0.178 | 0.143 |
| +9.60 | 0.172 | 0.146 |
| +9.85 | 0.168 | 0.148 |
| +10.10 | 0.165 | 0.143 |
| +10.35 | 0.164 | 0.134 |
| +10.60 | 0.164 | 0.129 |
| +10.85 | 0.163 | 0.128 |
| +11.10 | 0.163 | 0.13 |
| +11.35 | 0.162 | 0.136 |
| +11.60 | 0.161 | 0.148 |
| +11.85 | 0.159 | 0.155 |
| +12.10 | 0.158 | 0.156 |
| +12.35 | 0.156 | 0.159 |
| +12.60 | 0.153 | 0.164 |
| +12.85 | 0.149 | 0.163 |
| +13.10 | 0.146 | 0.154 |
| +13.35 | 0.144 | 0.141 |
| +13.60 | 0.144 | 0.132 |
| +13.85 | 0.142 | 0.129 |
| +14.10 | 0.141 | 0.127 |
| +14.35 | 0.14 | 0.122 |
| +14.60 | 0.14 | 0.12 |
| +14.85 | 0.141 | 0.126 |
| +15.10 |  | 0.137 |
| +15.35 |  | 0.143 |
| +15.60 |  | 0.135 |
| +15.85 |  | 0.122 |

#### Zn

The curves' zero, the half height of ZnF2's, lies at -88.75 eV on the scale with the file's constant. The cross-sections are in Mb per atom.

| Energy (eV) | Mg5Zn8Sn5O4F28 (F1) | ZnF2 |
| --- | --- | --- |
| -7.90 | 0 | 0 |
| -7.65 | 0 | 0 |
| -7.40 | 0.000107 | 0 |
| -7.15 | 0.000134 | 0 |
| -6.90 | 0.000168 | 0 |
| -6.65 | 0.000213 | 0 |
| -6.40 | 0.000271 | 0 |
| -6.15 | 0.000352 | 0 |
| -5.90 | 0.000463 | 0.000144 |
| -5.65 | 0.000644 | 0.000201 |
| -5.40 | 0.000969 | 0.000264 |
| -5.15 | 0.00165 | 0.000363 |
| -4.90 | 0.00284 | 0.000482 |
| -4.65 | 0.00417 | 0.000612 |
| -4.40 | 0.00464 | 0.000738 |
| -4.15 | 0.00407 | 0.000898 |
| -3.90 | 0.00353 | 0.00111 |
| -3.65 | 0.004 | 0.00148 |
| -3.40 | 0.00577 | 0.00214 |
| -3.15 | 0.00876 | 0.00318 |
| -2.90 | 0.0125 | 0.00438 |
| -2.65 | 0.016 | 0.00547 |
| -2.40 | 0.0185 | 0.00666 |
| -2.15 | 0.0199 | 0.00826 |
| -1.90 | 0.0213 | 0.0106 |
| -1.65 | 0.0237 | 0.0141 |
| -1.40 | 0.0273 | 0.0184 |
| -1.15 | 0.0325 | 0.0229 |
| -0.90 | 0.0388 | 0.0279 |
| -0.65 | 0.0462 | 0.034 |
| -0.40 | 0.0543 | 0.0418 |
| -0.15 | 0.0628 | 0.0529 |
| +0.10 | 0.071 | 0.0672 |
| +0.35 | 0.078 | 0.0823 |
| +0.60 | 0.0844 | 0.0953 |
| +0.85 | 0.0915 | 0.102 |
| +1.10 | 0.0984 | 0.101 |
| +1.35 | 0.0995 | 0.0957 |
| +1.60 | 0.0931 | 0.0951 |
| +1.85 | 0.0863 | 0.1 |
| +2.10 | 0.0856 | 0.109 |
| +2.35 | 0.0888 | 0.116 |
| +2.60 | 0.0909 | 0.114 |
| +2.85 | 0.0887 | 0.0967 |
| +3.10 | 0.0822 | 0.0734 |
| +3.35 | 0.0741 | 0.0564 |
| +3.60 | 0.0672 | 0.0516 |
| +3.85 | 0.0624 | 0.0573 |
| +4.10 | 0.0594 | 0.0695 |
| +4.35 | 0.0573 | 0.0825 |
| +4.60 | 0.0553 | 0.0897 |
| +4.85 | 0.0532 | 0.0882 |
| +5.10 | 0.0512 | 0.0803 |
| +5.35 | 0.0494 | 0.07 |
| +5.60 | 0.0475 | 0.0605 |
| +5.85 | 0.0453 | 0.054 |
| +6.10 | 0.0431 | 0.0514 |
| +6.35 | 0.041 | 0.0514 |
| +6.60 | 0.0393 | 0.0507 |
| +6.85 | 0.0379 | 0.0474 |
| +7.10 | 0.0369 | 0.042 |
| +7.35 | 0.0358 | 0.0368 |
| +7.60 | 0.0347 | 0.0337 |
| +7.85 | 0.0337 | 0.0325 |
| +8.10 | 0.033 | 0.0316 |
| +8.35 | 0.0325 | 0.0302 |
| +8.60 | 0.0317 | 0.0282 |
| +8.85 | 0.0307 | 0.0261 |
| +9.10 | 0.0297 | 0.0247 |
| +9.35 | 0.0289 | 0.0248 |
| +9.60 | 0.0281 | 0.026 |
| +9.85 | 0.0274 | 0.0276 |
| +10.10 | 0.0268 | 0.0286 |
| +10.35 | 0.0265 | 0.029 |
| +10.60 | 0.0264 | 0.0286 |
| +10.85 | 0.0264 | 0.0267 |
| +11.10 | 0.0265 | 0.0237 |
| +11.35 | 0.0264 | 0.0215 |
| +11.60 | 0.0263 | 0.0214 |
| +11.85 | 0.026 | 0.0226 |
| +12.10 | 0.0255 | 0.0226 |
| +12.35 | 0.025 | 0.0208 |
| +12.60 | 0.0246 | 0.019 |
| +12.85 | 0.0244 | 0.0188 |
| +13.10 | 0.024 | 0.0198 |
| +13.35 | 0.0237 | 0.021 |
| +13.60 | 0.0235 | 0.0224 |
| +13.85 | 0.0234 | 0.0243 |
| +14.10 | 0.0234 |  |

#### Sn

The curves' zero, the half height of SnO2's, lies at 263.24 eV on the scale with the file's constant. The cross-sections are in Mb per atom.

| Energy (eV) | Mg5Zn8Sn5O4F28 (F1) | SnO2 | SnF2 | Sn |
| --- | --- | --- | --- | --- |
| -7.95 | 0.000356 | 0 | 0.000339 | 0.000188 |
| -7.70 | 0.000418 | 0 | 0.000384 | 0.000222 |
| -7.45 | 0.000477 | 0 | 0.000429 | 0.000264 |
| -7.20 | 0.000545 | 0 | 0.000481 | 0.000315 |
| -6.95 | 0.000626 | 0 | 0.000546 | 0.00038 |
| -6.70 | 0.000726 | 0 | 0.000624 | 0.000465 |
| -6.45 | 0.000849 | 0 | 0.000721 | 0.000585 |
| -6.20 | 0.001 | 0 | 0.000838 | 0.000771 |
| -5.95 | 0.0012 | 0 | 0.000983 | 0.00108 |
| -5.70 | 0.00146 | 0 | 0.00117 | 0.00162 |
| -5.45 | 0.00182 | 0.0000859 | 0.00141 | 0.00262 |
| -5.20 | 0.00233 | 0.000129 | 0.00173 | 0.00451 |
| -4.95 | 0.00311 | 0.000159 | 0.00217 | 0.00773 |
| -4.70 | 0.00446 | 0.000186 | 0.00282 | 0.0121 |
| -4.45 | 0.00714 | 0.000219 | 0.00386 | 0.016 |
| -4.20 | 0.0134 | 0.000262 | 0.00575 | 0.0177 |
| -3.95 | 0.0275 | 0.00032 | 0.00978 | 0.0171 |
| -3.70 | 0.0516 | 0.000387 | 0.0187 | 0.0159 |
| -3.45 | 0.075 | 0.000488 | 0.0356 | 0.0154 |
| -3.20 | 0.0795 | 0.00063 | 0.0597 | 0.0157 |
| -2.95 | 0.0652 | 0.00082 | 0.0844 | 0.0163 |
| -2.70 | 0.0506 | 0.00111 | 0.0985 | 0.0167 |
| -2.45 | 0.0448 | 0.00146 | 0.0922 | 0.0165 |
| -2.20 | 0.0424 | 0.00182 | 0.0693 | 0.016 |
| -1.95 | 0.037 | 0.00222 | 0.0438 | 0.0157 |
| -1.70 | 0.0287 | 0.00281 | 0.0258 | 0.0155 |
| -1.45 | 0.0216 | 0.00379 | 0.0173 | 0.0151 |
| -1.20 | 0.0182 | 0.0054 | 0.0152 | 0.0143 |
| -0.95 | 0.0172 | 0.00791 | 0.0158 | 0.0133 |
| -0.70 | 0.0167 | 0.0115 | 0.0169 | 0.0126 |
| -0.45 | 0.0159 | 0.0162 | 0.0176 | 0.0122 |
| -0.20 | 0.015 | 0.0223 | 0.0178 | 0.012 |
| +0.05 | 0.014 | 0.0298 | 0.0178 | 0.0114 |
| +0.30 | 0.0131 | 0.037 | 0.0173 | 0.0106 |
| +0.55 | 0.0121 | 0.039 | 0.0163 | 0.00989 |
| +0.80 | 0.0107 | 0.0332 | 0.0152 | 0.00972 |
| +1.05 | 0.00927 | 0.0244 | 0.014 | 0.0101 |
| +1.30 | 0.00817 | 0.0199 | 0.0128 | 0.0106 |
| +1.55 | 0.00749 | 0.0224 | 0.0114 | 0.011 |
| +1.80 | 0.00705 | 0.0307 | 0.00997 | 0.011 |
| +2.05 | 0.00663 | 0.0424 | 0.00868 | 0.0108 |
| +2.30 | 0.00619 | 0.0531 | 0.00756 | 0.0109 |
| +2.55 | 0.00586 | 0.0557 | 0.0065 | 0.0112 |
| +2.80 | 0.00574 | 0.0467 | 0.00546 | 0.0114 |
| +3.05 | 0.00588 | 0.0331 | 0.0045 | 0.0116 |
| +3.30 | 0.00612 | 0.0246 | 0.00361 | 0.0119 |
| +3.55 | 0.00632 | 0.0228 | 0.00275 | 0.0121 |
| +3.80 | 0.00647 | 0.024 | 0.00213 | 0.0121 |
| +4.05 | 0.00649 | 0.0262 | 0.00199 | 0.0119 |
| +4.30 | 0.00643 | 0.0286 | 0.00263 | 0.0119 |
| +4.55 | 0.00644 | 0.0297 | 0.00393 | 0.0116 |
| +4.80 | 0.00658 | 0.0285 | 0.00508 | 0.0109 |
| +5.05 | 0.0068 | 0.026 | 0.0054 | 0.00993 |
| +5.30 | 0.00702 | 0.0234 | 0.00547 | 0.00893 |
| +5.55 | 0.00718 | 0.0203 | 0.00603 | 0.00797 |
| +5.80 | 0.00726 | 0.017 | 0.007 | 0.00702 |
| +6.05 | 0.00731 | 0.0146 | 0.00796 | 0.00618 |
| +6.30 | 0.00739 | 0.0134 | 0.00875 | 0.0057 |
| +6.55 | 0.00753 | 0.0127 | 0.00941 | 0.00573 |
| +6.80 | 0.00769 | 0.0117 | 0.00997 | 0.00611 |
| +7.05 | 0.00785 | 0.0105 | 0.0104 | 0.00653 |
| +7.30 | 0.00803 | 0.00942 | 0.0105 | 0.00678 |
| +7.55 | 0.00826 | 0.00874 | 0.0103 | 0.00679 |
| +7.80 | 0.00848 | 0.00843 | 0.01 | 0.00663 |
| +8.05 | 0.00864 | 0.00829 | 0.00964 | 0.00654 |
| +8.30 | 0.00873 | 0.00807 | 0.00925 | 0.00674 |
| +8.55 | 0.00878 | 0.00794 | 0.00901 | 0.00719 |
| +8.80 | 0.00878 | 0.0082 | 0.00909 | 0.00764 |
| +9.05 | 0.00873 | 0.00873 | 0.00936 | 0.00799 |
| +9.30 | 0.00869 | 0.00892 | 0.00962 | 0.00821 |
| +9.55 | 0.00873 | 0.00843 | 0.00974 | 0.0082 |
| +9.80 | 0.00884 | 0.00766 | 0.00974 | 0.0079 |
| +10.05 | 0.00896 | 0.00728 | 0.00967 | 0.00748 |
| +10.30 | 0.00905 | 0.00744 | 0.00962 | 0.00726 |
| +10.55 | 0.00905 | 0.00752 | 0.00959 | 0.00741 |
| +10.80 | 0.00893 | 0.00712 | 0.00956 | 0.00777 |
| +11.05 | 0.00874 | 0.00663 | 0.00944 | 0.00811 |
| +11.30 | 0.00857 | 0.00663 | 0.00915 | 0.00827 |
| +11.55 | 0.0085 | 0.00716 | 0.0087 | 0.00835 |
| +11.80 | 0.00852 | 0.00776 | 0.00818 | 0.00853 |
| +12.05 | 0.00852 | 0.00802 | 0.00771 | 0.0088 |
| +12.30 | 0.00842 | 0.00813 | 0.00734 | 0.00909 |
| +12.55 | 0.00827 | 0.00863 | 0.00704 | 0.0093 |
| +12.80 | 0.00817 | 0.00946 | 0.00684 | 0.00941 |
| +13.05 | 0.00817 | 0.0101 | 0.00674 | 0.00959 |
| +13.30 | 0.00818 | 0.0105 | 0.0067 | 0.00988 |
| +13.55 | 0.00815 | 0.0102 | 0.00668 | 0.0101 |
| +13.80 | 0.00807 | 0.00963 | 0.00664 | 0.0104 |
| +14.05 | 0.00802 | 0.00932 | 0.00663 |  |
| +14.30 | 0.00803 |  | 0.00667 |  |
| +14.55 | 0.00803 |  | 0.00669 |  |
| +14.80 | 0.00795 |  | 0.00667 |  |
| +15.05 | 0.00779 |  | 0.00673 |  |
| +15.30 | 0.00761 |  | 0.0069 |  |
| +15.55 |  |  | 0.00709 |  |

| Element | Phase | Reference | Up to five most prominent maxima, in eV (height in Mb) | Misfit to the reference (%) | Shift that aligns them (eV) |
| --- | --- | --- | --- | --- | --- |
| O | Mg5Zn8Sn5O4F28 (F1) | SnO2 | +1.5 (1.21), +6.0 (0.647) | 44.7 | shapes differ |
| O | SnO2 | SnO2 | +0.7 (1.26), +6.9 (1.46) | the reference |  |
| F | Mg5Zn8Sn5O4F28 (F1) | ZnF2 | +0.5 (0.357), +4.1 (0.522), +6.1 (0.562) | 30.0 | shapes differ |
| F | ZnF2 | ZnF2 | +0.9 (0.675), +5.3 (0.649), +7.2 (0.71), +13.0 (0.135) | the reference |  |
| F | MgF2 | ZnF2 | +4.0 (0.89), +5.2 (0.947), +8.0 (0.775), +12.0 (0.253), +15.3 (0.227) | 39.9 | shapes differ |
| F | SnF2 | ZnF2 | -1.0 (0.532), +5.8 (0.612), +10.8 (0.312) | 47.0 | shapes differ |
| Mg | Mg5Zn8Sn5O4F28 (F1) | MgF2 | +1.3 (0.562), +4.6 (0.496) | 27.4 | shapes differ |
| Mg | MgF2 | MgF2 | +1.4 (0.485), +5.9 (0.553), +12.7 (0.165), +15.3 (0.143) | the reference |  |
| Zn | Mg5Zn8Sn5O4F28 (F1) | ZnF2 | +1.2 (0.1), +2.6 (0.0909) | 20.0 | shapes differ |
| Zn | ZnF2 | ZnF2 | +0.9 (0.103), +2.4 (0.117), +4.7 (0.0901), +10.4 (0.029) | the reference |  |
| Sn | Mg5Zn8Sn5O4F28 (F1) | SnO2 | -3.3 (0.0806) | 59.5 | shapes differ |
| Sn | SnO2 | SnO2 | +0.5 (0.0393), +2.5 (0.0561), +4.5 (0.0297) | the reference |  |
| Sn | SnF2 | SnO2 | -2.7 (0.099), +7.2 (0.0105) | 67.7 | shapes differ |
| Sn | Sn | SnO2 | -4.1 (0.0177), -2.7 (0.0167), +3.6 (0.0121), +9.4 (0.00824) | 43.0 | shapes differ |

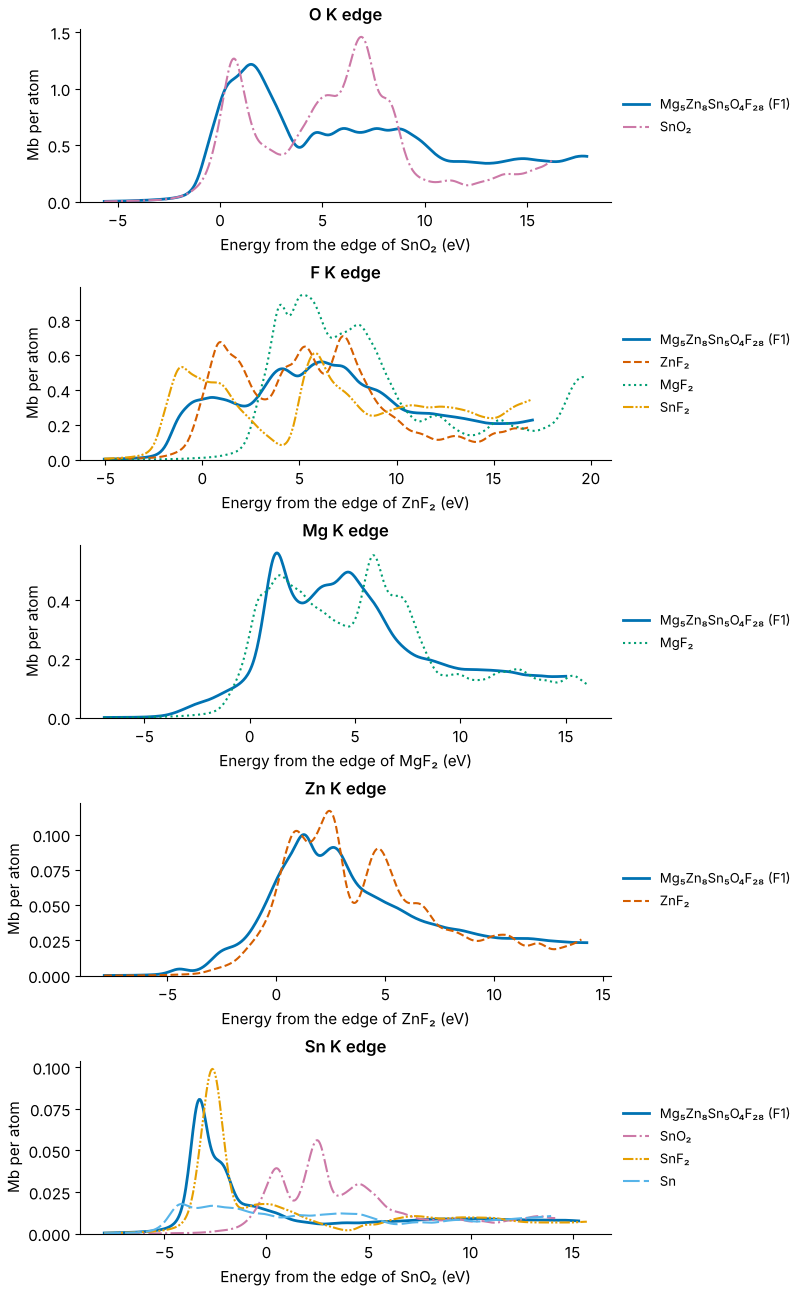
The K edges of a powder of Mg5Zn8Sn5O4F28 (F1) and of its competing phases, with a whole core hole, in r²SCAN. Lines are broadened by a Gaussian of 0.7 eV and a Lorentzian of 0.4 eV. The hole's lifetime isn't included, and would blur a heavy element's edge much more.

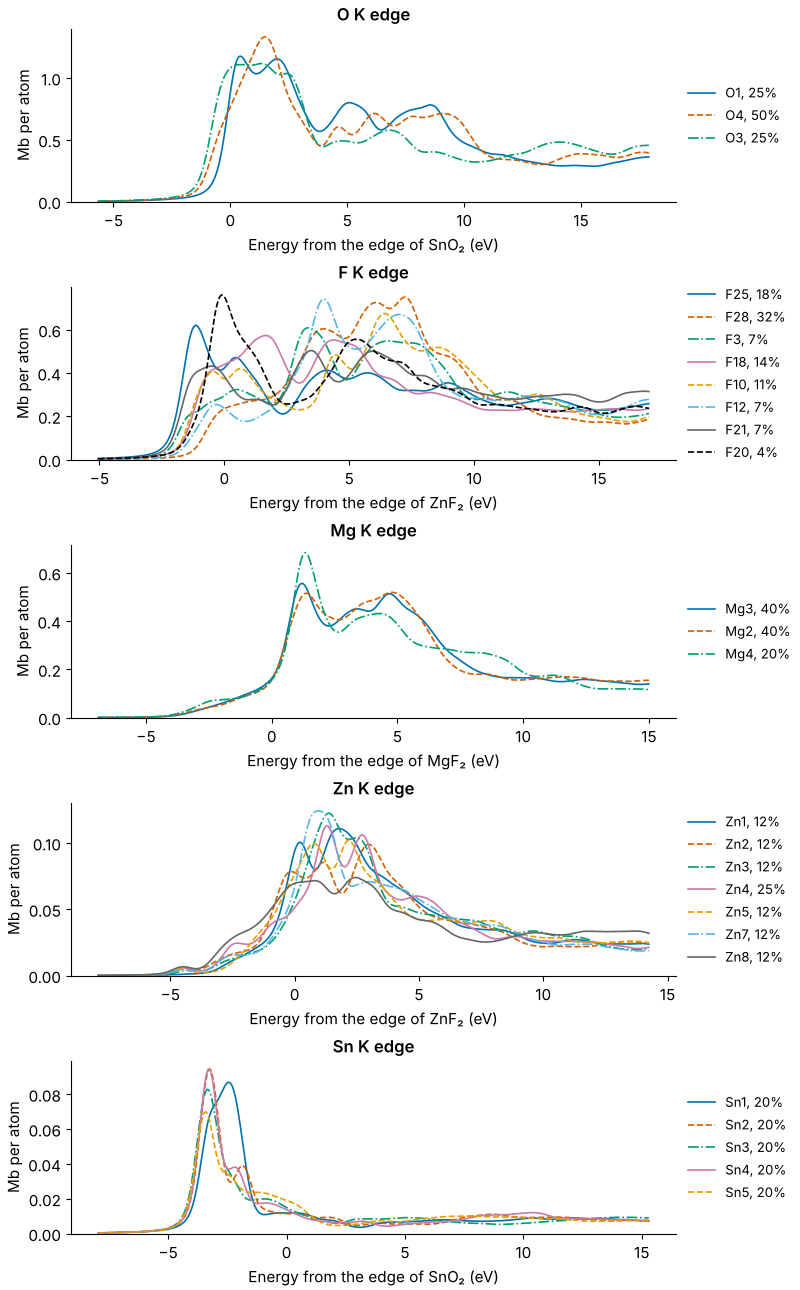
The K edges of single sites of Mg5Zn8Sn5O4F28 (F1-1), each with the share of the element's atoms that it stands for.

### Wall times

Each is the whole time from the start to the converged result. Like runs can differ several times over from one machine to another.

```
VASP, r²SCAN, ground state, a hole in O1's 1s and its K edge, Mg5Zn8Sn5O4F28 (F1-1), 100 atoms, 450 eV, 2×2×2 k-points, then 1080 bands on 3×3×3: 19.4 min on 60 virtual CPU cores (AMD EPYC)
VASP, r²SCAN, ground state, a hole in O3's 1s and its K edge, Mg5Zn8Sn5O4F28 (F1-1), 100 atoms, 450 eV, 2×2×2 k-points, then 1080 bands on 3×3×3: 18.2 min on 60 virtual CPU cores (AMD EPYC)
VASP, r²SCAN, ground state, a hole in O4's 1s and its K edge, Mg5Zn8Sn5O4F28 (F1-1), 100 atoms, 450 eV, 2×2×2 k-points, then 1080 bands on 3×3×3: 19.1 min on 60 virtual CPU cores (AMD EPYC)
VASP, r²SCAN, ground state, a hole in F3's 1s and its K edge, Mg5Zn8Sn5O4F28 (F1-1), 100 atoms, 450 eV, 2×2×2 k-points, then 1080 bands on 3×3×3: 20.6 min on 60 virtual CPU cores (AMD EPYC)
VASP, r²SCAN, ground state, a hole in F10's 1s and its K edge, Mg5Zn8Sn5O4F28 (F1-1), 100 atoms, 450 eV, 2×2×2 k-points, then 1080 bands on 3×3×3: 30.2 min on 60 virtual CPU cores (AMD EPYC)
VASP, r²SCAN, ground state, a hole in F12's 1s and its K edge, Mg5Zn8Sn5O4F28 (F1-1), 100 atoms, 450 eV, 2×2×2 k-points, then 1080 bands on 3×3×3: 16.3 min on 60 virtual CPU cores (AMD EPYC)
VASP, r²SCAN, ground state, a hole in F18's 1s and its K edge, Mg5Zn8Sn5O4F28 (F1-1), 100 atoms, 450 eV, 2×2×2 k-points, then 1080 bands on 3×3×3: 14.6 min on 60 virtual CPU cores (AMD EPYC)
VASP, r²SCAN, ground state, a hole in F20's 1s and its K edge, Mg5Zn8Sn5O4F28 (F1-1), 100 atoms, 450 eV, 2×2×2 k-points, then 1080 bands on 3×3×3: 27.4 min on 60 virtual CPU cores (Intel(R) Xeon(R) Processor)
VASP, r²SCAN, ground state, a hole in F21's 1s and its K edge, Mg5Zn8Sn5O4F28 (F1-1), 100 atoms, 450 eV, 2×2×2 k-points, then 1080 bands on 3×3×3: 93.4 min on 60 virtual CPU cores (AMD EPYC)
VASP, r²SCAN, ground state, a hole in F25's 1s and its K edge, Mg5Zn8Sn5O4F28 (F1-1), 100 atoms, 450 eV, 2×2×2 k-points, then 1080 bands on 3×3×3: 19.2 min on 60 virtual CPU cores (Intel(R) Xeon(R) Processor)
VASP, r²SCAN, ground state, a hole in F28's 1s and its K edge, Mg5Zn8Sn5O4F28 (F1-1), 100 atoms, 450 eV, 2×2×2 k-points, then 1080 bands on 3×3×3: 22.2 min on 60 virtual CPU cores (AMD EPYC)
VASP, r²SCAN, ground state, a hole in Mg2's 1s and its K edge, Mg5Zn8Sn5O4F28 (F1-1), 100 atoms, 450 eV, 2×2×2 k-points, then 1080 bands on 3×3×3: 22.6 min on 60 virtual CPU cores (AMD EPYC)
VASP, r²SCAN, ground state, a hole in Mg3's 1s and its K edge, Mg5Zn8Sn5O4F28 (F1-1), 100 atoms, 450 eV, 2×2×2 k-points, then 1080 bands on 3×3×3: 18.7 min on 60 virtual CPU cores (AMD EPYC)
VASP, r²SCAN, ground state, a hole in Mg4's 1s and its K edge, Mg5Zn8Sn5O4F28 (F1-1), 100 atoms, 450 eV, 2×2×2 k-points, then 1080 bands on 3×3×3: 16.3 min on 60 virtual CPU cores (AMD EPYC)
VASP, r²SCAN, ground state, a hole in Zn1's 1s and its K edge, Mg5Zn8Sn5O4F28 (F1-1), 100 atoms, 450 eV, 2×2×2 k-points, then 1080 bands on 3×3×3: 28.2 min on 60 virtual CPU cores (AMD EPYC)
VASP, r²SCAN, ground state, a hole in Zn2's 1s and its K edge, Mg5Zn8Sn5O4F28 (F1-1), 100 atoms, 450 eV, 2×2×2 k-points, then 1080 bands on 3×3×3: 19.5 min on 60 virtual CPU cores (AMD EPYC)
VASP, r²SCAN, ground state, a hole in Zn3's 1s and its K edge, Mg5Zn8Sn5O4F28 (F1-1), 100 atoms, 450 eV, 2×2×2 k-points, then 1080 bands on 3×3×3: 16.6 min on 60 virtual CPU cores (AMD EPYC)
VASP, r²SCAN, ground state, a hole in Zn4's 1s and its K edge, Mg5Zn8Sn5O4F28 (F1-1), 100 atoms, 450 eV, 2×2×2 k-points, then 1080 bands on 3×3×3: 25.3 min on 60 virtual CPU cores (AMD EPYC)
VASP, r²SCAN, ground state, a hole in Zn5's 1s and its K edge, Mg5Zn8Sn5O4F28 (F1-1), 100 atoms, 450 eV, 2×2×2 k-points, then 1080 bands on 3×3×3: 34.5 min on 60 virtual CPU cores (AMD EPYC)
VASP, r²SCAN, ground state, a hole in Zn7's 1s and its K edge, Mg5Zn8Sn5O4F28 (F1-1), 100 atoms, 450 eV, 2×2×2 k-points, then 1080 bands on 3×3×3: 19.8 min on 60 virtual CPU cores (AMD EPYC)
VASP, r²SCAN, ground state, a hole in Zn8's 1s and its K edge, Mg5Zn8Sn5O4F28 (F1-1), 100 atoms, 450 eV, 2×2×2 k-points, then 1080 bands on 3×3×3: 27.4 min on 60 virtual CPU cores (AMD EPYC)
VASP, r²SCAN, ground state, a hole in Sn1's 1s and its K edge, Mg5Zn8Sn5O4F28 (F1-1), 100 atoms, 450 eV, 2×2×2 k-points, then 1080 bands on 3×3×3: 31.8 min on 60 virtual CPU cores (AMD EPYC)
VASP, r²SCAN, ground state, a hole in Sn2's 1s and its K edge, Mg5Zn8Sn5O4F28 (F1-1), 100 atoms, 450 eV, 2×2×2 k-points, then 1080 bands on 3×3×3: 22.4 min on 60 virtual CPU cores (AMD EPYC)
VASP, r²SCAN, ground state, a hole in Sn3's 1s and its K edge, Mg5Zn8Sn5O4F28 (F1-1), 100 atoms, 450 eV, 2×2×2 k-points, then 1080 bands on 3×3×3: 38.5 min on 60 virtual CPU cores (AMD EPYC)
VASP, r²SCAN, ground state, a hole in Sn4's 1s and its K edge, Mg5Zn8Sn5O4F28 (F1-1), 100 atoms, 450 eV, 2×2×2 k-points, then 1080 bands on 3×3×3: 19.5 min on 60 virtual CPU cores (AMD EPYC)
VASP, r²SCAN, ground state, a hole in Sn5's 1s and its K edge, Mg5Zn8Sn5O4F28 (F1-1), 100 atoms, 450 eV, 2×2×2 k-points, then 1080 bands on 3×3×3: 20.3 min on 60 virtual CPU cores (AMD EPYC)
VASP, r²SCAN, ground state, a hole in F1's 1s and its K edge, ZnF2, 48 atoms, 450 eV, 3×3×3 k-points, then 528 bands on 4×4×4: 8.2 min on 16 virtual CPU cores (AMD EPYC)
VASP, r²SCAN, ground state, a hole in Zn1's 1s and its K edge, ZnF2, 48 atoms, 450 eV, 3×3×3 k-points, then 528 bands on 4×4×4: 15.4 min on 16 virtual CPU cores (AMD EPYC)
VASP, r²SCAN, ground state, a hole in F1's 1s and its K edge, MgF2, 48 atoms, 450 eV, 3×3×3 k-points, then 432 bands on 4×4×4: 7.6 min on 16 virtual CPU cores (Intel(R) Xeon(R) Processor)
VASP, r²SCAN, ground state, a hole in Mg1's 1s and its K edge, MgF2, 48 atoms, 450 eV, 3×3×3 k-points, then 432 bands on 4×4×4: 8.8 min on 16 virtual CPU cores (Intel(R) Xeon(R) Processor @ 2.80GHz)
VASP, r²SCAN, ground state, a hole in O1's 1s and its K edge, SnO2, 48 atoms, 450 eV, 3×3×3 k-points, then 464 bands on 4×4×4: 9.0 min on 16 virtual CPU cores (AMD EPYC)
VASP, r²SCAN, ground state, a hole in Sn1's 1s and its K edge, SnO2, 48 atoms, 450 eV, 3×3×3 k-points, then 464 bands on 4×4×4: 11.3 min on 16 virtual CPU cores (Intel(R) Xeon(R) Processor)
VASP, r²SCAN, ground state, a hole in F2's 1s and its K edge, SnF2, 72 atoms, 450 eV, 2×2×2 k-points, then 896 bands on 3×3×2: 24.8 min on 16 virtual CPU cores (AMD EPYC)
VASP, r²SCAN, ground state, a hole in F3's 1s and its K edge, SnF2, 72 atoms, 450 eV, 2×2×2 k-points, then 896 bands on 3×3×2: 30.2 min on 16 virtual CPU cores (AMD EPYC)
VASP, r²SCAN, ground state, a hole in Sn1's 1s and its K edge, SnF2, 72 atoms, 450 eV, 2×2×2 k-points, then 896 bands on 3×3×2: 31.4 min on 16 virtual CPU cores (AMD EPYC)
VASP, r²SCAN, ground state, a hole in Sn2's 1s and its K edge, SnF2, 72 atoms, 450 eV, 2×2×2 k-points, then 896 bands on 3×3×2: 27.6 min on 16 virtual CPU cores (AMD EPYC)
VASP, r²SCAN, ground state, a hole in Sn1's 1s and its K edge, Sn, 26 atoms, 450 eV, 4×4×4 k-points, then 600 bands on 4×4×4: 8.8 min on 60 virtual CPU cores (AMD EPYC)
```

## Adsorption of small molecules on Mg₅Zn₈Sn₅O₄F₂₈, polymorph F1

### Set-up

The slabs are cut from polymorph F1, in its state F1-1, as DFT relaxed it. Its indices are those of the surface energies.

The adsorption energy is E = E_both − E_slab − E_molecule, which is negative where the molecule binds. It bears on how the crystal takes to air, and on its use as a sensor or a catalyst.

The face is (001), on its best cut. It is the upper side of the (001) slab, whose other side differs and isn't searched. It is in a slab of 100 atoms whose surface cell is 9.99 by 12.92 Å at 95.2°, with one molecule in it. The sites are searched in PET-MAD, an open machine-learned potential trained on r²SCAN, with the D3 dispersion correction added. In each try the molecule is turned at random, lowered at a random place until it touches, and relaxed together with 37 of the slab's atoms. Those over 4 Å under the top are held. Water is also started split, as OH and H. A molecule counts as split if its own bonds have changed. After each try the molecule is taken away and the face relaxed again. If that lies over 0.05 eV under the clean face, the molecule has also set off a change of the face, and E_slab is the changed face's energy. A try doesn't count if it gains over 6 eV, if it only swaps an H with the slab, or if the molecule or a piece of it ends over 4.5 Å from the slab.

### The search

PET-MAD returned −519.6963 eV for the clean slab, and the following for the molecules alone.

| Molecule | Energy (eV) | Bonds (Å) |
| --- | --- | --- |
| H₂O | −15.3019 | O–H 0.96, O–H 0.96 |
| CO₂ | −24.7570 | C–O 1.16, C–O 1.16 |
| CO | −16.0395 | O–C 1.13 |
| NH₃ | −20.7768 | N–H 1.01, N–H 1.01, N–H 1.01 |

#### H₂O

The contacts are the shortest distance from each of the molecule's elements to the slab, and name the molecule's atom first. The height is its mean above the face's outermost atom.

| Started | Ended | Energy (eV) | E_slab (eV) | Adsorption energy (eV) | Its bonds (Å) | Closest contacts (Å) | Height (Å) | Face's largest move (Å) | Counts |
| --- | --- | --- | --- | --- | --- | --- | --- | --- | --- |
| whole | whole | −536.0732 | −519.6963 | −1.075 | O–H 0.96, O–H 0.99 | H–F 1.62, O–Zn 2.04 | 0.08 | 0.28 | yes |
| split | whole | −536.0731 | −519.6963 | −1.075 | O–H 0.96, O–H 0.99 | H–F 1.63, O–Zn 2.04 | 0.11 | 0.28 | yes |
| split | whole | −535.9098 | −519.6963 | −0.912 | O–H 0.96, O–H 0.97 | O–Zn 2.13, H–O 2.34 | 0.47 | 0.25 | yes |
| whole | whole | −535.8858 | −519.6963 | −0.888 | O–H 0.96, O–H 0.97 | O–Zn 2.11, H–F 2.42 | 0.36 | 0.17 | yes |
| whole | whole | −535.8730 | −519.6963 | −0.875 | O–H 0.96, O–H 0.98 | H–O 2.02, O–Zn 2.19 | 0.52 | 0.30 | yes |
| split | split | −535.8326 | −519.6963 | −0.834 | O–H 0.96 | H–O 0.97, O–Zn 1.92 | −0.48 | 0.71 | yes |
| split | whole | −535.7648 | −519.6963 | −0.767 | O–H 0.96, O–H 1.04 | H–F 1.36, O–Zn 1.95 | 0.02 | 1.01 | yes |
| whole | whole | −535.7506 | −519.6963 | −0.752 | O–H 0.96, O–H 0.97 | H–F 1.95, O–Zn 2.13 | 1.11 | 0.16 | yes |
| split | whole | −535.6992 | −519.6963 | −0.701 | O–H 0.97, O–H 0.97 | H–F 1.93, O–Zn 2.09 | 0.27 | 0.46 | yes |
| whole | whole | −535.6766 | −519.6963 | −0.678 | O–H 0.96, O–H 0.97 | H–F 1.90, O–Zn 2.08 | 0.68 | 0.36 | yes |
| whole | whole | −535.6615 | −519.6963 | −0.663 | O–H 0.96, O–H 0.97 | O–Zn 2.12, H–Zn 2.56 | 1.16 | 0.18 | yes |
| split | split | −535.6154 | −519.6963 | −0.617 | O–H 0.96 | H–F 1.12, O–Zn 1.81 | −0.91 | 2.58 | yes |
| whole | whole | −535.5017 | −519.6963 | −0.504 | O–H 0.96, O–H 0.97 | H–O 2.08, O–Sn 2.54 | 1.14 | 0.11 | yes |
| split | split | −535.4645 | −519.6963 | −0.466 | O–H 0.96 | H–O 0.97, O–Sn 2.03 | 1.20 | 0.63 | yes |
| split | split | −535.4543 | −519.6963 | −0.456 | O–H 0.96 | H–O 0.97, O–Sn 2.03 | 1.18 | 0.72 | yes |
| whole | whole | −535.4251 | −519.6963 | −0.427 | O–H 0.96, O–H 0.97 | H–O 1.95, O–Sn 2.56 | 1.57 | 0.19 | yes |
| split | split | −535.4203 | −519.6963 | −0.422 | O–H 0.96 | H–O 0.97, O–Sn 2.03 | 1.35 | 0.57 | yes |
| whole | whole | −535.3862 | −519.6963 | −0.388 | O–H 0.96, O–H 0.97 | H–F 1.69, O–F 2.64 | 0.81 | 0.13 | yes |
| split | whole | −535.3555 | −519.6963 | −0.357 | O–H 0.96, O–H 0.96 | H–F 2.00, O–F 2.78 | 0.88 | 0.10 | yes |
| whole | whole | −535.3548 | −519.6963 | −0.357 | O–H 0.96, O–H 0.96 | H–F 1.98, O–F 2.79 | 0.96 | 0.07 | yes |
| whole | whole | −535.3155 | −519.6963 | −0.317 | O–H 0.96, O–H 0.96 | H–F 2.35, O–O 2.94 | 0.99 | 0.18 | yes |
| whole | whole | −535.3125 | −519.6963 | −0.314 | O–H 0.96, O–H 0.97 | H–F 1.83, O–F 2.62 | 1.89 | 0.09 | yes |
| whole | whole | −535.3102 | −519.6963 | −0.312 | O–H 0.96, O–H 0.97 | H–F 1.86, O–F 2.59 | 1.11 | 0.09 | yes |
| whole | whole | −535.2886 | −519.6963 | −0.290 | O–H 0.96, O–H 0.97 | H–F 1.88, O–F 2.63 | 1.65 | 0.09 | yes |
| split | split | −534.9782 | −519.6963 | 0.020 | O–H 0.97 | H–F 1.00, O–Zn 1.93 | −1.04 | 1.48 | yes |
| split | split | −534.7288 | −519.6963 | 0.269 | O–H 0.98 | H–Sn 1.71, O–Sn 2.00 | 0.10 | 0.48 | yes |
| split | split | −534.3615 | −519.6963 | 0.637 | O–H 0.96 | H–F 0.99, O–Zn 1.95 | −0.40 | 0.47 | yes |
| split | split | −534.3422 | −519.6963 | 0.656 | O–H 0.96 | H–F 1.01, O–Zn 1.84 | 0.20 | 0.83 | yes |

#### CO₂

| Started | Ended | Energy (eV) | E_slab (eV) | Adsorption energy (eV) | Its bonds (Å) | Closest contacts (Å) | Height (Å) | Face's largest move (Å) | Counts |
| --- | --- | --- | --- | --- | --- | --- | --- | --- | --- |
| whole | whole | −545.0867 | −519.6963 | −0.633 | C–O 1.15, C–O 1.17 | O–Zn 2.29, C–F 3.02 | 0.85 | 0.12 | yes |
| whole | whole | −545.0173 | −519.6963 | −0.564 | C–O 1.16, C–O 1.16 | O–Zn 2.49, C–Zn 3.02 | 0.70 | 0.08 | yes |
| whole | whole | −544.9494 | −519.6963 | −0.496 | C–O 1.15, C–O 1.17 | O–Zn 2.31, C–F 2.77 | 1.49 | 0.08 | yes |
| whole | whole | −544.9452 | −519.6963 | −0.492 | C–O 1.15, C–O 1.17 | O–Zn 2.34, C–F 2.63 | 1.32 | 0.12 | yes |
| whole | whole | −544.9151 | −519.6963 | −0.462 | C–O 1.15, C–O 1.16 | O–Zn 2.38, C–O 3.26 | 1.30 | 0.10 | yes |
| whole | whole | −544.8794 | −519.6963 | −0.426 | C–O 1.15, C–O 1.17 | O–Zn 2.35, C–F 2.74 | 1.57 | 0.09 | yes |
| whole | whole | −544.8398 | −519.6963 | −0.387 | C–O 1.16, C–O 1.16 | O–O 3.03, C–O 3.04 | 1.53 | 0.06 | yes |
| whole | whole | −544.8217 | −519.6963 | −0.368 | C–O 1.16, C–O 1.16 | C–F 2.75, O–Zn 2.76 | 1.58 | 0.07 | yes |
| whole | whole | −544.8027 | −519.6963 | −0.349 | C–O 1.16, C–O 1.16 | O–F 2.82, C–F 2.84 | 1.62 | 0.06 | yes |
| whole | whole | −544.7905 | −519.6963 | −0.337 | C–O 1.16, C–O 1.16 | O–Zn 2.33, C–Zn 3.38 | 2.28 | 0.06 | yes |
| whole | whole | −544.6875 | −519.6963 | −0.234 | C–O 1.16, C–O 1.16 | O–F 3.09, C–F 3.53 | 2.81 | 0.07 | yes |
| whole | whole | −544.6823 | −519.6963 | −0.229 | C–O 1.16, C–O 1.16 | O–F 3.23, C–F 3.53 | 2.05 | 0.08 | yes |
| whole | whole | −544.6581 | −519.6963 | −0.205 | C–O 1.16, C–O 1.16 | O–Sn 3.63, C–Sn 3.66 | 2.68 | 0.04 | yes |
| whole | whole | −544.6305 | −519.6963 | −0.177 | C–O 1.16, C–O 1.16 | O–Sn 3.54, C–Sn 3.78 | 3.10 | 0.04 | yes |

#### CO

| Started | Ended | Energy (eV) | E_slab (eV) | Adsorption energy (eV) | Its bonds (Å) | Closest contacts (Å) | Height (Å) | Face's largest move (Å) | Counts |
| --- | --- | --- | --- | --- | --- | --- | --- | --- | --- |
| whole | whole | −536.3206 | −519.6963 | −0.585 | O–C 1.12 | C–Zn 2.13, O–F 3.09 | 0.66 | 0.30 | yes |
| whole | whole | −536.3182 | −519.6963 | −0.582 | O–C 1.12 | C–Zn 2.13, O–F 3.11 | 0.66 | 0.29 | yes |
| whole | whole | −536.1529 | −519.6963 | −0.417 | O–C 1.12 | C–Zn 2.24, O–Zn 3.28 | 0.92 | 0.13 | yes |
| whole | whole | −536.1527 | −519.6963 | −0.417 | O–C 1.12 | C–Zn 2.22, O–Zn 3.29 | 1.40 | 0.13 | yes |
| whole | whole | −536.1526 | −519.6963 | −0.417 | O–C 1.12 | C–Zn 2.22, O–Zn 3.29 | 1.42 | 0.13 | yes |
| whole | whole | −536.1391 | −519.6963 | −0.403 | O–C 1.12 | C–Zn 2.24, O–Zn 3.33 | 1.81 | 0.12 | yes |
| whole | whole | −536.0158 | −519.6963 | −0.280 | O–C 1.12 | C–F 2.82, O–F 2.99 | 1.07 | 0.14 | yes, though still falling |
| whole | whole | −535.9056 | −519.6963 | −0.170 | O–C 1.13 | C–F 3.16, O–O 3.17 | 1.57 | 0.04 | yes |
| whole | whole | −535.9048 | −519.6963 | −0.169 | O–C 1.12 | O–Zn 2.70, C–F 3.09 | 1.77 | 0.03 | yes |
| whole | whole | −535.8984 | −519.6963 | −0.163 | O–C 1.13 | O–Zn 2.68, C–F 3.05 | 1.59 | 0.05 | yes |
| whole | whole | −535.8887 | −519.6963 | −0.153 | O–C 1.12 | C–F 2.83, O–F 3.18 | 1.65 | 0.04 | yes |
| whole | whole | −535.8413 | −519.6963 | −0.106 | O–C 1.13 | O–F 3.34, C–F 3.68 | 2.80 | 0.04 | yes |
| whole | whole | −535.8400 | −519.6963 | −0.104 | O–C 1.13 | O–F 3.05, C–F 3.17 | 2.12 | 0.04 | yes |
| whole | whole | −535.8217 | −519.6963 | −0.086 | O–C 1.13 | C–F 3.66, O–Sn 3.85 | 3.05 | 0.02 | yes |

#### NH₃

| Started | Ended | Energy (eV) | E_slab (eV) | Adsorption energy (eV) | Its bonds (Å) | Closest contacts (Å) | Height (Å) | Face's largest move (Å) | Counts |
| --- | --- | --- | --- | --- | --- | --- | --- | --- | --- |
| whole | whole | −541.9239 | −519.6963 | −1.451 | N–H 1.01, N–H 1.01, N–H 1.02 | H–F 1.87, N–Zn 2.05 | 0.36 | 0.36 | yes |
| whole | whole | −541.7805 | −519.6963 | −1.307 | N–H 1.01, N–H 1.01, N–H 1.02 | N–Zn 2.08, H–O 2.37 | 0.68 | 0.29 | yes |
| whole | whole | −541.7762 | −519.6963 | −1.303 | N–H 1.01, N–H 1.01, N–H 1.02 | N–Zn 2.08, H–O 2.41 | 0.73 | 0.25 | yes |
| whole | whole | −541.5426 | −519.6963 | −1.070 | N–H 1.01, N–H 1.01, N–H 1.01 | N–Zn 2.08, H–F 2.52 | 1.33 | 0.20 | yes |
| whole | whole | −541.5402 | −519.6963 | −1.067 | N–H 1.01, N–H 1.01, N–H 1.01 | N–Zn 2.08, H–F 2.56 | 1.32 | 0.21 | yes |
| whole | whole | −541.3728 | −519.6963 | −0.900 | N–H 1.01, N–H 1.01, N–H 1.02 | N–Zn 2.05, H–F 2.06 | 0.83 | 0.47 | yes |
| whole | whole | −541.1412 | −519.6963 | −0.668 | N–H 1.01, N–H 1.01, N–H 1.01 | H–F 2.35, N–Sn 2.48 | 1.64 | 0.38 | yes |
| whole | whole | −541.1394 | −519.6963 | −0.666 | N–H 1.01, N–H 1.01, N–H 1.01 | H–F 2.26, N–Sn 2.48 | 1.59 | 0.36 | yes |
| whole | whole | −541.1080 | −519.6963 | −0.635 | N–H 1.01, N–H 1.01, N–H 1.01 | H–F 2.44, N–Sn 2.51 | 1.54 | 0.27 | yes |
| whole | whole | −541.1021 | −519.6963 | −0.629 | N–H 1.01, N–H 1.01, N–H 1.01 | H–O 2.34, N–Sn 2.52 | 1.57 | 0.27 | yes |
| whole | whole | −540.7777 | −519.6963 | −0.305 | N–H 1.01, N–H 1.01, N–H 1.02 | H–F 2.04, N–F 2.84 | 1.09 | 0.10 | yes |
| whole | whole | −540.7713 | −519.6963 | −0.298 | N–H 1.01, N–H 1.01, N–H 1.01 | H–F 2.12, N–F 2.91 | 1.24 | 0.08 | yes |
| whole | whole | −540.7443 | −519.6963 | −0.271 | N–H 1.01, N–H 1.01, N–H 1.01 | H–O 2.41, N–O 3.20 | 1.80 | 0.07 | yes |
| whole | whole | −540.6316 | −519.6963 | −0.159 | N–H 1.01, N–H 1.01, N–H 1.01 | H–F 2.36, N–F 3.28 | 1.55 | 0.05 | yes |

For the most strongly bound try, NH₃, E = −541.9239 − (−519.6963) − (−20.7768) = −1.451 eV. The whole search took 12 minutes on a machine with 60 CPU cores.

### The check in DFT

These lowest tries are run as they are in r²SCAN+rVV10, with a dipole correction, a 600 eV cutoff and a 2×1×1 mesh. Forces remain, since DFT relaxes nothing here and the held atoms never moved. For the clean slab VASP printed:

```
       N       E                     dE             d eps       ncg     rms          rms(c)
DAV:   1    -0.887556929781E+03   -0.88756E+03   -0.16796E+01  3456   0.308E+01    0.371E+00
DAV:   2    -0.887432114101E+03    0.12482E+00   -0.33816E+00  2800   0.297E+01    0.140E+00
DAV:   3    -0.887657735281E+03   -0.22562E+00   -0.24214E+00  3632   0.105E+01    0.131E+00
DAV:   4    -0.887684055254E+03   -0.26320E-01   -0.36215E-01  3904   0.401E+00    0.725E-01
DAV:   5    -0.887691703118E+03   -0.76479E-02   -0.58570E-02  3216   0.202E+00    0.327E-01
DAV:   6    -0.887692290785E+03   -0.58767E-03   -0.16472E-02  2896   0.229E+00    0.132E-01
DAV:   7    -0.887694280460E+03   -0.19897E-02   -0.28905E-02  3648   0.108E+00    0.119E-01
DAV:   8    -0.887694469196E+03   -0.18874E-03   -0.48089E-03  3256   0.453E-01    0.883E-02
DAV:   9    -0.887694200835E+03    0.26836E-03   -0.46961E-04  2120   0.580E-01    0.396E-02
DAV:  10    -0.887694142833E+03    0.58001E-04   -0.17308E-03  3152   0.186E-01    0.440E-02
DAV:  11    -0.887694166978E+03   -0.24144E-04   -0.21362E-04  1608   0.153E-01
   1 F= -.88769417E+03 E0= -.88769417E+03  d E =-.161560E-20

  FREE ENERGIE OF THE ION-ELECTRON SYSTEM (eV)
  ---------------------------------------------------
  free  energy   TOTEN  =      -887.69416698 eV

  energy  without entropy=     -887.69416698  energy(sigma->0) =     -887.69416698

 dipolmoment           0.000000      0.000000      0.781765 electrons x Angstroem
```

With NH₃:

```
       N       E                     dE             d eps       ncg     rms          rms(c)
DAV:   1    -0.909301346415E+03   -0.90930E+03   -0.16935E+01  3520   0.297E+01    0.370E+00
DAV:   2    -0.909182993689E+03    0.11835E+00   -0.33124E+00  2864   0.287E+01    0.143E+00
DAV:   3    -0.909375432683E+03   -0.19244E+00   -0.21141E+00  3552   0.106E+01    0.125E+00
DAV:   4    -0.909421894340E+03   -0.46462E-01   -0.57323E-01  3952   0.446E+00    0.709E-01
DAV:   5    -0.909430649895E+03   -0.87556E-02   -0.72981E-02  3472   0.218E+00    0.350E-01
DAV:   6    -0.909431039653E+03   -0.38976E-03   -0.16063E-02  2920   0.244E+00    0.165E-01
DAV:   7    -0.909432578396E+03   -0.15387E-02   -0.28221E-02  3520   0.881E-01    0.104E-01
DAV:   8    -0.909432489157E+03    0.89238E-04   -0.36028E-03  3000   0.540E-01    0.589E-02
DAV:   9    -0.909432235232E+03    0.25393E-03   -0.11246E-03  2528   0.455E-01    0.254E-02
DAV:  10    -0.909432134365E+03    0.10087E-03   -0.84176E-04  2320   0.241E-01
   1 F= -.90943213E+03 E0= -.90943213E+03  d E =-.258719E-30

  FREE ENERGIE OF THE ION-ELECTRON SYSTEM (eV)
  ---------------------------------------------------
  free  energy   TOTEN  =      -909.43213436 eV

  energy  without entropy=     -909.43213436  energy(sigma->0) =     -909.43213436

 dipolmoment           0.000000      0.000000      0.380888 electrons x Angstroem

 POSITION                                       TOTAL-FORCE (eV/Angst)
 -----------------------------------------------------------------------------------
     -1.34153      4.67930     17.96769         0.062508     -0.137242      0.083111
     -1.25306      6.07339     17.12720        -0.002855      0.047253     -0.040146
     -2.43909      5.85866     18.26505        -0.065130      0.018661      0.132075
     -1.90555      5.40269     17.53801        -0.063395     -0.015242     -0.135778
    -11.07635      9.42263      8.91745         0.034935      0.020216     -0.161840
     -4.70478      9.67068      8.83537        -0.069849      0.017160     -0.156111
    -10.65481      1.73363      9.67740         0.084082     -0.064912     -0.068100
     -4.16079      1.77605      9.74407        -0.001762     -0.040820     -0.066564
     -8.13070      3.94679     14.81633         0.028350     -0.001982     -0.002547
     -1.64022      3.91249     14.76011         0.050871     -0.022665     -0.078628
    -11.17871      3.87936     16.29300         0.089253     -0.055474      0.100964
     -4.67933      3.89626     16.37236        -0.099594     -0.049989     -0.067966
     -3.13369      1.57095      7.36581        -0.203198     -0.036639     -0.061544
     -8.32165      1.17719      7.93217        -0.005895      0.022822     -0.108630
     -0.57892      1.51990      7.96251         0.122439     -0.056621     -0.031302
     -9.71931      6.04569      8.59900         0.046448     -0.010591     -0.015982
     -3.29723      6.16806      8.58007         0.047157     -0.029757     -0.002147
     -7.77445      4.02770      8.69490         0.007017      0.006704     -0.040202
     -1.42206      4.06828      8.65839         0.018185      0.065380     -0.044288
     -8.30917      8.85168      9.15170         0.010733     -0.012031     -0.025186
     -1.80696      9.06008      9.08303        -0.029231     -0.024027     -0.029124
     -7.64473      1.38223     10.34653        -0.006371     -0.040095     -0.012504
     -1.31329      1.30332     10.31242        -0.001965     -0.036385      0.023130
     -8.06460      6.37462     10.43984        -0.054760      0.031804     -0.115696
     -1.60419      6.42722     10.40372        -0.032896      0.009202     -0.096438
    -11.93222      6.09003     10.48182         0.024835      0.010526     -0.117109
     -5.48801      6.11560     10.45815        -0.014175      0.010885     -0.139705
     -9.66980      4.04916     10.60601        -0.007606     -0.012619     -0.051694
     -3.28133      4.10967     10.60110        -0.039355     -0.028844     -0.047151
     -6.52082      8.74608     11.07107         0.112451      0.179120      0.048257
     -0.06064      8.74608     11.07107         0.141821     -0.061491      0.280664
    -10.08564      7.94638     11.33200         0.061834     -0.201814      0.013604
     -3.62546      7.94638     11.33200         0.072047      0.166530     -0.295498
    -12.09282      0.78413     12.04823        -0.046538      0.137735     -0.266978
     -5.63264      0.78413     12.04823        -0.033232      0.064550     -0.183792
     -9.59618      0.23956     12.15866         0.106378      0.062827     -0.596500
     -3.13601      0.23956     12.15866         0.081527      0.001839     -0.558872
     -9.86088      5.64544     12.50164        -0.026093     -0.161028     -0.507222
     -3.40070      5.64544     12.50164        -0.074894      0.112670      0.018198
     -7.10453      5.15034     12.50441        -0.405894     -0.120396     -0.216319
     -0.64436      5.15034     12.50441        -0.467164     -0.006613     -0.491835
     -7.73649      2.30827     12.69852        -0.101844      0.143909      0.358009
     -1.27632      2.30827     12.69852         0.034049     -0.098675      0.104056
    -10.40793      2.75656     12.80844        -0.092997     -0.194956     -0.182816
     -3.94775      2.75656     12.80844        -0.076793      0.063533     -0.133192
     -7.96885      7.62134     13.19354         0.063843     -0.006154     -0.018598
     -1.50867      7.62134     13.19354        -0.001473     -0.022166      0.082768
    -11.90351      7.27841     13.30666        -0.117829      0.147897     -0.241267
     -5.44334      7.27841     13.30666         0.044261      0.168721      0.000511
     -7.55055      0.02830     14.01474        -0.030440     -0.003314     -0.082776
     -0.18149      9.94149     14.01565        -0.000118      0.021965     -0.082445
    -10.14566      9.07252     14.21109         0.030644     -0.001259     -0.047341
     -3.65637      9.12254     14.18056         0.006411      0.036141     -0.129544
    -12.16822      1.69499     14.75805         0.059942     -0.035569     -0.112346
     -5.67313      1.71797     14.75423        -0.039768     -0.006365     -0.159475
     -9.65479      1.44558     15.08266        -0.018702     -0.005038     -0.049892
     -3.17155      1.37223     15.07790        -0.045602      0.002909     -0.042549
     -9.94812      6.41665     14.91991         0.012188      0.004966     -0.065302
     -3.41961      6.57610     15.15821         0.002282      0.003773     -0.089489
     -6.81258      6.34522     15.62181         0.026788     -0.078707     -0.065636
     -0.20127      6.29613     15.59595         0.063311     -0.086839     -0.103944
     -8.22171      8.67415     16.15455         0.006401      0.015608      0.003329
     -1.65381      8.52765     16.24815         0.069630      0.009982     -0.009545
    -11.65536      8.47167     16.32427         0.064485      0.013913      0.002103
     -5.27671      8.62498     16.29367        -0.123023      0.012028     -0.050252
     -7.07814      2.11552     16.78882         0.024662      0.027295      0.039640
     -0.64344      2.15651     16.80785         0.110738      0.001666      0.049647
     -9.47121      6.15641     17.36620         0.059511      0.030330      0.039016
    -10.04281      6.09739     10.54968         0.015351      0.000897      0.084511
     -3.59510      6.09091     10.53769         0.034942      0.001392      0.155253
     -6.67823      6.94164     11.76319        -0.066905     -0.175828      0.776199
     -0.21806      6.94164     11.76319        -0.195622     -0.360561      0.823724
     -7.64575      0.46158     12.06896         0.191771     -0.097053      0.588052
     -1.18558      0.46158     12.06896        -0.084301      0.008751      0.648801
     -9.91650      7.44530     13.27401        -0.048043      0.048145      0.032125
     -3.45632      7.44530     13.27401         0.038923     -0.412727     -0.031529
    -10.78473      0.88176     13.59213        -0.033732      0.008102      0.121160
     -4.31053      0.95627     13.53623         0.020782     -0.053186      0.155719
     -6.56441      9.62962      9.08047         0.029096      0.018424      0.092995
      0.01234      9.54247      9.17318         0.007899      0.115170      0.089023
     -8.89159      2.50548      9.27623        -0.009747      0.010027      0.062088
     -2.36738      2.36849      9.01242         0.029400      0.023887      0.095427
     -9.78267      9.67081     10.40810        -0.040120      0.037807     -0.034052
     -3.38189      9.71380     10.33757         0.045781     -0.048685      0.029277
     -8.78254      4.00809     12.85984         0.537693      0.383481      0.555700
     -2.32237      4.00809     12.85984         0.620955      0.378836      0.282297
     -6.78317      8.18609     14.89627         0.062731      0.007645      0.082031
     -0.11006      8.15540     14.88069        -0.069305     -0.007519      0.118724
     -7.77841      1.95637     14.92647         0.031532     -0.026348      0.049567
     -1.30309      1.93703     14.92819        -0.019283      0.006895      0.024278
     -9.44335      4.73140     16.03051        -0.051248      0.035122     -0.084118
     -2.96355      4.62537     15.96858         0.060160      0.113006      0.075578
     -9.87952      7.80062     16.37175        -0.059053     -0.062521     -0.029171
     -3.47393      8.41028     16.03297         0.020231     -0.072357      0.005432
    -11.43238      1.03247      7.72498        -0.084132     -0.082935      0.182429
     -5.21642      1.49148      7.84732         0.182014     -0.106357      0.230383
     -7.66382      6.11541      8.39223        -0.034339      0.031594      0.171088
     -1.25314      6.12826      8.35117        -0.049098     -0.023135      0.144568
    -11.69169      3.01478     11.07222        -0.321241     -0.147720     -0.285278
     -5.23151      3.01478     11.07222         0.026003      0.233264     -0.267594
    -12.39965      4.60155     14.56269        -0.110926      0.073094      0.046540
     -6.04168      4.69337     14.62114        -0.005196      0.082411      0.165624
    -11.38349      1.93525     16.83725        -0.132211      0.079257     -0.044650
     -4.94969      1.94998     16.83340        -0.022338      0.055518      0.008524
 -----------------------------------------------------------------------------------
    total drift:                                0.025286      0.007941     -0.057147
```

For NH₃ alone:

```
  FREE ENERGIE OF THE ION-ELECTRON SYSTEM (eV)
  ---------------------------------------------------
  free  energy   TOTEN  =       -20.19720939 eV

  energy  without entropy=      -20.19720939  energy(sigma->0) =      -20.19720939
```

So E = −909.4321 − (−887.6942) − (−20.1972) = −1.541 eV, against PET-MAD's −1.451. The largest force on the molecule's atoms is 0.17 eV/Å.

With H₂O:

```
       N       E                     dE             d eps       ncg     rms          rms(c)
DAV:   1    -0.903814221856E+03   -0.90381E+03   -0.16836E+01  3536   0.292E+01    0.370E+00
DAV:   2    -0.903696605418E+03    0.11762E+00   -0.32863E+00  2856   0.284E+01    0.144E+00
DAV:   3    -0.903889739506E+03   -0.19313E+00   -0.21370E+00  3552   0.108E+01    0.127E+00
DAV:   4    -0.903931518907E+03   -0.41779E-01   -0.52494E-01  3968   0.437E+00    0.721E-01
DAV:   5    -0.903940077068E+03   -0.85582E-02   -0.69321E-02  3488   0.210E+00    0.358E-01
DAV:   6    -0.903940547566E+03   -0.47050E-03   -0.14929E-02  2928   0.234E+00    0.157E-01
DAV:   7    -0.903942089394E+03   -0.15418E-02   -0.27515E-02  3560   0.918E-01    0.106E-01
DAV:   8    -0.903942126094E+03   -0.36700E-04   -0.41630E-03  3280   0.518E-01    0.626E-02
DAV:   9    -0.903941816050E+03    0.31004E-03   -0.58018E-04  2152   0.463E-01    0.219E-02
DAV:  10    -0.903941758437E+03    0.57613E-04   -0.11547E-03  2672   0.198E-01    0.251E-02
DAV:  11    -0.903941715173E+03    0.43264E-04   -0.15156E-04  1584   0.154E-01
   1 F= -.90394172E+03 E0= -.90394172E+03  d E =-.171711E-29

  FREE ENERGIE OF THE ION-ELECTRON SYSTEM (eV)
  ---------------------------------------------------
  free  energy   TOTEN  =      -903.94171517 eV

  energy  without entropy=     -903.94171517  energy(sigma->0) =     -903.94171517

 dipolmoment           0.000000      0.000000      0.532553 electrons x Angstroem

 POSITION                                       TOTAL-FORCE (eV/Angst)
 -----------------------------------------------------------------------------------
     -1.21285      6.00090     16.89094        -0.015077      0.034523      0.049387
     -2.25410      6.05742     18.08734        -0.039897      0.059182      0.064554
    -11.07635      9.42263      8.91745         0.034931      0.019873     -0.161777
     -4.70478      9.67068      8.83537        -0.068817      0.018115     -0.156941
    -10.65481      1.73363      9.67740         0.081803     -0.059953     -0.069444
     -4.16079      1.77605      9.74407        -0.003209     -0.037692     -0.065491
     -8.13189      3.95068     14.81505         0.014973     -0.010090     -0.002699
     -1.64429      3.91718     14.76768         0.052247     -0.028615     -0.012513
    -11.17599      3.87352     16.28116         0.076965     -0.026973      0.088430
     -4.70499      3.90505     16.39726        -0.041286     -0.025814     -0.041345
     -1.92721      5.51462     17.36883         0.028341     -0.159087     -0.058260
     -3.13369      1.57095      7.36581        -0.203102     -0.036601     -0.061143
     -8.32165      1.17719      7.93217        -0.006387      0.023398     -0.109534
     -0.57892      1.51990      7.96251         0.122583     -0.055723     -0.031244
     -9.71931      6.04569      8.59900         0.045851     -0.010519     -0.016240
     -3.29723      6.16806      8.58007         0.046229     -0.030196     -0.003666
     -7.77445      4.02770      8.69490         0.007461      0.005720     -0.039629
     -1.42206      4.06828      8.65839         0.018096      0.064286     -0.044533
     -8.30917      8.85168      9.15170         0.009849     -0.013022     -0.026320
     -1.80696      9.06008      9.08303        -0.029140     -0.024184     -0.029680
     -7.64473      1.38223     10.34653        -0.005596     -0.037159     -0.014004
     -1.31329      1.30332     10.31242        -0.002086     -0.033505      0.025072
     -8.06460      6.37462     10.43984        -0.055141      0.030436     -0.108939
     -1.60419      6.42722     10.40372        -0.033358      0.012923     -0.097338
    -11.93222      6.09003     10.48182         0.029058      0.012901     -0.116446
     -5.48801      6.11560     10.45815        -0.015017      0.009524     -0.138965
     -9.66980      4.04916     10.60601        -0.006173     -0.009345     -0.051411
     -3.28133      4.10967     10.60110        -0.039969     -0.031267     -0.047560
     -6.52082      8.74608     11.07107         0.111997      0.177344      0.042541
     -0.06064      8.74608     11.07107         0.141226     -0.064655      0.287228
    -10.08564      7.94638     11.33200         0.059876     -0.206854      0.017787
     -3.62546      7.94638     11.33200         0.076618      0.165073     -0.297287
    -12.09282      0.78413     12.04823        -0.043709      0.132608     -0.275014
     -5.63264      0.78413     12.04823        -0.031151      0.072180     -0.180400
     -9.59618      0.23956     12.15866         0.103616      0.058994     -0.612205
     -3.13601      0.23956     12.15866         0.069570      0.009808     -0.538417
     -9.86088      5.64544     12.50164        -0.028938     -0.161095     -0.496846
     -3.40070      5.64544     12.50164        -0.069026      0.093768      0.002535
     -7.10453      5.15034     12.50441        -0.395160     -0.121991     -0.201005
     -0.64436      5.15034     12.50441        -0.483402     -0.035157     -0.487920
     -7.73649      2.30827     12.69852        -0.100303      0.153684      0.360096
     -1.27632      2.30827     12.69852         0.017702     -0.058895      0.139560
    -10.40793      2.75656     12.80844        -0.096339     -0.158634     -0.187083
     -3.94775      2.75656     12.80844        -0.076875      0.073861     -0.124208
     -7.96885      7.62134     13.19354         0.047412     -0.026480     -0.020489
     -1.50867      7.62134     13.19354         0.026875     -0.016040      0.115085
    -11.90351      7.27841     13.30666        -0.168343      0.155939     -0.172944
     -5.44334      7.27841     13.30666         0.016835      0.158243     -0.014562
     -7.55526      0.02293     14.01009        -0.005434      0.011199     -0.074548
     -0.18018      9.94591     14.01320        -0.004007      0.016085     -0.085864
    -10.14204      9.06988     14.21291         0.017199      0.021626     -0.059677
     -3.66057      9.12258     14.17859         0.010064      0.048408     -0.136081
    -12.15667      1.71213     14.74232         0.025544     -0.014188     -0.125266
     -5.68221      1.71694     14.75849        -0.026745      0.003871     -0.150298
     -9.64626      1.44112     15.07622        -0.024740     -0.005356     -0.040322
     -3.18062      1.38794     15.07545        -0.043108      0.004642     -0.041741
     -9.95988      6.41295     14.92204         0.005608      0.001364     -0.085946
     -3.43221      6.56839     15.12866        -0.007665     -0.003751     -0.081915
     -6.82491      6.34784     15.62763         0.025288     -0.087689     -0.080938
     -0.22254      6.30216     15.64762         0.078672     -0.095657     -0.105324
     -8.22982      8.67167     16.15492        -0.006201      0.022797      0.013240
     -1.66817      8.54380     16.22514         0.098247     -0.005269     -0.015378
    -11.66062      8.46868     16.31447         0.046621      0.006235     -0.004724
     -5.28742      8.61987     16.29021        -0.095849      0.008972     -0.043886
     -7.08696      2.13918     16.79273         0.018540      0.009085      0.044089
     -0.63911      2.06892     16.78541         0.092507     -0.001499      0.062087
     -9.44970      6.15550     17.36485         0.029372      0.040580      0.026694
    -10.04281      6.09739     10.54968         0.013544      0.001239      0.079139
     -3.59510      6.09091     10.53769         0.035579      0.002610      0.156576
     -6.67823      6.94164     11.76319        -0.052295     -0.159258      0.778029
     -0.21806      6.94164     11.76319        -0.194117     -0.392313      0.813562
     -7.64575      0.46158     12.06896         0.188432     -0.099937      0.585641
     -1.18558      0.46158     12.06896        -0.079679      0.017642      0.626136
     -9.91650      7.44530     13.27401        -0.043174      0.038539      0.043203
     -3.45632      7.44530     13.27401         0.001270     -0.400719     -0.111192
    -10.78168      0.88086     13.59363        -0.030547     -0.002162      0.113040
     -4.31362      0.95743     13.53987         0.006525     -0.062921      0.133474
     -6.56441      9.62962      9.08047         0.029655      0.018142      0.096014
      0.01234      9.54247      9.17318         0.008631      0.115836      0.087135
     -8.89159      2.50548      9.27623        -0.009414      0.007684      0.062826
     -2.36738      2.36849      9.01242         0.029030      0.024015      0.094643
     -9.78267      9.67081     10.40810        -0.039428      0.042825     -0.028184
     -3.38189      9.71380     10.33757         0.044816     -0.048337      0.034605
     -8.78254      4.00809     12.85984         0.524990      0.360272      0.542682
     -2.32237      4.00809     12.85984         0.663979      0.395188      0.231332
     -6.79245      8.18793     14.89831         0.059904      0.008139      0.066454
     -0.11778      8.16069     14.87674        -0.053652     -0.003267      0.124563
     -7.77843      1.95416     14.92922         0.028133     -0.013687      0.029076
     -1.30651      1.93079     14.92759         0.005987     -0.010478     -0.003021
     -9.44167      4.73198     16.03661        -0.016329      0.014016     -0.082053
     -3.01596      4.59340     15.91407         0.010883      0.085264      0.056942
     -9.88688      7.79546     16.37336        -0.024776     -0.040076     -0.005689
     -3.48722      8.38775     16.02259         0.003131     -0.045730      0.031967
    -11.43238      1.03247      7.72498        -0.083315     -0.082519      0.182248
     -5.21642      1.49148      7.84732         0.181033     -0.106477      0.229386
     -7.66382      6.11541      8.39223        -0.035367      0.031234      0.169559
     -1.25314      6.12826      8.35117        -0.050530     -0.024075      0.146909
    -11.69169      3.01478     11.07222        -0.318062     -0.159638     -0.282233
     -5.23151      3.01478     11.07222         0.024496      0.227645     -0.271739
    -12.39186      4.59540     14.58555        -0.100870      0.083639      0.032424
     -6.05792      4.69979     14.62560        -0.018490      0.083261      0.133604
    -11.39640      1.93304     16.84494        -0.102003      0.020922     -0.017819
     -4.96506      1.95170     16.84824        -0.024498      0.029192      0.027789
 -----------------------------------------------------------------------------------
    total drift:                               -0.000153      0.004792     -0.058824
```

For H₂O alone:

```
  FREE ENERGIE OF THE ION-ELECTRON SYSTEM (eV)
  ---------------------------------------------------
  free  energy   TOTEN  =       -15.06444121 eV

  energy  without entropy=      -15.06444121  energy(sigma->0) =      -15.06444121
```

So E = −903.9417 − (−887.6942) − (−15.0644) = −1.183 eV, against PET-MAD's −1.075. The largest force on the molecule's atoms is 0.17 eV/Å.

With H₂O, split:

```
       N       E                     dE             d eps       ncg     rms          rms(c)
DAV:   1    -0.903525469813E+03   -0.90353E+03   -0.16949E+01  3520   0.297E+01    0.367E+00
DAV:   2    -0.903418145393E+03    0.10732E+00   -0.33007E+00  2832   0.289E+01    0.145E+00
DAV:   3    -0.903614972235E+03   -0.19683E+00   -0.21690E+00  3536   0.109E+01    0.126E+00
DAV:   4    -0.903657082329E+03   -0.42110E-01   -0.52998E-01  3968   0.454E+00    0.684E-01
DAV:   5    -0.903665794641E+03   -0.87123E-02   -0.71040E-02  3472   0.215E+00    0.357E-01
DAV:   6    -0.903666325352E+03   -0.53071E-03   -0.15517E-02  2912   0.236E+00    0.166E-01
DAV:   7    -0.903667703888E+03   -0.13785E-02   -0.25815E-02  3608   0.980E-01    0.100E-01
DAV:   8    -0.903667735889E+03   -0.32001E-04   -0.41745E-03  3160   0.560E-01    0.608E-02
DAV:   9    -0.903667463830E+03    0.27206E-03   -0.67074E-04  2256   0.519E-01    0.225E-02
DAV:  10    -0.903667379839E+03    0.83991E-04   -0.11085E-03  2552   0.217E-01    0.246E-02
DAV:  11    -0.903667326106E+03    0.53732E-04   -0.15570E-04  1560   0.182E-01
   1 F= -.90366733E+03 E0= -.90366733E+03  d E =-.179965E-16

  FREE ENERGIE OF THE ION-ELECTRON SYSTEM (eV)
  ---------------------------------------------------
  free  energy   TOTEN  =      -903.66732611 eV

  energy  without entropy=     -903.66732611  energy(sigma->0) =     -903.66732611

 dipolmoment           0.000000      0.000000      0.656798 electrons x Angstroem

 POSITION                                       TOTAL-FORCE (eV/Angst)
 -----------------------------------------------------------------------------------
     -4.00711      6.25649     18.10853        -0.053920     -0.006025      0.106159
     -3.03671      3.14679     14.91965        -0.024743     -0.034515      0.022545
    -11.07635      9.42263      8.91745         0.050520      0.022697     -0.143954
     -4.70478      9.67068      8.83537        -0.085415      0.019105     -0.172248
    -10.65481      1.73363      9.67740         0.057250     -0.030246     -0.024079
     -4.16079      1.77605      9.74407         0.020797     -0.062208     -0.109052
     -8.04076      3.91170     14.79352        -0.038714     -0.002674     -0.004352
     -2.30195      3.78658     14.88478         0.069835      0.031909     -0.015510
    -10.89512      3.96304     16.23913         0.027529      0.032019      0.021621
     -4.89383      3.87189     16.42274         0.057298     -0.036940     -0.010722
     -3.26432      6.37936     17.51336         0.142122      0.042160     -0.049117
     -3.13369      1.57095      7.36581        -0.192099     -0.036866     -0.067960
     -8.32165      1.17719      7.93217        -0.025820      0.030900     -0.105097
     -0.57892      1.51990      7.96251         0.139935     -0.059688     -0.029479
     -9.71931      6.04569      8.59900         0.023438     -0.013574      0.002246
     -3.29723      6.16806      8.58007         0.062375     -0.028833     -0.022455
     -7.77445      4.02770      8.69490        -0.013011      0.003754     -0.038338
     -1.42206      4.06828      8.65839         0.033248      0.058558     -0.047955
     -8.30917      8.85168      9.15170        -0.017450     -0.007682     -0.014206
     -1.80696      9.06008      9.08303        -0.001661     -0.022744     -0.041469
     -7.64473      1.38223     10.34653        -0.042766     -0.036260     -0.015075
     -1.31329      1.30332     10.31242         0.031253     -0.022912      0.060566
     -8.06460      6.37462     10.43984        -0.101005      0.025915     -0.103296
     -1.60419      6.42722     10.40372        -0.001880      0.019168     -0.142242
    -11.93222      6.09003     10.48182         0.078058      0.000940     -0.084521
     -5.48801      6.11560     10.45815        -0.044616      0.016632     -0.163781
     -9.66980      4.04916     10.60601        -0.021522      0.022372     -0.000519
     -3.28133      4.10967     10.60110        -0.033193     -0.060733     -0.091804
     -6.52082      8.74608     11.07107         0.089833      0.188949      0.026024
     -0.06064      8.74608     11.07107         0.172937     -0.062002      0.275793
    -10.08564      7.94638     11.33200         0.043823     -0.236833      0.072642
     -3.62546      7.94638     11.33200         0.071514      0.198644     -0.370530
    -12.09282      0.78413     12.04823        -0.016292      0.131119     -0.282999
     -5.63264      0.78413     12.04823        -0.053498      0.047308     -0.144199
     -9.59618      0.23956     12.15866         0.080576      0.050952     -0.633777
     -3.13601      0.23956     12.15866         0.120950     -0.015068     -0.517512
     -9.86088      5.64544     12.50164        -0.093389     -0.167251     -0.354821
     -3.40070      5.64544     12.50164        -0.028463      0.026080     -0.363570
     -7.10453      5.15034     12.50441        -0.561626     -0.130612     -0.290739
     -0.64436      5.15034     12.50441        -0.570606     -0.397739     -0.076796
     -7.73649      2.30827     12.69852        -0.151457      0.113196      0.286314
     -1.27632      2.30827     12.69852         0.054968      0.235625      0.634396
    -10.40793      2.75656     12.80844        -0.039819     -0.091504     -0.147668
     -3.94775      2.75656     12.80844        -0.223445     -0.327123     -0.143771
     -7.96885      7.62134     13.19354        -0.083725     -0.115187      0.006436
     -1.50867      7.62134     13.19354         0.244629      0.007779      0.004999
    -11.90351      7.27841     13.30666        -0.081100     -0.015766     -0.130713
     -5.44334      7.27841     13.30666        -0.185344      0.163079     -0.088416
     -7.55739      0.02281     14.00126        -0.009814     -0.001830     -0.080234
     -0.10899      9.93105     14.00181         0.012726     -0.005952     -0.060991
    -10.12092      9.05798     14.23312         0.014942      0.010133     -0.043559
     -3.66535      9.06702     14.24698         0.016886      0.005238     -0.049712
    -12.11052      1.77247     14.70924        -0.013357     -0.005854     -0.118696
     -5.67597      1.69860     14.79548         0.002129     -0.009914     -0.136077
     -9.65891      1.43948     15.07518        -0.033612     -0.007623     -0.049728
     -3.12353      1.37092     15.03346        -0.044068     -0.045100     -0.024551
    -10.10658      6.34092     14.92240        -0.055985     -0.042367     -0.077809
     -3.42030      6.48331     14.94355         0.015471      0.006800     -0.085227
     -6.84428      6.26316     15.58056         0.014213     -0.034129     -0.051860
     -0.24013      6.19392     15.60896         0.058210     -0.068176     -0.070602
     -8.17908      8.64564     16.07978        -0.019020      0.022526      0.012055
     -1.68191      8.63597     16.12788         0.079144      0.027807     -0.026618
    -11.66242      8.41646     16.27927         0.015458     -0.006007     -0.007780
     -5.25178      8.55939     16.28024        -0.067647      0.012120     -0.042482
     -7.21732      2.02390     16.81484         0.079125      0.014196      0.028314
     -0.52405      2.33144     16.68974         0.032672      0.028890      0.015050
     -9.26774      6.26407     17.32434        -0.002633      0.057046      0.009400
    -10.04281      6.09739     10.54968         0.035615      0.030450     -0.070052
     -3.59510      6.09091     10.53769         0.038892     -0.008231      0.269172
     -6.67823      6.94164     11.76319        -0.022910     -0.177050      0.833754
     -0.21806      6.94164     11.76319        -0.371633     -0.408740      0.825514
     -7.64575      0.46158     12.06896         0.270899     -0.150196      0.525605
     -1.18558      0.46158     12.06896        -0.167631     -0.105217      0.579231
     -9.91650      7.44530     13.27401         0.126056      0.237593     -0.078600
     -3.45632      7.44530     13.27401         0.014963      0.037480     -0.081535
    -10.78187      0.86567     13.58064         0.013698     -0.027766      0.106678
     -4.33047      0.86332     13.57342         0.003650      0.006378      0.128052
     -6.56441      9.62962      9.08047         0.065325      0.012829      0.104276
      0.01234      9.54247      9.17318        -0.027421      0.103900      0.084041
     -8.89159      2.50548      9.27623         0.042261     -0.007386      0.038141
     -2.36738      2.36849      9.01242        -0.023801      0.039889      0.099872
     -9.78267      9.67081     10.40810        -0.024541      0.037795     -0.099348
     -3.38189      9.71380     10.33757         0.035079     -0.057820      0.085122
     -8.78254      4.00809     12.85984         0.902563      0.239775      0.511374
     -2.32237      4.00809     12.85984         0.542760      0.832087     -0.062975
     -6.65862      8.15011     14.90158         0.042670      0.032183      0.035512
     -0.23964      8.10122     14.91538        -0.042332      0.059481      0.045259
     -7.76683      1.90486     14.90183         0.052772      0.002775      0.033921
     -1.21905      1.83753     14.92323        -0.008328     -0.032736      0.014776
     -9.11640      4.80244     16.10944         0.056890      0.025208     -0.082570
     -3.24689      4.93471     16.24714        -0.060607      0.063198      0.055760
     -9.86725      7.86889     16.32842        -0.007146     -0.057380     -0.021440
     -3.44284      7.97151     16.32526        -0.052407     -0.103824      0.026091
    -11.43238      1.03247      7.72498        -0.094547     -0.085864      0.157527
     -5.21642      1.49148      7.84732         0.189191     -0.100581      0.250611
     -7.66382      6.11541      8.39223         0.005542      0.028170      0.161912
     -1.25314      6.12826      8.35117        -0.088886     -0.014786      0.170594
    -11.69169      3.01478     11.07222        -0.369233     -0.176403     -0.372642
     -5.23151      3.01478     11.07222         0.114304      0.202241     -0.125948
    -11.97715      4.81550     14.62301        -0.012941      0.085575      0.099906
     -5.96710      4.64861     14.58154        -0.029014      0.011654      0.073432
    -11.27723      2.03895     16.79382        -0.059672     -0.029470      0.035507
     -5.09355      1.92043     16.92553        -0.071224      0.029107      0.027581
 -----------------------------------------------------------------------------------
    total drift:                                0.009467     -0.009656     -0.061664
```

So E = −903.6673 − (−887.6942) − (−15.0644) = −0.909 eV, against PET-MAD's −0.834. The largest force on the molecule's atoms is 0.16 eV/Å.

With CO₂:

```
       N       E                     dE             d eps       ncg     rms          rms(c)
DAV:   1    -0.913340980774E+03   -0.91334E+03   -0.17416E+01  3584   0.294E+01    0.377E+00
DAV:   2    -0.913192089281E+03    0.14889E+00   -0.30389E+00  2864   0.278E+01    0.145E+00
DAV:   3    -0.913385344921E+03   -0.19326E+00   -0.21169E+00  3744   0.102E+01    0.124E+00
DAV:   4    -0.913414784880E+03   -0.29440E-01   -0.36659E-01  4000   0.397E+00    0.705E-01
DAV:   5    -0.913422637723E+03   -0.78528E-02   -0.57240E-02  3472   0.176E+00    0.345E-01
DAV:   6    -0.913423221938E+03   -0.58421E-03   -0.14196E-02  2896   0.230E+00    0.137E-01
DAV:   7    -0.913424693263E+03   -0.14713E-02   -0.23938E-02  3664   0.888E-01    0.993E-02
DAV:   8    -0.913424678500E+03    0.14763E-04   -0.31851E-03  3088   0.468E-01    0.614E-02
DAV:   9    -0.913424421468E+03    0.25703E-03   -0.59612E-04  2272   0.476E-01    0.232E-02
DAV:  10    -0.913424357908E+03    0.63561E-04   -0.10327E-03  2664   0.208E-01    0.255E-02
DAV:  11    -0.913424303956E+03    0.53952E-04   -0.14069E-04  1600   0.148E-01
   1 F= -.91342430E+03 E0= -.91342430E+03  d E =-.379634E-25

  FREE ENERGIE OF THE ION-ELECTRON SYSTEM (eV)
  ---------------------------------------------------
  free  energy   TOTEN  =      -913.42430396 eV

  energy  without entropy=     -913.42430396  energy(sigma->0) =     -913.42430396

 dipolmoment           0.000000      0.000000      0.624409 electrons x Angstroem

 POSITION                                       TOTAL-FORCE (eV/Angst)
 -----------------------------------------------------------------------------------
     -1.05991      4.91636     18.20836         0.015511     -0.020543     -0.090424
    -11.07635      9.42263      8.91745         0.034898      0.019862     -0.165388
     -4.70478      9.67068      8.83537        -0.066390      0.016810     -0.154182
    -10.65481      1.73363      9.67740         0.091662     -0.066793     -0.078539
     -4.16079      1.77605      9.74407        -0.008592     -0.031898     -0.058992
     -8.13326      3.94573     14.81265         0.062494     -0.016415     -0.005107
     -1.64505      3.91498     14.76031        -0.054050     -0.008313     -0.012458
    -11.16450      3.88564     16.26445         0.098982     -0.016755      0.093916
     -4.72296      3.91028     16.38880        -0.007828     -0.005936     -0.021597
     -0.09633      4.58376     18.73964         0.251863     -0.041996      0.166988
     -2.05317      5.25590     17.69680        -0.317373      0.021652     -0.162058
     -3.13369      1.57095      7.36581        -0.205725     -0.036231     -0.059329
     -8.32165      1.17719      7.93217        -0.003169      0.022719     -0.109464
     -0.57892      1.51990      7.96251         0.120059     -0.055372     -0.031127
     -9.71931      6.04569      8.59900         0.049519     -0.010308     -0.017460
     -3.29723      6.16806      8.58007         0.040170     -0.030430      0.001066
     -7.77445      4.02770      8.69490         0.010749      0.007370     -0.039356
     -1.42206      4.06828      8.65839         0.014988      0.064509     -0.044255
     -8.30917      8.85168      9.15170         0.014858     -0.015471     -0.027336
     -1.80696      9.06008      9.08303        -0.034924     -0.023373     -0.029199
     -7.64473      1.38223     10.34653        -0.000104     -0.036924     -0.012049
     -1.31329      1.30332     10.31242        -0.007913     -0.030869      0.024669
     -8.06460      6.37462     10.43984        -0.046967      0.027582     -0.101769
     -1.60419      6.42722     10.40372        -0.041370      0.008586     -0.097771
    -11.93222      6.09003     10.48182         0.026928      0.010038     -0.124043
     -5.48801      6.11560     10.45815        -0.014031      0.008099     -0.128174
     -9.66980      4.04916     10.60601         0.002843     -0.007029     -0.051999
     -3.28133      4.10967     10.60110        -0.039134     -0.022767     -0.036586
     -6.52082      8.74608     11.07107         0.116927      0.171514      0.048168
     -0.06064      8.74608     11.07107         0.138147     -0.059490      0.267543
    -10.08564      7.94638     11.33200         0.066781     -0.206200      0.008842
     -3.62546      7.94638     11.33200         0.068641      0.157166     -0.285295
    -12.09282      0.78413     12.04823        -0.044673      0.138355     -0.261690
     -5.63264      0.78413     12.04823        -0.022799      0.058964     -0.168540
     -9.59618      0.23956     12.15866         0.106946      0.067904     -0.606562
     -3.13601      0.23956     12.15866         0.054257      0.006163     -0.538492
     -9.86088      5.64544     12.50164        -0.003863     -0.171069     -0.504245
     -3.40070      5.64544     12.50164        -0.082280      0.110339      0.059366
     -7.10453      5.15034     12.50441        -0.392686     -0.117889     -0.196844
     -0.64436      5.15034     12.50441        -0.529988     -0.024804     -0.522609
     -7.73649      2.30827     12.69852        -0.095664      0.157088      0.358844
     -1.27632      2.30827     12.69852         0.018282     -0.073670      0.139820
    -10.40793      2.75656     12.80844        -0.094405     -0.172821     -0.190284
     -3.94775      2.75656     12.80844        -0.085619      0.054307     -0.118429
     -7.96885      7.62134     13.19354         0.078226     -0.035104     -0.028239
     -1.50867      7.62134     13.19354        -0.038835     -0.053036      0.082045
    -11.90351      7.27841     13.30666        -0.149251      0.145501     -0.190441
     -5.44334      7.27841     13.30666         0.064823      0.139011      0.023251
     -7.55297      0.02394     14.00962        -0.010407     -0.003234     -0.065297
     -0.18346      9.93458     14.01636        -0.010599      0.011524     -0.080738
    -10.12594      9.06941     14.21405         0.014799      0.008372     -0.042366
     -3.65187      9.11137     14.19435         0.007225      0.056485     -0.102940
    -12.16558      1.69245     14.75995         0.036847     -0.030957     -0.140995
     -5.68041      1.71921     14.75133        -0.032270     -0.002398     -0.131620
     -9.65203      1.44733     15.08239        -0.014084     -0.017779     -0.064057
     -3.17998      1.41324     15.07337        -0.050741     -0.005480     -0.045253
     -9.96041      6.41335     14.92057         0.023448      0.029387     -0.087426
     -3.39328      6.54446     15.17004        -0.015733      0.019835     -0.089362
     -6.86658      6.33966     15.61746         0.021173     -0.050322     -0.067236
     -0.25957      6.27072     15.62497         0.031984     -0.053331     -0.046174
     -8.22018      8.68491     16.16244         0.012150      0.022260     -0.002320
     -1.66010      8.59921     16.22053         0.062936      0.023578     -0.027487
    -11.65638      8.46433     16.31624         0.050139      0.002817     -0.019818
     -5.28085      8.58030     16.27487        -0.093724      0.016836     -0.013269
     -7.08789      2.12421     16.78806         0.048523      0.013563      0.040831
     -0.64974      2.17030     16.79022         0.043151      0.034178      0.052931
     -9.44984      6.16878     17.36371         0.052666      0.037433      0.025249
    -10.04281      6.09739     10.54968         0.001313      0.004647      0.086589
     -3.59510      6.09091     10.53769         0.042508      0.008239      0.130527
     -6.67823      6.94164     11.76319        -0.065555     -0.132933      0.755904
     -0.21806      6.94164     11.76319        -0.175311     -0.349748      0.847219
     -7.64575      0.46158     12.06896         0.173899     -0.097067      0.571110
     -1.18558      0.46158     12.06896        -0.066293     -0.038587      0.674646
     -9.91650      7.44530     13.27401        -0.089388      0.043012      0.041726
     -3.45632      7.44530     13.27401         0.057310     -0.354898     -0.046649
    -10.78404      0.88143     13.59645        -0.036774      0.019855      0.133274
     -4.31289      0.94686     13.54290         0.022662     -0.045221      0.126238
     -6.56441      9.62962      9.08047         0.024444      0.019694      0.093556
      0.01234      9.54247      9.17318         0.013348      0.111852      0.095889
     -8.89159      2.50548      9.27623        -0.018381      0.005996      0.064172
     -2.36738      2.36849      9.01242         0.037725      0.020766      0.092490
     -9.78267      9.67081     10.40810        -0.042506      0.043668     -0.017778
     -3.38189      9.71380     10.33757         0.050671     -0.045240      0.028139
     -8.78254      4.00809     12.85984         0.435209      0.328983      0.514002
     -2.32237      4.00809     12.85984         0.704882      0.337902      0.081659
     -6.79452      8.18713     14.90092         0.041982      0.016905      0.053715
     -0.13643      8.13102     14.90710        -0.042194      0.011256      0.094622
     -7.78212      1.94353     14.92845         0.012145     -0.002800      0.032474
     -1.29547      1.91825     14.91546         0.034360      0.007657      0.046015
     -9.43204      4.74594     16.03831        -0.080848     -0.002585     -0.057942
     -3.08793      4.58244     15.76526         0.070461      0.038836      0.113038
     -9.87830      7.80888     16.36788        -0.067631     -0.074070     -0.000786
     -3.47010      8.38755     16.06361         0.040774     -0.072965     -0.011892
    -11.43238      1.03247      7.72498        -0.082204     -0.081454      0.186080
     -5.21642      1.49148      7.84732         0.182494     -0.106731      0.227532
     -7.66382      6.11541      8.39223        -0.043000      0.031220      0.161500
     -1.25314      6.12826      8.35117        -0.042987     -0.023573      0.141460
    -11.69169      3.01478     11.07222        -0.321775     -0.149442     -0.250490
     -5.23151      3.01478     11.07222         0.033774      0.206874     -0.265809
    -12.39989      4.63983     14.58061         0.000622      0.065125      0.028887
     -6.08622      4.70357     14.62075        -0.031421      0.057547      0.085370
    -11.40133      1.95970     16.84866        -0.055369      0.037821      0.009315
     -4.96291      1.95113     16.84013        -0.057346      0.024659      0.037361
 -----------------------------------------------------------------------------------
    total drift:                               -0.008410      0.008497     -0.092645
```

For CO₂ alone:

```
  FREE ENERGIE OF THE ION-ELECTRON SYSTEM (eV)
  ---------------------------------------------------
  free  energy   TOTEN  =       -25.19075556 eV

  energy  without entropy=      -25.19075556  energy(sigma->0) =      -25.19075556
```

So E = −913.4243 − (−887.6942) − (−25.1908) = −0.539 eV, against PET-MAD's −0.633. The largest force on the molecule's atoms is 0.36 eV/Å.

### Result

| Molecule | PET-MAD (eV) | DFT at that geometry, where checked (eV) | Closest contacts (Å) |
| --- | --- | --- | --- |
| NH₃ | −1.45 | −1.54 | H–F 1.87, N–Zn 2.05 |
| H₂O | −1.07 | −1.18 | H–F 1.62, O–Zn 2.04 |
| H₂O, split | −0.83 | −0.91 | H–O 0.97, O–Zn 1.92 |
| CO₂ | −0.63 | −0.54 | O–Zn 2.29, C–F 3.02 |
| CO | −0.58 |  | C–Zn 2.13, O–F 3.09 |

DFT differs from PET-MAD by −0.09, −0.11, −0.07 and +0.09 eV. The largest in size, 0.11 eV, is taken as PET-MAD's error bar for the molecules that were checked.

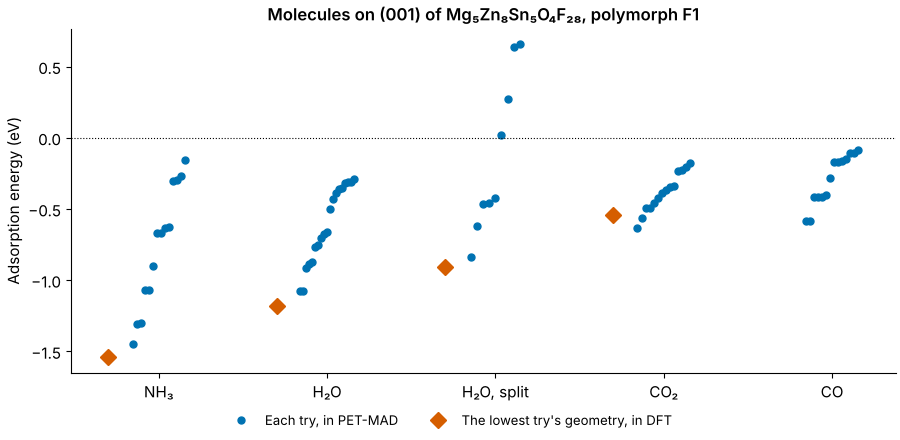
The adsorption energy at the end of each try that counts. Below zero the molecule is bound.

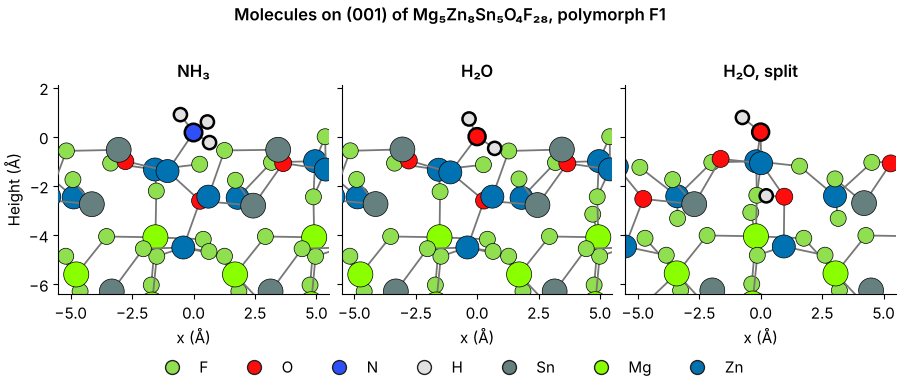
The geometries of the most strongly bound molecules in PET-MAD, seen along y, with a slice of the slab 7.2 Å deep. The molecule's atoms have heavy outlines and are drawn in front, and heights are from the face's outermost atom, which can lie outside the slice.

### Limits

These are static energies at 0 K for one molecule in each cell, with no zero-point energy or entropy. No barrier to splitting was calculated, and a search from random starts can miss the lowest site. Molecules with a spin, such as O₂, were left out, as PET-MAD has none. CO₂ was only started straight, and its lowest try stayed nearly so. Bent and bonded to the face, it might bind far more strongly.
